# Simulated properties of Np4P3Cl7, polymorph S3

The nominal charges in Np4P3Cl7 are Np +4, P -3 and Cl -1. A structure search gave the polymorphs and their orderings their names. “The learned potential” is the interatomic potential of that search. PET-MAD and PET-OMat are open learned potentials, and are named wherever they're used. Our DFT code, like VASP, is a plane-wave DFT code. These logs supplement a report on the compound, whose other calculations supply the inputs that aren't derived here.

S3, an ordered state, as relaxed in r²SCAN+rVV10 with no U, in fractional coordinates:
P1; a 4.000, b 11.088, c 15.969, α 79.9, β 90.0, γ 90.0
Np 0.983 0.630 0.391
Np 0.486 0.235 0.465
Np 0.469 0.377 0.219
Np 0.466 0.021 0.293
Np 0.473 0.130 0.891
Np 0.971 0.734 0.964
Np 0.987 0.877 0.719
Np 0.990 0.521 0.793
P 0.998 0.383 0.352
P 0.942 0.208 0.311
P 0.993 0.060 0.418
P 0.458 0.882 0.852
P 0.513 0.707 0.811
P 0.464 0.559 0.918
Cl 0.971 0.486 0.108
Cl 0.485 0.507 0.497
Cl 0.469 0.764 0.077
Cl 0.484 0.623 0.268
Cl 0.972 0.875 0.240
Cl 0.467 0.178 0.133
Cl 0.482 0.801 0.425
Cl 0.485 0.986 0.608
Cl 0.971 0.007 0.997
Cl 0.988 0.265 0.577
Cl 0.972 0.123 0.768
Cl 0.484 0.375 0.740
Cl 0.989 0.677 0.633
Cl 0.974 0.301 0.925
Np has 8 or 10 P/Cl at 2.74–3.33 Å; P–P contacts of 2.16 Å.
By those neighbours, the Np polyhedra share corners, edges and faces with one another and form a three-dimensional network. All the bonds between cations and anions together form a three-dimensional network.

A calculation below may use another cell or other axes, or relax the structure again.

## Magnetism of Np4P3Cl7, polymorph S3

The report has this polymorph's magnetic study, which fixed its Hubbard U as follows.

Our DFT code, linear response in r²SCAN+U, polymorph S3, in a first state, with U in = Np 4.0 eV, cell repeated 2×1×1
Crystal: 56 atoms, lattice volume = 1394.246 Å³
Np (atom 20 and its equivalents): n₀ = 4.1409, χ₀ = -0.0446 eV⁻¹, χ = -0.0398 eV⁻¹, U = 2.706 eV
Np (atom 21 and its equivalents): n₀ = 4.1287, χ₀ = -0.0631 eV⁻¹, χ = -0.0524 eV⁻¹, U = 3.225 eV
Np (atom 22 and its equivalents): n₀ = 4.1429, χ₀ = -0.0641 eV⁻¹, χ = -0.0536 eV⁻¹, U = 3.051 eV
Np (atom 23 and its equivalents): n₀ = 4.1372, χ₀ = -0.0661 eV⁻¹, χ = -0.0548 eV⁻¹, U = 3.126 eV
Np (atom 24 and its equivalents): n₀ = 4.1407, χ₀ = -0.0445 eV⁻¹, χ = -0.0397 eV⁻¹, U = 2.701 eV
Np (atom 25 and its equivalents): n₀ = 4.1285, χ₀ = -0.0633 eV⁻¹, χ = -0.0525 eV⁻¹, U = 3.228 eV
Np (atom 26 and its equivalents): n₀ = 4.1427, χ₀ = -0.0639 eV⁻¹, χ = -0.0535 eV⁻¹, U = 3.045 eV
Np (atom 27 and its equivalents): n₀ = 4.1374, χ₀ = -0.0664 eV⁻¹, χ = -0.0549 eV⁻¹, U = 3.132 eV

Our DFT code, linear response in r²SCAN+U, polymorph S3, in the lowest state of that study, with U in = Np 3.03 eV, cell repeated 2×1×1
Crystal: 56 atoms, lattice volume = 1394.246 Å³
Np (atom 20 and its equivalents): n₀ = 4.1583, χ₀ = -0.0546 eV⁻¹, χ = -0.0472 eV⁻¹, U = 2.889 eV
Np (atom 21 and its equivalents): n₀ = 4.1439, χ₀ = -0.0814 eV⁻¹, χ = -0.0638 eV⁻¹, U = 3.395 eV
Np (atom 22 and its equivalents): n₀ = 4.1607, χ₀ = -0.0817 eV⁻¹, χ = -0.0648 eV⁻¹, U = 3.197 eV
Np (atom 23 and its equivalents): n₀ = 4.1533, χ₀ = -0.0855 eV⁻¹, χ = -0.0667 eV⁻¹, U = 3.276 eV
Np (atom 24 and its equivalents): n₀ = 4.1581, χ₀ = -0.0544 eV⁻¹, χ = -0.0470 eV⁻¹, U = 2.884 eV
Np (atom 25 and its equivalents): n₀ = 4.1437, χ₀ = -0.0817 eV⁻¹, χ = -0.0639 eV⁻¹, U = 3.398 eV
Np (atom 26 and its equivalents): n₀ = 4.1605, χ₀ = -0.0815 eV⁻¹, χ = -0.0647 eV⁻¹, U = 3.191 eV
Np (atom 27 and its equivalents): n₀ = 4.1535, χ₀ = -0.0858 eV⁻¹, χ = -0.0669 eV⁻¹, U = 3.282 eV

U by element, polymorph S3. The U used comes from the state before the last search, as the mean over that element's sites, and the last column is how far it moves when recalculated in that search's lowest state
element  U used (eV)  from             change (eV)
Np       3.03         linear response  0.16

## The Hubbard U of Np4P3Cl7, polymorph S3

Semilocal functionals spread the electrons of a partly filled d or f shell too far, because each electron partly repels itself. DFT+U adds a penalty on fractional occupations of that shell, and its strength U has to come from somewhere. Here it is calculated in two ways, in VASP 6.6.1 with r²SCAN.

The structure is polymorph S3. These are its lattice vectors in Å, and its atoms with their fractional coordinates:

```
   3.9997   -0.0000    0.0051
  -0.0004   11.0876   -0.0552
  -0.0199   -2.7354   15.7332
1 P 0.0017 0.3827 0.6484
2 P 0.0576 0.2078 0.6891
3 P 0.0072 0.0602 0.5818
4 P 0.5415 0.8824 0.1484
5 P 0.4874 0.7073 0.1890
6 P 0.5360 0.5594 0.0818
7 Cl 0.0291 0.4855 0.8917
8 Cl 0.5151 0.5070 0.5033
9 Cl 0.5313 0.7639 0.9234
10 Cl 0.5162 0.6227 0.7318
11 Cl 0.0280 0.8752 0.7600
12 Cl 0.5335 0.1777 0.8671
13 Cl 0.5184 0.8009 0.5746
14 Cl 0.5153 0.9861 0.3916
15 Cl 0.0287 0.0069 0.0032
16 Cl 0.0117 0.2645 0.4232
17 Cl 0.0279 0.1225 0.2316
18 Cl 0.5160 0.3749 0.2598
19 Cl 0.0111 0.6770 0.3671
20 Cl 0.0255 0.3006 0.0746
21 Np 0.0174 0.6301 0.6092
22 Np 0.5140 0.2350 0.5354
23 Np 0.5312 0.3775 0.7811
24 Np 0.5344 0.0210 0.7074
25 Np 0.5267 0.1301 0.1090
26 Np 0.0287 0.7342 0.0356
27 Np 0.0131 0.8771 0.2811
28 Np 0.0099 0.5207 0.2074
```

### The U that matches a hybrid functional

A hybrid functional removes part of the same self-interaction error as a U does, with no parameter for each element. So one way to fix U is to ask at which value r²SCAN+U leaves the same moment on the open shell as HSE06 does. That moment measures how far the shell's electrons are shared with its neighbours. All these runs have the cell of 28 atoms, a 3×1×1 k-mesh and a cutoff of 500 eV, so that they can be compared directly. The U has Dudarev's form, in which it stands for U − J. Every run starts from the orbitals at U = 4 eV, directly or through its neighbours in U, and is restarted if it doesn't settle, sometimes from free atoms. The inputs shown are excerpts, and the cycles shown are the last start's last. HSE06 has PRECFOCK = Fast. In the tables of moments, ion 21 is Np, ion 22 is Np, ion 23 is Np, ion 24 is Np, ion 25 is Np, ion 26 is Np, ion 27 is Np, ion 28 is Np.

#### r²SCAN+U at U = 0 eV

```
DAV:  21    -0.857230257819E+03   -0.37652E-04   -0.87449E-05  1624   0.389E-02    0.115E-02
DAV:  22    -0.857230277241E+03   -0.19422E-04   -0.15158E-05   872   0.225E-02
   1 F= -.85723028E+03 E0= -.85723028E+03  d E =-.785393E-15  mag=    32.0001

 magnetization (x)
# of ion       s       p       d       f       tot
   21        0.041  -0.012   0.082   3.849   3.960
   22        0.039  -0.013   0.115   3.737   3.878
   23        0.038  -0.011   0.119   3.762   3.907
   24        0.039  -0.012   0.117   3.741   3.886
   25        0.041  -0.012   0.082   3.849   3.960
   26        0.039  -0.013   0.116   3.736   3.878
   27        0.038  -0.011   0.119   3.763   3.908
   28        0.039  -0.012   0.117   3.740   3.885
```

| Spin | Highest filled level (eV) | Lowest empty level (eV) |
| --- | --- | --- |
| 1 | 6.5105 | 7.1163 |
| 2 | 6.0882 | 6.9192 |

The gap is 6.9192 − (6.5105) = 0.4087 eV.

#### r²SCAN+U at U = 2 eV

```
DAV:  14    -0.854401640384E+03   -0.51131E-04   -0.74794E-05  1112   0.257E-02    0.117E-02
DAV:  15    -0.854401660703E+03   -0.20319E-04   -0.15859E-05   984   0.158E-02
   1 F= -.85440166E+03 E0= -.85440166E+03  d E =-.235467E-33  mag=    32.0000

 magnetization (x)
# of ion       s       p       d       f       tot
   21        0.040  -0.012   0.076   3.897   4.002
   22        0.040  -0.013   0.107   3.835   3.970
   23        0.039  -0.011   0.106   3.845   3.980
   24        0.040  -0.011   0.105   3.835   3.969
   25        0.040  -0.012   0.076   3.898   4.002
   26        0.040  -0.013   0.108   3.835   3.970
   27        0.039  -0.011   0.107   3.846   3.980
   28        0.040  -0.011   0.105   3.834   3.968
```

| Spin | Highest filled level (eV) | Lowest empty level (eV) |
| --- | --- | --- |
| 1 | 6.0488 | 7.0175 |
| 2 | 6.1362 | 6.9433 |

The gap is 6.9433 − (6.1362) = 0.8071 eV.

#### r²SCAN+U at U = 4 eV

```
ENCUT = 500
LASPH = True
LMAXMIX = 6
EDIFF = 2.8e-05
ISMEAR = 0
SIGMA = 0.03
ISPIN = 2
LDAU = True
LDAUTYPE = 2
LDAUL = -1 -1 3
LDAUU = 0 0 4
LDAUJ = 0 0 0
METAGGA = R2SCAN
ISTART = 1
ICHARG = 0
```

```
DAV:   4    -0.852602415181E+03   -0.13912E-05   -0.70439E-06  1152   0.108E-02    0.514E-03
DAV:   5    -0.852602415981E+03   -0.79993E-06   -0.52790E-06   960   0.918E-03
   1 F= -.85260242E+03 E0= -.85260242E+03  d E =-.549476E-12  mag=    32.0000

 magnetization (x)
# of ion       s       p       d       f       tot
   21        0.040  -0.011   0.073   3.946   4.049
   22        0.041  -0.012   0.103   3.908   4.039
   23        0.040  -0.011   0.101   3.913   4.042
   24        0.041  -0.011   0.099   3.908   4.036
   25        0.040  -0.011   0.073   3.947   4.049
   26        0.041  -0.012   0.103   3.908   4.040
   27        0.040  -0.011   0.101   3.913   4.043
   28        0.040  -0.011   0.099   3.907   4.036
```

| Spin | Highest filled level (eV) | Lowest empty level (eV) |
| --- | --- | --- |
| 1 | 5.9420 | 6.9359 |
| 2 | 6.1659 | 6.9602 |

The gap is 6.9359 − (6.1659) = 0.7700 eV.

#### r²SCAN+U at U = 6 eV

```
DAV:  10    -0.851560191315E+03   -0.48575E-04   -0.30550E-04  1960   0.480E-02    0.298E-02
DAV:  11    -0.851560197903E+03   -0.65885E-05   -0.35587E-05  1168   0.249E-02
   1 F= -.85156020E+03 E0= -.85156020E+03  d E =-.147957E-31  mag=    32.0000

 magnetization (x)
# of ion       s       p       d       f       tot
   21        0.040  -0.010   0.073   3.997   4.100
   22        0.041  -0.011   0.100   3.972   4.102
   23        0.040  -0.010   0.098   3.974   4.103
   24        0.041  -0.010   0.096   3.971   4.098
   25        0.040  -0.010   0.073   3.997   4.100
   26        0.041  -0.011   0.101   3.972   4.103
   27        0.040  -0.010   0.099   3.974   4.103
   28        0.041  -0.010   0.096   3.971   4.098
```

| Spin | Highest filled level (eV) | Lowest empty level (eV) |
| --- | --- | --- |
| 1 | 5.9309 | 6.8767 |
| 2 | 6.1878 | 6.9766 |

The gap is 6.8767 − (6.1878) = 0.6889 eV.

#### r²SCAN+U at U = 8 eV

```
DAV:  18    -0.851198539283E+03   -0.14837E-03   -0.92668E-04  1776   0.102E-01    0.872E-03
DAV:  19    -0.851198553026E+03   -0.13743E-04   -0.86884E-05  1224   0.276E-02
   1 F= -.85119855E+03 E0= -.85119855E+03  d E =-.141381E-36  mag=    32.0000

 magnetization (x)
# of ion       s       p       d       f       tot
   21        0.040  -0.009   0.073   4.055   4.159
   22        0.041  -0.010   0.100   4.037   4.168
   23        0.041  -0.009   0.098   4.039   4.169
   24        0.041  -0.009   0.095   4.037   4.165
   25        0.040  -0.009   0.073   4.055   4.159
   26        0.041  -0.010   0.101   4.037   4.169
   27        0.041  -0.009   0.098   4.039   4.169
   28        0.041  -0.009   0.096   4.037   4.165
```

| Spin | Highest filled level (eV) | Lowest empty level (eV) |
| --- | --- | --- |
| 1 | 5.9313 | 6.8251 |
| 2 | 6.2035 | 6.9916 |

The gap is 6.8251 − (6.2035) = 0.6216 eV.

#### r²SCAN+U at U = 10 eV

```
DAV:  21    -0.851567457376E+03   -0.25897E-03   -0.26757E-03  1784   0.141E-01    0.120E-02
DAV:  22    -0.851567438789E+03    0.18587E-04   -0.18270E-04  1256   0.419E-02
   1 F= -.85156744E+03 E0= -.85156744E+03  d E =-.191022E-11  mag=    32.0000

 magnetization (x)
# of ion       s       p       d       f       tot
   21        0.041  -0.008   0.075   4.129   4.236
   22        0.042  -0.009   0.101   4.117   4.250
   23        0.041  -0.008   0.100   4.118   4.251
   24        0.042  -0.008   0.096   4.117   4.247
   25        0.041  -0.008   0.074   4.129   4.236
   26        0.042  -0.009   0.102   4.117   4.251
   27        0.041  -0.008   0.100   4.118   4.251
   28        0.042  -0.008   0.096   4.117   4.247
```

| Spin | Highest filled level (eV) | Lowest empty level (eV) |
| --- | --- | --- |
| 1 | 5.9312 | 6.7704 |
| 2 | 6.2165 | 7.0075 |

The gap is 6.7704 − (6.2165) = 0.5539 eV.

#### HSE06

```
ENCUT = 500
LASPH = True
LMAXMIX = 6
EDIFF = 0.000112
ISMEAR = 0
SIGMA = 0.03
ISPIN = 2
GGA = PE
LHFCALC = True
HFSCREEN = 0.20787
PRECFOCK = Fast
ISTART = 1
ICHARG = 0
```

```
DAV:  87    -0.255614407650E+03   -0.11484E-03   -0.67904E-05   960   0.320E-02    0.454E-02
DAV:  88    -0.255614518305E+03   -0.11065E-03   -0.39956E-05   912   0.323E-02
   1 F= -.25561452E+03 E0= -.25561452E+03  d E =-.407444E-12  mag=    32.0000

 magnetization (x)
# of ion       s       p       d       f       tot
   21        0.024   0.001   0.067   3.859   3.952
   22        0.023   0.001   0.101   3.787   3.912
   23        0.022   0.002   0.097   3.802   3.923
   24        0.023   0.002   0.098   3.787   3.909
   25        0.024   0.001   0.067   3.859   3.951
   26        0.023   0.001   0.102   3.787   3.912
   27        0.022   0.002   0.097   3.803   3.924
   28        0.023   0.002   0.098   3.785   3.908
```

| Spin | Highest filled level (eV) | Lowest empty level (eV) |
| --- | --- | --- |
| 1 | 5.8676 | 7.1556 |
| 2 | 5.8592 | 7.0278 |

The gap is 7.0278 − (5.8676) = 1.1602 eV.

#### Matching

HSE06's gap is 1.1602 eV, and the scan's gaps run from 0.4087 to 0.8071 eV. No two neighbouring runs with a gap and HSE06's spin state lie on either side of it, so the gap fixes no U.

The gap reaches half of HSE06's at U = 0 + 2 × (0.5801 − 0.4087) / (0.8071 − 0.4087) = 0.86 eV. No shell that gets a U is given a lower one, so that the crystal stays clearly an insulator, as it is in HSE06.

Np's mean moment is 3.8086 μB in HSE06, and 3.7721 and 3.8531 at U = 0 and 2 eV. So U = 0 + 2 × (3.8086 − 3.7721) / (3.8531 − 3.7721) = 0.90 eV. Atom by atom the same working gives 0.42, 1.02, 0.96, 0.98, 0.41, 1.03, 0.96, 0.96, and those that match have a standard deviation of 0.25 eV. The moment changes by 0.0405 μB per eV there, so its last printed digit is worth 0.02 eV. In quadrature these give ± 0.25 eV, which is numerical only.

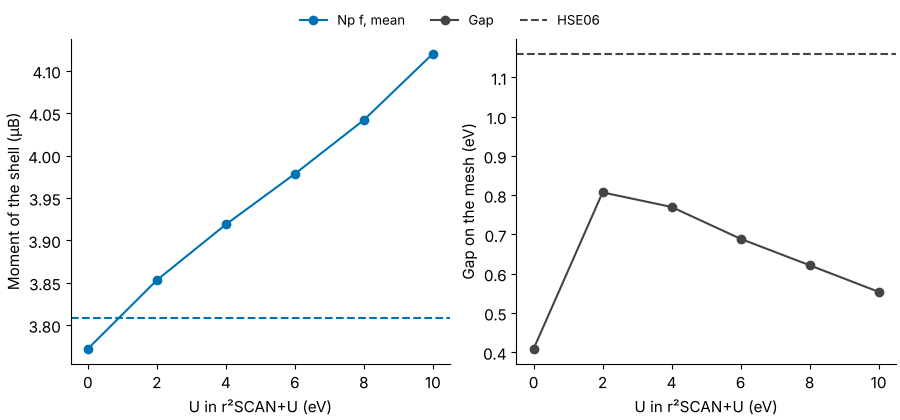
The open shell's moment (left) and the gap (right) in r²SCAN+U against U. The dashed lines are HSE06's values on the same cell and k-mesh.

### Linear response

The exact energy is straight between whole numbers of electrons, and a semilocal functional's is curved. DFT+U assumes that the same should hold for one shell. Linear response measures that curvature. The levels of one atom's shell are lowered by a small amount α, and the shell's electrons N are counted. With the density held the answer is χ₀ = dN/dα, which comes from the orbitals mixing anew, and in a metal also from their refilling. Once the density is self-consistent it is χ, which the electrons' repulsion has made smaller. Then U = 1/χ − 1/χ₀. In VASP the shift is LDAUTYPE = 3, whose LDAUU and LDAUJ lower the two spins' levels. It can't be joined with a U, so the state that answers is plain r²SCAN's. A meta-GGA's potential depends on the kinetic-energy density too, so that is held along with the density. The occupation matrices are held with them, which is why the bare count is read from the table of charges. Only the shifted atom's own answer is inverted, and not the matrix over all sites.

#### Np (atom 25), in a cell of 28 atoms

The cell is the primitive one, which puts the shifted atom's nearest image 4 Å away, and the k-mesh is 4×2×1. The shifted atom is made a species of its own, so these outputs number the ions anew, with it as ion 1. Of the other Np, ion 22 lies 9.09 Å from it, ion 23 lies 6.7 Å from it, ion 24 lies 6.32 Å from it, ion 25 lies 6.31 Å from it, ion 26 lies 4.77 Å from it, ion 27 lies 4.68 Å from it, ion 28 lies 4.75 Å from it.

The main lines of the ground state's input and its cycles, both from its last start if it needed several, the shell's occupation matrix for each spin, and the charges and moments:

```
ENCUT = 500
LASPH = True
LMAXMIX = 6
EDIFF = 8.4e-06
ISMEAR = 0
SIGMA = 0.03
ISPIN = 2
METAGGA = R2SCAN
LDAU = True
LDAUTYPE = 3
LDAUL = 3 -1 -1 3
LDAUU = 0 0 0 0
LDAUJ = 0 0 0 0
ISTART = 1
ICHARG = 0
```

```
       N       E                     dE             d eps       ncg     rms          rms(c)
DAV:   1    -0.857281822892E+03   -0.85728E+03   -0.46925E-06  3400   0.570E-03    0.304E-03
DAV:   2    -0.857281822819E+03    0.72519E-07   -0.81353E-07  2864   0.364E-03    0.245E-03
DAV:   3    -0.857281822628E+03    0.19128E-06   -0.30472E-07  2592   0.426E-03    0.127E-03
DAV:   4    -0.857281822659E+03   -0.30632E-07   -0.41135E-07  2560   0.201E-03    0.116E-03
DAV:   5    -0.857281822682E+03   -0.23494E-07   -0.22773E-07  2544   0.166E-03
   1 F= -.85728182E+03 E0= -.85728182E+03  d E =-.508011E-16  mag=    32.0000
```

```
spin component  1
  0.8448 -0.0485  0.1321  0.0075 -0.0273 -0.2778 -0.0471
 -0.0485  0.7771  0.0072  0.0064 -0.1389 -0.0293 -0.3512
  0.1321  0.0072  0.4942  0.4190  0.0053  0.1824 -0.0221
  0.0075  0.0064  0.4190  0.4142 -0.0061  0.2025 -0.0049
 -0.0273 -0.1389  0.0053 -0.0061  0.8748 -0.0013 -0.2419
 -0.2778 -0.0293  0.1824  0.2025 -0.0013  0.2497  0.0465
 -0.0471 -0.3512 -0.0221 -0.0049 -0.2419  0.0465  0.3341
spin component  2
  0.0204  0.0005  0.0016 -0.0025  0.0004  0.0006  0.0006
  0.0005  0.0195  0.0002 -0.0001  0.0042  0.0004  0.0052
  0.0016  0.0002  0.0111 -0.0036  0.0002 -0.0018  0.0003
 -0.0025 -0.0001 -0.0036  0.0124  0.0000 -0.0058  0.0000
  0.0004  0.0042  0.0002  0.0000  0.0192  0.0002  0.0088
  0.0006  0.0004 -0.0018 -0.0058  0.0002  0.0259  0.0001
  0.0006  0.0052  0.0003  0.0000  0.0088  0.0001  0.0179
```

```
 total charge
# of ion       s       p       d       f       tot
    1        2.089   5.901   0.594   4.097  12.681
   22        2.089   5.901   0.594   4.098  12.681
   23        2.099   5.893   0.749   4.019  12.760
   24        2.098   5.895   0.753   4.057  12.804
   25        2.102   5.897   0.766   4.037  12.803
   26        2.099   5.893   0.749   4.019  12.760
   27        2.098   5.895   0.751   4.057  12.801
   28        2.102   5.898   0.768   4.037  12.805

 magnetization (x)
# of ion       s       p       d       f       tot
    1        0.040  -0.012   0.082   3.853   3.962
   22        0.040  -0.012   0.082   3.853   3.962
   23        0.039  -0.013   0.115   3.732   3.873
   24        0.038  -0.012   0.117   3.765   3.909
   25        0.039  -0.012   0.117   3.738   3.882
   26        0.039  -0.013   0.116   3.731   3.873
   27        0.038  -0.012   0.117   3.766   3.911
   28        0.039  -0.012   0.117   3.736   3.881
```

The two traces add to 3.9889 + 0.1264 = 4.1153 f electrons. The table of charges is a slightly different projection, and has 4.097. A run with the density held has this input, and a self-consistent one ICHARG = 1 in place of 11:

```
ENCUT = 500
LASPH = True
LMAXMIX = 6
EDIFF = 8.4e-06
ISMEAR = 0
SIGMA = 0.03
ISPIN = 2
METAGGA = R2SCAN
LDAU = True
LDAUTYPE = 3
LDAUL = 3 -1 -1 3
LDAUU = 0.1 0.0 0.0 0.0
LDAUJ = 0.1 0.0 0.0 0.0
ISTART = 1
ICHARG = 11
```

With the density held, and LDAUU = 0 and LDAUJ = 0, which should give back the ground state:

```
DAV:   5    -0.857281822734E+03   -0.31359E-08   -0.33034E-08  2472   0.445E-04
DAV:   6    -0.857281822736E+03   -0.26303E-08   -0.24217E-08  2472   0.419E-04
   1 F= -.85728182E+03 E0= -.85728182E+03  d E =-.507739E-16  mag=    32.0000

 total charge
# of ion       s       p       d       f       tot
    1        2.089   5.901   0.594   4.097  12.681
   22        2.089   5.901   0.594   4.098  12.681
   23        2.099   5.893   0.749   4.019  12.760
   24        2.098   5.895   0.753   4.057  12.804
   25        2.102   5.897   0.766   4.037  12.803
   26        2.099   5.893   0.749   4.019  12.760
   27        2.098   5.895   0.751   4.057  12.801
   28        2.102   5.898   0.768   4.037  12.805

 magnetization (x)
# of ion       s       p       d       f       tot
    1        0.040  -0.012   0.082   3.853   3.962
   22        0.040  -0.012   0.082   3.853   3.962
   23        0.039  -0.013   0.115   3.732   3.873
   24        0.038  -0.012   0.117   3.765   3.909
   25        0.039  -0.012   0.117   3.738   3.882
   26        0.039  -0.013   0.116   3.731   3.873
   27        0.038  -0.012   0.117   3.766   3.911
   28        0.039  -0.012   0.117   3.736   3.881
```

With the density held, and LDAUU = 0.1 and LDAUJ = 0.1:

```
DAV:   5    -0.857694105953E+03   -0.22628E-07   -0.22463E-07  2584   0.125E-03
DAV:   6    -0.857694105965E+03   -0.12369E-07   -0.12446E-07  2520   0.940E-04
   1 F= -.85769411E+03 E0= -.85769411E+03  d E =-.519079E-16  mag=    32.0000

 total charge
# of ion       s       p       d       f       tot
    1        2.089   5.901   0.593   4.112  12.695
   22        2.089   5.901   0.594   4.098  12.681
   23        2.099   5.893   0.749   4.019  12.760
   24        2.098   5.895   0.753   4.057  12.804
   25        2.102   5.897   0.766   4.037  12.803
   26        2.099   5.893   0.749   4.018  12.759
   27        2.098   5.895   0.751   4.056  12.800
   28        2.102   5.898   0.768   4.036  12.804

 magnetization (x)
# of ion       s       p       d       f       tot
    1        0.040  -0.012   0.082   3.860   3.969
   22        0.040  -0.012   0.082   3.853   3.962
   23        0.039  -0.013   0.115   3.732   3.873
   24        0.038  -0.012   0.117   3.765   3.909
   25        0.039  -0.012   0.117   3.738   3.882
   26        0.039  -0.013   0.115   3.730   3.872
   27        0.038  -0.012   0.117   3.765   3.910
   28        0.039  -0.012   0.117   3.736   3.880
```

With the density held, and LDAUU = -0.1 and LDAUJ = -0.1:

```
DAV:   5    -0.856871015052E+03   -0.23199E-07   -0.23036E-07  2592   0.125E-03
DAV:   6    -0.856871015065E+03   -0.12889E-07   -0.12992E-07  2544   0.944E-04
   1 F= -.85687102E+03 E0= -.85687102E+03  d E =-.494934E-16  mag=    32.0000

 total charge
# of ion       s       p       d       f       tot
    1        2.089   5.901   0.594   4.083  12.667
   22        2.089   5.901   0.594   4.098  12.681
   23        2.099   5.893   0.749   4.019  12.760
   24        2.098   5.895   0.753   4.057  12.804
   25        2.102   5.897   0.766   4.037  12.803
   26        2.099   5.893   0.749   4.020  12.761
   27        2.098   5.895   0.751   4.058  12.802
   28        2.102   5.898   0.768   4.038  12.806

 magnetization (x)
# of ion       s       p       d       f       tot
    1        0.040  -0.012   0.082   3.846   3.955
   22        0.040  -0.012   0.082   3.853   3.962
   23        0.039  -0.013   0.115   3.732   3.873
   24        0.038  -0.012   0.117   3.765   3.909
   25        0.039  -0.012   0.117   3.738   3.882
   26        0.039  -0.013   0.116   3.732   3.874
   27        0.038  -0.012   0.118   3.767   3.911
   28        0.039  -0.012   0.117   3.737   3.882
```

Self-consistent, with LDAUU = 0.1 and LDAUJ = 0.1:

```
DAV:   9    -0.857693922910E+03    0.73675E-06   -0.18791E-06  2760   0.937E-03    0.477E-03
DAV:  10    -0.857693923019E+03   -0.10915E-06   -0.20465E-06  2704   0.451E-03
   1 F= -.85769392E+03 E0= -.85769392E+03  d E =-.325110E-16  mag=    32.0000

spin component  1
  0.8463 -0.0485  0.1321  0.0076 -0.0273 -0.2779 -0.0471
 -0.0485  0.7783  0.0072  0.0063 -0.1389 -0.0293 -0.3511
  0.1321  0.0072  0.4949  0.4191  0.0053  0.1823 -0.0221
  0.0076  0.0063  0.4191  0.4156 -0.0061  0.2022 -0.0049
 -0.0273 -0.1389  0.0053 -0.0061  0.8759 -0.0012 -0.2421
 -0.2779 -0.0293  0.1823  0.2022 -0.0012  0.2507  0.0465
 -0.0471 -0.3511 -0.0221 -0.0049 -0.2421  0.0465  0.3357
spin component  2
  0.0208  0.0005  0.0016 -0.0025  0.0004  0.0006  0.0007
  0.0005  0.0199  0.0002 -0.0001  0.0043  0.0004  0.0053
  0.0016  0.0002  0.0114 -0.0037  0.0002 -0.0018  0.0003
 -0.0025 -0.0001 -0.0037  0.0126  0.0000 -0.0059  0.0000
  0.0004  0.0043  0.0002  0.0000  0.0196  0.0002  0.0090
  0.0006  0.0004 -0.0018 -0.0059  0.0002  0.0265  0.0001
  0.0007  0.0053  0.0003  0.0000  0.0090  0.0001  0.0183
```

The traces are 3.9974 + 0.1291 = 4.1265.

Self-consistent, with LDAUU = -0.1 and LDAUJ = -0.1:

```
DAV:   9    -0.856870851606E+03   -0.29218E-06   -0.15865E-06  2736   0.875E-03    0.530E-03
DAV:  10    -0.856870851867E+03   -0.26115E-06   -0.18953E-06  2608   0.549E-03
   1 F= -.85687085E+03 E0= -.85687085E+03  d E =-.326364E-15  mag=    32.0000

spin component  1
  0.8433 -0.0485  0.1321  0.0074 -0.0273 -0.2778 -0.0471
 -0.0485  0.7759  0.0072  0.0064 -0.1388 -0.0294 -0.3514
  0.1321  0.0072  0.4935  0.4189  0.0053  0.1824 -0.0220
  0.0074  0.0064  0.4189  0.4130 -0.0060  0.2027 -0.0048
 -0.0273 -0.1388  0.0053 -0.0060  0.8736 -0.0013 -0.2416
 -0.2778 -0.0294  0.1824  0.2027 -0.0013  0.2487  0.0464
 -0.0471 -0.3514 -0.0220 -0.0048 -0.2416  0.0464  0.3326
spin component  2
  0.0200  0.0005  0.0016 -0.0024  0.0003  0.0006  0.0006
  0.0005  0.0191  0.0001 -0.0001  0.0040  0.0004  0.0050
  0.0016  0.0001  0.0109 -0.0035  0.0002 -0.0018  0.0003
 -0.0024 -0.0001 -0.0035  0.0122  0.0000 -0.0056  0.0000
  0.0003  0.0040  0.0002  0.0000  0.0189  0.0002  0.0085
  0.0006  0.0004 -0.0018 -0.0056  0.0002  0.0253  0.0001
  0.0006  0.0050  0.0003  0.0000  0.0085  0.0001  0.0175
```

The traces are 3.9806 + 0.1239 = 4.1045.

With the density held, and LDAUU = 0.05 and LDAUJ = 0.05:

```
DAV:   5    -0.857487776550E+03   -0.80217E-08   -0.77545E-08  2512   0.770E-04
DAV:   6    -0.857487776554E+03   -0.44274E-08   -0.46573E-08  2496   0.593E-04
   1 F= -.85748778E+03 E0= -.85748778E+03  d E =-.513643E-16  mag=    32.0000

 total charge
# of ion       s       p       d       f       tot
    1        2.089   5.901   0.593   4.105  12.688
   22        2.089   5.901   0.594   4.098  12.681
   23        2.099   5.893   0.749   4.019  12.760
   24        2.098   5.895   0.753   4.057  12.804
   25        2.102   5.897   0.766   4.037  12.803
   26        2.099   5.893   0.749   4.018  12.760
   27        2.098   5.895   0.751   4.056  12.801
   28        2.102   5.898   0.768   4.037  12.805

 magnetization (x)
# of ion       s       p       d       f       tot
    1        0.040  -0.012   0.082   3.856   3.965
   22        0.040  -0.012   0.082   3.853   3.962
   23        0.039  -0.013   0.115   3.732   3.873
   24        0.038  -0.012   0.117   3.765   3.909
   25        0.039  -0.012   0.117   3.738   3.882
   26        0.039  -0.013   0.116   3.731   3.873
   27        0.038  -0.012   0.117   3.766   3.910
   28        0.039  -0.012   0.117   3.736   3.881
```

With the density held, and LDAUU = -0.05 and LDAUJ = -0.05:

```
DAV:   5    -0.857076237576E+03   -0.92077E-08   -0.88846E-08  2496   0.797E-04
DAV:   6    -0.857076237582E+03   -0.52314E-08   -0.53181E-08  2472   0.611E-04
   1 F= -.85707624E+03 E0= -.85707624E+03  d E =-.501466E-16  mag=    32.0000

 total charge
# of ion       s       p       d       f       tot
    1        2.089   5.901   0.594   4.090  12.674
   22        2.089   5.901   0.594   4.098  12.681
   23        2.099   5.893   0.749   4.019  12.760
   24        2.098   5.895   0.753   4.057  12.804
   25        2.102   5.897   0.766   4.037  12.803
   26        2.099   5.893   0.749   4.019  12.761
   27        2.098   5.895   0.751   4.057  12.802
   28        2.102   5.898   0.768   4.037  12.805

 magnetization (x)
# of ion       s       p       d       f       tot
    1        0.040  -0.012   0.082   3.849   3.959
   22        0.040  -0.012   0.082   3.853   3.962
   23        0.039  -0.013   0.115   3.732   3.873
   24        0.038  -0.012   0.117   3.765   3.909
   25        0.039  -0.012   0.117   3.738   3.882
   26        0.039  -0.013   0.116   3.732   3.873
   27        0.038  -0.012   0.117   3.767   3.911
   28        0.039  -0.012   0.117   3.737   3.881
```

Self-consistent, with LDAUU = 0.05 and LDAUJ = 0.05:

```
DAV:   9    -0.857487730454E+03    0.51368E-07   -0.85097E-07  2568   0.305E-03    0.273E-03
DAV:  10    -0.857487730418E+03    0.35452E-07   -0.51227E-07  2544   0.220E-03
   1 F= -.85748773E+03 E0= -.85748773E+03  d E =-.406432E-16  mag=    32.0000

spin component  1
  0.8456 -0.0485  0.1321  0.0076 -0.0273 -0.2778 -0.0471
 -0.0485  0.7777  0.0072  0.0064 -0.1389 -0.0293 -0.3512
  0.1321  0.0072  0.4946  0.4191  0.0053  0.1824 -0.0221
  0.0076  0.0064  0.4191  0.4149 -0.0061  0.2024 -0.0049
 -0.0273 -0.1389  0.0053 -0.0061  0.8753 -0.0013 -0.2420
 -0.2778 -0.0293  0.1824  0.2024 -0.0013  0.2502  0.0465
 -0.0471 -0.3512 -0.0221 -0.0049 -0.2420  0.0465  0.3349
spin component  2
  0.0206  0.0005  0.0016 -0.0025  0.0004  0.0006  0.0007
  0.0005  0.0197  0.0002 -0.0001  0.0042  0.0004  0.0052
  0.0016  0.0002  0.0112 -0.0036  0.0002 -0.0018  0.0003
 -0.0025 -0.0001 -0.0036  0.0125  0.0000 -0.0058  0.0000
  0.0004  0.0042  0.0002  0.0000  0.0194  0.0002  0.0089
  0.0006  0.0004 -0.0018 -0.0058  0.0002  0.0262  0.0001
  0.0007  0.0052  0.0003  0.0000  0.0089  0.0001  0.0180
```

The traces are 3.9932 + 0.1276 = 4.1208.

Self-consistent, with LDAUU = -0.05 and LDAUJ = -0.05:

```
DAV:   9    -0.857076197148E+03   -0.21280E-06   -0.88294E-07  2576   0.308E-03    0.290E-03
DAV:  10    -0.857076197347E+03   -0.19875E-06   -0.53242E-07  2544   0.218E-03
   1 F= -.85707620E+03 E0= -.85707620E+03  d E =-.128557E-15  mag=    32.0000

spin component  1
  0.8441 -0.0485  0.1321  0.0075 -0.0273 -0.2778 -0.0471
 -0.0485  0.7766  0.0072  0.0064 -0.1389 -0.0293 -0.3513
  0.1321  0.0072  0.4939  0.4189  0.0053  0.1824 -0.0221
  0.0075  0.0064  0.4189  0.4136 -0.0060  0.2026 -0.0049
 -0.0273 -0.1389  0.0053 -0.0060  0.8742 -0.0013 -0.2417
 -0.2778 -0.0293  0.1824  0.2026 -0.0013  0.2492  0.0464
 -0.0471 -0.3513 -0.0221 -0.0049 -0.2417  0.0464  0.3333
spin component  2
  0.0202  0.0005  0.0016 -0.0024  0.0004  0.0006  0.0006
  0.0005  0.0193  0.0002 -0.0001  0.0041  0.0004  0.0051
  0.0016  0.0002  0.0110 -0.0035  0.0002 -0.0018  0.0003
 -0.0024 -0.0001 -0.0035  0.0123  0.0000 -0.0057  0.0000
  0.0004  0.0041  0.0002  0.0000  0.0191  0.0002  0.0087
  0.0006  0.0004 -0.0018 -0.0057  0.0002  0.0256  0.0001
  0.0006  0.0051  0.0003  0.0000  0.0087  0.0001  0.0177
```

The traces are 3.9849 + 0.1252 = 4.1101.

With the density held, and LDAUU = 0.1 and LDAUJ = -0.1:

```
DAV:   5    -0.857668823883E+03   -0.22490E-07   -0.22451E-07  2600   0.124E-03
DAV:   6    -0.857668823895E+03   -0.12747E-07   -0.12527E-07  2520   0.937E-04
   1 F= -.85766882E+03 E0= -.85766882E+03  d E =-.455938E-16  mag=    32.0000

 total charge
# of ion       s       p       d       f       tot
    1        2.089   5.901   0.593   4.105  12.688
   22        2.089   5.901   0.594   4.098  12.681
   23        2.099   5.893   0.749   4.019  12.760
   24        2.098   5.895   0.753   4.057  12.804
   25        2.102   5.897   0.766   4.037  12.803
   26        2.099   5.893   0.749   4.018  12.759
   27        2.098   5.895   0.751   4.056  12.801
   28        2.102   5.898   0.768   4.036  12.804

 magnetization (x)
# of ion       s       p       d       f       tot
    1        0.040  -0.012   0.081   3.867   3.976
   22        0.040  -0.012   0.082   3.853   3.962
   23        0.039  -0.013   0.115   3.732   3.873
   24        0.038  -0.012   0.117   3.765   3.909
   25        0.039  -0.012   0.117   3.738   3.882
   26        0.039  -0.013   0.115   3.730   3.872
   27        0.038  -0.012   0.117   3.765   3.909
   28        0.039  -0.012   0.117   3.736   3.880
```

With the density held, and LDAUU = -0.1 and LDAUJ = 0.1:

```
DAV:   5    -0.856896297122E+03   -0.23334E-07   -0.23048E-07  2576   0.126E-03
DAV:   6    -0.856896297134E+03   -0.12515E-07   -0.12911E-07  2544   0.947E-04
   1 F= -.85689630E+03 E0= -.85689630E+03  d E =-.563390E-16  mag=    32.0000

 total charge
# of ion       s       p       d       f       tot
    1        2.089   5.901   0.594   4.090  12.674
   22        2.089   5.901   0.594   4.098  12.681
   23        2.099   5.893   0.749   4.019  12.760
   24        2.098   5.895   0.753   4.057  12.804
   25        2.102   5.897   0.766   4.037  12.803
   26        2.099   5.893   0.749   4.020  12.761
   27        2.098   5.895   0.751   4.058  12.802
   28        2.102   5.898   0.768   4.038  12.806

 magnetization (x)
# of ion       s       p       d       f       tot
    1        0.040  -0.012   0.082   3.838   3.948
   22        0.040  -0.012   0.082   3.853   3.962
   23        0.039  -0.013   0.115   3.732   3.873
   24        0.038  -0.012   0.117   3.765   3.909
   25        0.039  -0.012   0.117   3.738   3.882
   26        0.039  -0.013   0.116   3.732   3.874
   27        0.038  -0.011   0.118   3.767   3.912
   28        0.039  -0.011   0.117   3.737   3.882
```

Self-consistent, with LDAUU = 0.1 and LDAUJ = -0.1:

```
DAV:   9    -0.857668813883E+03   -0.14204E-06   -0.92311E-07  2576   0.262E-03    0.487E-03
DAV:  10    -0.857668813973E+03   -0.90145E-07   -0.68310E-07  2544   0.376E-03
   1 F= -.85766881E+03 E0= -.85766881E+03  d E =-.338407E-16  mag=    32.0000

spin component  1
  0.8466 -0.0485  0.1320  0.0077 -0.0273 -0.2778 -0.0471
 -0.0485  0.7785  0.0073  0.0063 -0.1388 -0.0293 -0.3509
  0.1320  0.0073  0.4951  0.4190  0.0054  0.1824 -0.0221
  0.0077  0.0063  0.4190  0.4158 -0.0061  0.2021 -0.0049
 -0.0273 -0.1388  0.0054 -0.0061  0.8760 -0.0012 -0.2421
 -0.2778 -0.0293  0.1824  0.2021 -0.0012  0.2510  0.0465
 -0.0471 -0.3509 -0.0221 -0.0049 -0.2421  0.0465  0.3361
spin component  2
  0.0197  0.0004  0.0015 -0.0024  0.0003  0.0005  0.0006
  0.0004  0.0189  0.0001 -0.0001  0.0040  0.0004  0.0049
  0.0015  0.0001  0.0107 -0.0034  0.0002 -0.0018  0.0003
 -0.0024 -0.0001 -0.0034  0.0119  0.0000 -0.0056  0.0000
  0.0003  0.0040  0.0002  0.0000  0.0186  0.0002  0.0085
  0.0005  0.0004 -0.0018 -0.0056  0.0002  0.0249  0.0001
  0.0006  0.0049  0.0003  0.0000  0.0085  0.0001  0.0171
```

The traces are 3.9991 + 0.1218 = 4.1209.

Self-consistent, with LDAUU = -0.1 and LDAUJ = 0.1:

```
DAV:   9    -0.856896295015E+03   -0.21107E-06   -0.10846E-06  2560   0.325E-03    0.493E-03
DAV:  10    -0.856896295235E+03   -0.22001E-06   -0.53914E-07  2544   0.267E-03
   1 F= -.85689630E+03 E0= -.85689630E+03  d E =-.130963E-15  mag=    32.0000

spin component  1
  0.8430 -0.0486  0.1322  0.0074 -0.0273 -0.2778 -0.0472
 -0.0486  0.7758  0.0072  0.0064 -0.1389 -0.0294 -0.3515
  0.1322  0.0072  0.4934  0.4190  0.0053  0.1824 -0.0221
  0.0074  0.0064  0.4190  0.4128 -0.0060  0.2028 -0.0048
 -0.0273 -0.1389  0.0053 -0.0060  0.8735 -0.0013 -0.2417
 -0.2778 -0.0294  0.1824  0.2028 -0.0013  0.2484  0.0464
 -0.0472 -0.3515 -0.0221 -0.0048 -0.2417  0.0464  0.3322
spin component  2
  0.0211  0.0005  0.0017 -0.0025  0.0004  0.0007  0.0007
  0.0005  0.0202  0.0002 -0.0001  0.0043  0.0005  0.0055
  0.0017  0.0002  0.0116 -0.0037  0.0002 -0.0019  0.0004
 -0.0025 -0.0001 -0.0037  0.0129  0.0000 -0.0059  0.0000
  0.0004  0.0043  0.0002  0.0000  0.0199  0.0002  0.0091
  0.0007  0.0005 -0.0019 -0.0059  0.0002  0.0269  0.0001
  0.0007  0.0055  0.0004  0.0000  0.0091  0.0001  0.0187
```

The traces are 3.9791 + 0.1313 = 4.1104.

For shifts of ±0.1 eV, χ₀ = (4.112 − 4.083) / 0.2 = 0.14500 and χ = (4.1265 − 4.1045) / 0.2 = 0.11000 electrons per eV. So U = 1/χ − 1/χ₀ = 9.09 − 6.90 = 2.19 eV, which the rounding of the printed numbers leaves uncertain by 0.12.

The energy falls by Nα + χα²/2, so the last cycles' energies give the same quantities by another road: χ₀ = (2 × (-857.2818227) − (-857.6941060) − (-856.8710151)) / 0.1² = 0.14756, and χ = (2 × (-857.2818227) − (-857.6939230) − (-856.8708519)) / 0.1² = 0.11295. From these U = 2.08 eV.

For shifts of ±0.05 eV, χ₀ = (4.105 − 4.090) / 0.1 = 0.15000 and χ = (4.1208 − 4.1101) / 0.1 = 0.10700 electrons per eV. So U = 1/χ − 1/χ₀ = 9.35 − 6.67 = 2.68 eV, which the rounding of the printed numbers leaves uncertain by 0.23.

The energy falls by Nα + χα²/2, so the last cycles' energies give the same quantities by another road: χ₀ = (2 × (-857.2818227) − (-857.4877766) − (-857.0762376)) / 0.05² = 0.14747, and χ = (2 × (-857.2818227) − (-857.4877304) − (-857.0761973)) / 0.05² = 0.11296. From these U = 2.07 eV.

For Hund's J the two spins are counted apart. With the density held they are half the sum and half the difference of the charge and the moment.

| Run | Lowering of ↑ (eV) | Of ↓ (eV) | ↑ electrons | ↓ electrons |
| --- | --- | --- | --- | --- |
| bare | 0.1 | 0.1 | 3.9860 | 0.1260 |
| bare | -0.1 | -0.1 | 3.9645 | 0.1185 |
| bare | 0.1 | -0.1 | 3.9860 | 0.1190 |
| bare | -0.1 | 0.1 | 3.9640 | 0.1260 |
| screened | 0.1 | 0.1 | 3.9974 | 0.1291 |
| screened | -0.1 | -0.1 | 3.9806 | 0.1239 |
| screened | 0.1 | -0.1 | 3.9991 | 0.1218 |
| screened | -0.1 | 0.1 | 3.9791 | 0.1313 |

Half the sum of the two kinds of shift's slopes is the answer to ↑ alone, and half their difference that to ↓ alone. With a row for each spin that answers and a column for each that is shifted, χ₀ = [[0.1087, -0.0013], [0.0013, 0.0362]] and χ = [[0.0920, -0.0080], [-0.0107, 0.0367]]. Then f = χ⁻¹ − χ₀⁻¹ = [[1.96, 2.11], [3.58, 0.35]] eV, and J = (f↑↓ + f↓↑ − f↑↑ − f↓↓) / 4 = 0.85 eV. With no numerical error f↑↓ and f↓↑ would be equal. That formula weighs the two spins equally. Under opposite shifts they really change by a = 0.1000 and b = -0.0475 per eV, and with those weights J = −((f↑↑ − f↓↑)a + (f↑↓ − f↓↓)b) / (2(a − b)) = 0.83 eV. The latter is the one quoted, and moving the printed numbers at random by their rounding moves it by 0.169 eV.

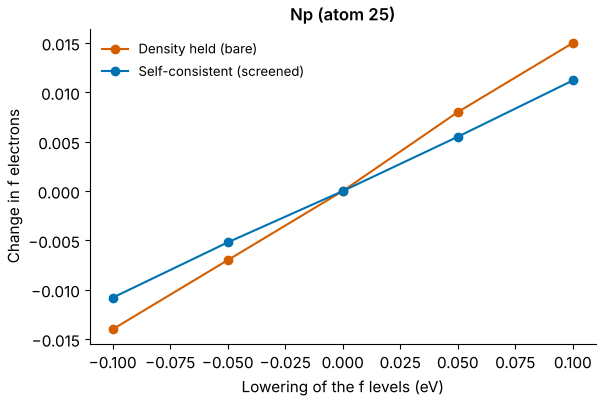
The electrons that one atom's shell gains as its levels are lowered, in the cell of 28 atoms. U is the inverse slope of the screened line less that of the bare one.

#### Results of the linear response

Np (atom 25) has U = 2.19 eV in the cell of 28 atoms, from the counts. Its errors are 0.12 eV from the printed digits, 0.12 eV from the difference between counts and energies, 0.00 eV from halving the shift (by the energies), or 0.17 eV in quadrature. Its J is 0.83 ± 0.17 eV, with 0.17 from the printed digits, 0.01 from the weighting of the spins.

### The U that is adopted

All of this crystal's polymorphs share one U for each element, so that their results can be compared. It was fixed on polymorph S3, and is rounded to 0.1 eV. Np takes the U of its linear response, since the gap doesn't fix this shell's own U, and by convention an f shell's response goes before the match of its moment.

| Element | U (eV) | Fixed by |
| --- | --- | --- |
| Np | 2.2 | linear response |


```
```

### Limits

The open shells' moments start parallel. That need not be the lowest spin order, so gaps in another order or on another k-mesh will differ. There is no spin–orbit coupling, and the atoms are held where r²SCAN+rVV10 put them. The runs leave out rVV10. A U belongs to the projectors on which it acts, here those of VASP's Np, and doesn't carry over to another code or another PAW file. An open f shell can have several metastable orbital fillings, which weren't searched, and its moment here is of spin alone. Only the atoms named were shifted. Any other kind of site may answer differently, which the errors leave out. A matched U is a fit to HSE06, and the linear response's is a curvature of r²SCAN's energy, so the two need not agree, and neither's error covers their difference. The response is from one cell only, whose size is untested, for Np (atom 25). The linear response of Np (atom 25) in 56 atoms has no result, as its runs didn't finish.

Further known sources of error: the PAW files or their frozen cores.

## Vibrations at the zone centre, in DFT: polymorph S3 of Np4P3Cl7

### The relaxed cell

A calculation with spin can converge on a state that isn't the lowest. With a U, here 3.03 eV on Np, several fillings of a partly filled shell can each be self-consistent too. So a single point in r²SCAN+rVV10+U came before the relaxation, on a coarse k-mesh and with scf.lower_state_search set to standard. At that setting our DFT code can try other magnetic orders of the same cell and keep a lower one. It doesn't always try any, and no setting proves that a state is the lowest.

That run ended at an energy of -136310.9745 eV, with a net moment of 0.00 μB in its cell. It left the order that it started from, going from parallel moments on 8 Np to opposed moments (4 Np up, 4 Np down). The relaxed cell has a net moment of 0.00 μB, with opposed moments (4 Np up, 4 Np down). The table has each atom that was given a starting moment or ended either run with at least 0.3 μB. These moments needn't add up to the cell's.

| Atom | Start (μB) | After the single point (μB) | Relaxed (μB) |
|---|---:|---:|---:|
| Np1 | 3.90 | 3.74 | 3.76 |
| Np2 | 3.90 | 3.68 | 3.71 |
| Np3 | 3.90 | -3.70 | -3.74 |
| Np4 | 3.90 | 3.69 | 3.72 |
| Np5 | 3.90 | -3.74 | -3.76 |
| Np6 | 3.90 | -3.67 | -3.71 |
| Np7 | 3.90 | 3.71 | 3.74 |
| Np8 | 3.90 | -3.69 | -3.72 |

Frequencies are curvatures of the energy at its minimum, and a low one moves a lot with a small error in the structure. So the cell and the atoms were relaxed again with the settings that give the forces: r²SCAN+rVV10 with a Hubbard U of 3.03 eV on Np in our DFT code, with projector-augmented waves up to 500 eV and a mesh of 7×3×2 k-points through Γ. All the runs here are without spin–orbit coupling. Our DFT code's steps follow, between which the energy can also shift slightly as the basis follows the cell. The aim was forces under 0.004 eV/Å and stresses under 0.01 GPa.

| Step | Energy above the lowest (meV/atom) | Largest force component (eV/Å) | Pressure (GPa) |
| --- | --- | --- | --- |
| 1 | 8.583 | 0.2925 | 2.044 |
| 2 | 2.551 | 0.3969 | 0.376 |
| 3 | 0.539 | 0.1421 | 0.012 |
| 4 | 0.237 | 0.0247 | -0.012 |
| 5 | 0.214 | 0.0228 | -0.009 |
| 6 | 0.202 | 0.0285 | 0.007 |
| 7 | 0.189 | 0.0071 | -0.003 |
| 8 | 0.188 | 0.0052 | 0.004 |
| 9 | 0.188 | 0.0015 | 0.001 |
| 10 | 0.000 | 0.0015 | 0.005 |

The volume went from 24.897 to 25.508 Å³ per atom. The total energy at rest is -4868.2559 eV per atom, which compares only with runs of the same build and settings and the same U. The space group is Pc and the point group m. The gap on this mesh is 1.16 eV. The primitive cell that it returned, averaged over that symmetry, has these vectors, as rows in Å. They fix the Cartesian axes x, y and z of every tensor below:

```
 4.0690  -0.0001   0.0000
 0.0003  11.1887  -0.0502
 0.0001   2.7682  15.6757
```

The conventional cell, to whose axes a, b and c the modes' labels refer, is:

```
 0.0003  11.1887  -0.0502
-4.0690   0.0001   0.0000
-0.0002  -8.4206  15.7259
```

| Atom | Fractional coordinates in the primitive cell | Moment (μB) |
| --- | --- | --- |
| P1 | 1.01582 0.38146 0.35049 | 0.00 |
| P2 | 0.92539 0.20899 0.31096 | -0.01 |
| P3 | 0.99806 0.06176 0.41629 | -0.04 |
| P4 | 0.44029 0.88146 0.85049 | 0.00 |
| P5 | 0.53072 0.70899 0.81096 | 0.01 |
| P6 | 0.45805 0.56176 0.91629 | 0.04 |
| Cl1 | 0.97367 0.48986 0.10626 | 0.02 |
| Cl2 | 0.48558 0.50676 0.49638 | -0.02 |
| Cl3 | 0.46261 0.76741 0.07976 | 0.02 |
| Cl4 | 0.48561 0.62018 0.27046 | -0.01 |
| Cl5 | 0.97059 0.86675 0.24371 | -0.02 |
| Cl6 | 0.46363 0.17554 0.12874 | 0.00 |
| Cl7 | 0.48211 0.80131 0.42697 | -0.01 |
| Cl8 | 0.48244 0.98986 0.60626 | -0.02 |
| Cl9 | 0.97053 0.00676 0.99638 | 0.02 |
| Cl10 | 0.99350 0.26741 0.57976 | -0.02 |
| Cl11 | 0.97050 0.12018 0.77046 | 0.01 |
| Cl12 | 0.48552 0.36675 0.74371 | 0.02 |
| Cl13 | 0.99248 0.67554 0.62874 | 0.00 |
| Cl14 | 0.97400 0.30131 0.92697 | 0.01 |
| Np1 | 0.98218 0.63328 0.39278 | 3.76 |
| Np2 | 0.49444 0.23598 0.46762 | 3.71 |
| Np3 | 0.47220 0.37799 0.21527 | -3.74 |
| Np4 | 0.46475 0.01825 0.29044 | 3.72 |
| Np5 | 0.47393 0.13328 0.89278 | -3.76 |
| Np6 | 0.96167 0.73598 0.96762 | -3.71 |
| Np7 | 0.98391 0.87799 0.71527 | 3.74 |
| Np8 | 0.99136 0.51825 0.79044 | -3.72 |

The spins are collinear and not all parallel, with 0.0 μB in the cell: opposed moments (4 Np up, 4 Np down), reached from a parallel start; the lowest order of the magnetic calculations needs a larger cell.

The U is the same as in the magnetic calculations, where it is calculated by linear response. A U belongs to its program's projectors, so this one is our DFT code's alone.

The tensors are averaged over the crystal's symmetry without its spins, which this order may break slightly.

### Displaced cells and force constants

Each atom that symmetry doesn't relate to an earlier one was moved by 0.015 Å, in as many directions as its site's symmetry needs, and in both senses unless symmetry turns one into the other. That takes 84 cells, where there would be 168 without symmetry. Our DFT code returned these energies in eV (at zero smearing) and forces along x, y and z in eV/Å, with the shifts in Å:

```
at rest; energy -136311.164191
P1 0.00070 -0.00084 -0.00048
P2 -0.00116 0.00036 0.00005
P3 0.00072 -0.00115 -0.00079
P4 -0.00070 -0.00084 -0.00047
P5 0.00117 0.00036 0.00005
P6 -0.00071 -0.00116 -0.00079
Cl1 -0.00018 0.00051 -0.00026
Cl2 -0.00003 -0.00013 0.00069
Cl3 -0.00015 -0.00134 0.00095
Cl4 0.00019 0.00093 -0.00061
Cl5 0.00024 0.00041 -0.00011
Cl6 0.00017 0.00015 0.00021
Cl7 -0.00002 -0.00049 -0.00080
Cl8 0.00018 0.00051 -0.00026
Cl9 0.00003 -0.00013 0.00069
Cl10 0.00015 -0.00134 0.00094
Cl11 -0.00019 0.00093 -0.00061
Cl12 -0.00024 0.00041 -0.00011
Cl13 -0.00015 0.00015 0.00021
Cl14 0.00002 -0.00049 -0.00080
Np1 -0.00012 0.00101 -0.00033
Np2 -0.00063 0.00067 -0.00012
Np3 0.00000 -0.00047 0.00099
Np4 -0.00023 0.00038 0.00060
Np5 0.00012 0.00102 -0.00033
Np6 0.00063 0.00067 -0.00012
Np7 0.00000 -0.00047 0.00099
Np8 0.00023 0.00038 0.00060

P1 moved by 0.01500 0.00000 0.00000; energy -136311.163700
P1 -0.06652 -0.01847 0.00262
P2 0.00427 0.03176 0.01035
P3 -0.00086 -0.00258 -0.00139
P4 -0.00065 -0.00086 -0.00039
P5 0.00126 0.00033 -0.00004
P6 -0.00070 -0.00109 -0.00077
Cl1 0.00410 0.00160 -0.00055
Cl2 0.00421 -0.00153 -0.00054
Cl3 -0.00004 -0.00111 0.00120
Cl4 0.00774 -0.00052 -0.00061
Cl5 0.00089 0.00067 -0.00022
Cl6 -0.00038 -0.00072 0.00138
Cl7 -0.00001 -0.00076 -0.00116
Cl8 0.00014 0.00032 -0.00008
Cl9 0.00006 -0.00012 0.00078
Cl10 0.00222 -0.00139 0.00232
Cl11 -0.00019 0.00092 -0.00046
Cl12 -0.00021 0.00052 -0.00009
Cl13 -0.00011 -0.00004 -0.00011
Cl14 0.00000 -0.00054 -0.00071
Np1 -0.00302 0.00325 0.00129
Np2 0.01995 -0.00613 0.00693
Np3 0.02916 -0.00374 -0.02256
Np4 -0.00219 -0.00120 0.00199
Np5 0.00013 0.00095 -0.00077
Np6 0.00058 0.00027 -0.00011
Np7 -0.00004 -0.00007 0.00092
Np8 0.00023 0.00029 0.00074

P1 moved by -0.01500 0.00000 0.00000; energy -136311.163689
P1 0.06611 0.01760 -0.00310
P2 -0.00556 -0.03043 -0.01031
P3 0.00226 0.00028 -0.00007
P4 -0.00064 -0.00086 -0.00056
P5 0.00113 0.00039 0.00004
P6 -0.00069 -0.00119 -0.00079
Cl1 -0.00448 -0.00054 0.00008
Cl2 -0.00426 0.00133 0.00187
Cl3 -0.00018 -0.00153 0.00065
Cl4 -0.00731 0.00246 -0.00074
Cl5 -0.00040 0.00024 0.00003
Cl6 0.00068 0.00096 -0.00096
Cl7 -0.00001 -0.00026 -0.00038
Cl8 0.00016 0.00063 -0.00038
Cl9 0.00005 -0.00013 0.00052
Cl10 -0.00209 -0.00119 -0.00059
Cl11 -0.00020 0.00092 -0.00084
Cl12 -0.00026 0.00038 -0.00011
Cl13 -0.00016 0.00032 0.00050
Cl14 -0.00002 -0.00050 -0.00083
Np1 0.00298 -0.00131 -0.00191
Np2 -0.02072 0.00654 -0.00589
Np3 -0.02878 0.00227 0.02281
Np4 0.00164 0.00188 -0.00080
Np5 0.00011 0.00108 0.00015
Np6 0.00042 0.00108 0.00000
Np7 0.00001 -0.00090 0.00113
Np8 0.00024 0.00047 0.00045

P1 moved by 0.00000 0.01500 -0.00007; energy -136311.162415
P1 -0.01637 -0.23476 -0.04314
P2 0.02930 0.14298 0.05018
P3 -0.00029 0.01279 -0.00622
P4 -0.00071 -0.00026 -0.00080
P5 0.00119 0.00041 0.00003
P6 -0.00070 -0.00108 -0.00095
Cl1 -0.00063 0.00016 -0.00239
Cl2 0.00089 0.00394 0.00962
Cl3 -0.00015 -0.00122 0.00016
Cl4 0.00223 0.01478 -0.00810
Cl5 0.00018 0.00707 -0.00065
Cl6 0.00042 -0.00191 0.00418
Cl7 0.00003 0.00693 -0.00145
Cl8 0.00020 0.00198 -0.00220
Cl9 0.00004 0.00028 0.00083
Cl10 -0.00093 -0.00465 -0.00315
Cl11 -0.00020 0.00107 -0.00073
Cl12 -0.00025 -0.00003 0.00004
Cl13 -0.00016 0.00124 0.00197
Cl14 0.00001 -0.00075 -0.00052
Np1 -0.00194 0.01739 0.00465
Np2 -0.00607 0.02501 -0.01207
Np3 -0.00361 0.01727 0.01182
Np4 -0.00341 -0.00812 -0.00259
Np5 0.00013 0.00064 -0.00111
Np6 0.00056 0.00018 0.00100
Np7 -0.00001 -0.00248 0.00209
Np8 0.00028 0.00115 -0.00052

P1 moved by 0.00000 -0.01500 0.00007; energy -136311.162400
P1 0.02001 0.24142 0.04457
P2 -0.03392 -0.15256 -0.05347
P3 0.00160 -0.01535 0.00462
P4 -0.00068 -0.00141 -0.00015
P5 0.00115 0.00034 0.00007
P6 -0.00071 -0.00124 -0.00063
Cl1 0.00025 0.00085 0.00185
Cl2 -0.00096 -0.00422 -0.00817
Cl3 -0.00013 -0.00147 0.00172
Cl4 -0.00183 -0.01272 0.00670
Cl5 0.00029 -0.00617 0.00042
Cl6 -0.00010 0.00222 -0.00372
Cl7 -0.00004 -0.00786 -0.00017
Cl8 0.00012 -0.00094 0.00165
Cl9 0.00003 -0.00052 0.00055
Cl10 0.00118 0.00199 0.00501
Cl11 -0.00016 0.00077 -0.00052
Cl12 -0.00022 0.00088 -0.00026
Cl13 -0.00014 -0.00093 -0.00150
Cl14 -0.00001 -0.00025 -0.00108
Np1 0.00160 -0.01370 -0.00482
Np2 0.00511 -0.02355 0.01222
Np3 0.00357 -0.01790 -0.00949
Np4 0.00304 0.00869 0.00374
Np5 0.00012 0.00139 0.00046
Np6 0.00066 0.00118 -0.00122
Np7 0.00001 0.00148 -0.00008
Np8 0.00018 -0.00040 0.00171

P1 moved by 0.00000 0.00261 0.01477; energy -136311.163277
P1 -0.00012 -0.08454 -0.10789
P2 0.01363 0.07856 0.02357
P3 -0.00123 -0.00891 -0.01494
P4 -0.00076 -0.00105 0.00036
P5 0.00114 0.00050 0.00080
P6 -0.00063 -0.00108 0.00029
Cl1 -0.00174 -0.00502 0.00912
Cl2 -0.00023 0.00742 0.00630
Cl3 -0.00020 -0.00181 0.00108
Cl4 0.00110 -0.00179 -0.00526
Cl5 0.00031 0.00235 -0.00146
Cl6 0.00060 0.00408 0.00190
Cl7 0.00016 0.00221 -0.00177
Cl8 0.00011 -0.00132 0.00098
Cl9 0.00003 -0.00005 0.00139
Cl10 0.00062 -0.00279 0.01136
Cl11 -0.00018 0.00105 0.00063
Cl12 -0.00024 0.00090 0.00081
Cl13 -0.00018 0.00086 0.00201
Cl14 -0.00001 -0.00048 -0.00006
Np1 -0.00039 0.00575 0.00064
Np2 0.00373 -0.00474 0.02202
Np3 -0.01521 0.01419 0.05099
Np4 -0.00139 -0.00702 0.00652
Np5 0.00014 0.00063 -0.00329
Np6 0.00066 0.00268 -0.00294
Np7 0.00012 -0.00004 -0.00128
Np8 0.00017 -0.00054 -0.00187

P1 moved by 0.00000 -0.00261 -0.01477; energy -136311.163287
P1 0.00056 0.08545 0.10835
P2 -0.01625 -0.07957 -0.02351
P3 0.00265 0.00687 0.01349
P4 -0.00061 -0.00063 -0.00130
P5 0.00119 0.00026 -0.00071
P6 -0.00077 -0.00126 -0.00186
Cl1 0.00143 0.00617 -0.00983
Cl2 0.00009 -0.00763 -0.00482
Cl3 -0.00007 -0.00087 0.00080
Cl4 -0.00077 0.00343 0.00396
Cl5 0.00015 -0.00149 0.00124
Cl6 -0.00029 -0.00375 -0.00145
Cl7 -0.00015 -0.00319 0.00016
Cl8 0.00022 0.00236 -0.00152
Cl9 0.00005 -0.00020 -0.00003
Cl10 -0.00038 0.00011 -0.00924
Cl11 -0.00018 0.00080 -0.00188
Cl12 -0.00023 -0.00003 -0.00103
Cl13 -0.00012 -0.00057 -0.00157
Cl14 -0.00001 -0.00054 -0.00155
Np1 0.00020 -0.00350 -0.00139
Np2 -0.00459 0.00546 -0.02167
Np3 0.01613 -0.01584 -0.05102
Np4 0.00097 0.00777 -0.00537
Np5 0.00011 0.00140 0.00263
Np6 0.00052 -0.00134 0.00274
Np7 -0.00011 -0.00095 0.00330
Np8 0.00030 0.00127 0.00309

P2 moved by 0.01500 0.00000 0.00000; energy -136311.163484
P1 0.00506 0.03075 0.00885
P2 -0.09277 -0.01617 -0.04111
P3 0.01397 -0.01945 0.02188
P4 -0.00061 -0.00089 -0.00046
P5 0.00121 0.00037 -0.00007
P6 -0.00070 -0.00122 -0.00090
Cl1 0.00144 -0.00031 0.00037
Cl2 0.00252 0.00106 0.00263
Cl3 -0.00009 -0.00139 0.00068
Cl4 0.00195 0.00182 -0.00049
Cl5 0.00176 0.00027 -0.00091
Cl6 0.00654 -0.00021 -0.00171
Cl7 0.00054 -0.00089 -0.00030
Cl8 0.00170 0.00074 0.00053
Cl9 0.00016 -0.00026 0.00040
Cl10 0.00166 -0.00250 -0.00191
Cl11 -0.00020 0.00086 -0.00093
Cl12 -0.00021 0.00022 -0.00035
Cl13 -0.00009 0.00009 0.00025
Cl14 0.00002 -0.00056 -0.00098
Np1 0.00190 0.00148 -0.00095
Np2 0.00195 -0.00064 -0.00686
Np3 0.02467 -0.01278 0.01446
Np4 0.02691 0.01726 0.00516
Np5 0.00015 0.00125 0.00068
Np6 0.00043 0.00092 0.00017
Np7 -0.00006 -0.00069 0.00102
Np8 0.00025 0.00088 0.00086

P2 moved by -0.01500 0.00000 0.00000; energy -136311.163512
P1 -0.00469 -0.03292 -0.01019
P2 0.09214 0.01735 0.04256
P3 -0.01340 0.01744 -0.02406
P4 -0.00072 -0.00083 -0.00051
P5 0.00121 0.00036 0.00006
P6 -0.00070 -0.00106 -0.00065
Cl1 -0.00169 0.00132 -0.00093
Cl2 -0.00263 -0.00142 -0.00134
Cl3 -0.00012 -0.00124 0.00115
Cl4 -0.00162 -0.00009 -0.00079
Cl5 -0.00124 0.00059 0.00071
Cl6 -0.00645 0.00048 0.00201
Cl7 -0.00057 -0.00022 -0.00125
Cl8 -0.00138 0.00025 -0.00105
Cl9 -0.00003 -0.00008 0.00089
Cl10 -0.00146 -0.00011 0.00371
Cl11 -0.00021 0.00090 -0.00036
Cl12 -0.00024 0.00065 0.00016
Cl13 -0.00018 0.00019 0.00015
Cl14 -0.00004 -0.00054 -0.00057
Np1 -0.00214 0.00074 0.00035
Np2 -0.00304 0.00207 0.00735
Np3 -0.02447 0.01280 -0.01312
Np4 -0.02717 -0.01770 -0.00412
Np5 0.00009 0.00097 -0.00127
Np6 0.00055 0.00041 -0.00026
Np7 0.00004 -0.00027 0.00107
Np8 0.00020 -0.00007 0.00028

P2 moved by 0.00000 0.01500 -0.00007; energy -136311.162209
P1 0.03285 0.15221 0.05547
P2 -0.01836 -0.26594 0.02196
P3 -0.01364 0.06328 -0.07919
P4 -0.00066 -0.00080 -0.00036
P5 0.00117 0.00035 -0.00003
P6 -0.00070 -0.00112 -0.00080
Cl1 -0.00227 0.00052 -0.00122
Cl2 -0.00035 0.00070 0.00083
Cl3 -0.00014 -0.00110 0.00115
Cl4 0.00033 0.00168 -0.00019
Cl5 0.00192 0.00085 0.00065
Cl6 0.00057 -0.00253 0.00536
Cl7 -0.00028 0.00080 -0.00113
Cl8 0.00051 0.00024 0.00023
Cl9 0.00004 -0.00007 0.00081
Cl10 -0.00040 -0.00146 0.00098
Cl11 -0.00019 0.00099 -0.00056
Cl12 -0.00024 0.00041 -0.00010
Cl13 -0.00015 0.00010 -0.00014
Cl14 0.00001 -0.00057 -0.00072
Np1 -0.00031 -0.00074 0.00092
Np2 -0.00237 0.00024 0.00479
Np3 -0.01339 0.01554 -0.01879
Np4 0.01517 0.03517 0.00920
Np5 0.00013 0.00094 -0.00083
Np6 0.00058 0.00012 0.00008
Np7 -0.00004 -0.00019 0.00084
Np8 0.00024 0.00038 0.00076

P2 moved by 0.00000 -0.01500 0.00007; energy -136311.162236
P1 -0.02940 -0.14337 -0.05278
P2 0.01417 0.25887 -0.02835
P3 0.01564 -0.06744 0.08138
P4 -0.00073 -0.00087 -0.00058
P5 0.00116 0.00039 0.00013
P6 -0.00070 -0.00121 -0.00077
Cl1 0.00186 0.00050 0.00070
Cl2 0.00030 -0.00101 0.00058
Cl3 -0.00014 -0.00158 0.00073
Cl4 0.00011 0.00016 -0.00111
Cl5 -0.00146 -0.00006 -0.00090
Cl6 -0.00022 0.00295 -0.00468
Cl7 0.00027 -0.00176 -0.00048
Cl8 -0.00016 0.00080 -0.00073
Cl9 0.00004 -0.00017 0.00058
Cl10 0.00067 -0.00125 0.00087
Cl11 -0.00017 0.00086 -0.00068
Cl12 -0.00023 0.00042 -0.00012
Cl13 -0.00015 0.00019 0.00059
Cl14 0.00000 -0.00043 -0.00088
Np1 0.00012 0.00269 -0.00164
Np2 0.00117 0.00101 -0.00523
Np3 0.01305 -0.01569 0.02018
Np4 -0.01620 -0.03590 -0.00821
Np5 0.00012 0.00107 0.00015
Np6 0.00065 0.00122 -0.00030
Np7 0.00004 -0.00078 0.00110
Np8 0.00022 0.00039 0.00043

P2 moved by 0.00000 0.00261 0.01477; energy -136311.162899
P1 0.01641 0.07678 0.02346
P2 -0.04514 -0.02064 -0.17211
P3 0.01919 -0.06109 0.09911
P4 -0.00063 -0.00085 0.00031
P5 0.00123 0.00030 0.00026
P6 -0.00077 -0.00119 -0.00044
Cl1 0.00073 0.00008 0.00138
Cl2 0.00118 0.00254 0.00207
Cl3 -0.00015 -0.00124 0.00150
Cl4 -0.00095 -0.00186 -0.00157
Cl5 0.00052 0.00136 0.00076
Cl6 0.00088 0.00404 0.01157
Cl7 -0.00043 0.00197 -0.00143
Cl8 0.00051 -0.00011 0.00311
Cl9 0.00003 0.00007 0.00110
Cl10 -0.00132 -0.00129 0.00002
Cl11 -0.00018 0.00122 -0.00021
Cl12 -0.00023 0.00036 0.00004
Cl13 -0.00014 0.00008 0.00046
Cl14 -0.00001 -0.00060 -0.00044
Np1 0.00032 -0.00221 0.00638
Np2 -0.00673 0.00264 0.01280
Np3 0.00962 -0.02398 0.01912
Np4 0.00511 0.02135 -0.00264
Np5 0.00015 0.00048 -0.00198
Np6 0.00065 0.00059 -0.00136
Np7 -0.00005 0.00052 -0.00143
Np8 0.00022 0.00065 0.00011

P2 moved by 0.00000 -0.00261 -0.01477; energy -136311.162919
P1 -0.01474 -0.07679 -0.02441
P2 0.04235 0.02241 0.16751
P3 -0.01698 0.05541 -0.09739
P4 -0.00075 -0.00083 -0.00125
P5 0.00111 0.00046 -0.00018
P6 -0.00063 -0.00115 -0.00114
Cl1 -0.00106 0.00098 -0.00195
Cl2 -0.00126 -0.00277 -0.00071
Cl3 -0.00012 -0.00144 0.00038
Cl4 0.00131 0.00367 0.00032
Cl5 -0.00006 -0.00044 -0.00099
Cl6 -0.00056 -0.00389 -0.01144
Cl7 0.00044 -0.00293 -0.00016
Cl8 -0.00017 0.00114 -0.00363
Cl9 0.00005 -0.00033 0.00027
Cl10 0.00154 -0.00138 0.00183
Cl11 -0.00018 0.00062 -0.00105
Cl12 -0.00023 0.00050 -0.00026
Cl13 -0.00016 0.00022 -0.00002
Cl14 -0.00001 -0.00042 -0.00116
Np1 -0.00055 0.00418 -0.00696
Np2 0.00533 -0.00095 -0.01190
Np3 -0.00990 0.02331 -0.01695
Np4 -0.00568 -0.02047 0.00423
Np5 0.00010 0.00155 0.00133
Np6 0.00054 0.00076 0.00115
Np7 0.00006 -0.00151 0.00343
Np8 0.00024 0.00007 0.00109

P3 moved by 0.01500 0.00000 0.00000; energy -136311.163606
P1 -0.00087 -0.00182 -0.00230
P2 0.01297 -0.01436 0.02117
P3 -0.07880 0.01868 -0.00648
P4 -0.00070 -0.00084 -0.00054
P5 0.00117 0.00038 0.00013
P6 -0.00069 -0.00116 -0.00072
Cl1 0.00088 0.00037 0.00011
Cl2 -0.00052 0.00018 0.00043
Cl3 -0.00014 -0.00146 0.00087
Cl4 0.00064 0.00077 -0.00095
Cl5 0.00428 -0.00089 -0.00031
Cl6 -0.00012 0.00128 0.00074
Cl7 0.00314 -0.00003 -0.00074
Cl8 0.00169 0.00054 -0.00068
Cl9 0.00005 -0.00010 0.00071
Cl10 0.00354 -0.00012 0.00200
Cl11 -0.00023 0.00090 -0.00055
Cl12 -0.00023 0.00053 0.00003
Cl13 -0.00015 0.00021 0.00031
Cl14 0.00001 -0.00048 -0.00072
Np1 -0.00014 0.00113 -0.00033
Np2 0.02350 0.00359 0.00152
Np3 -0.00260 0.00060 0.00152
Np4 0.03229 -0.00948 -0.01558
Np5 0.00014 0.00100 -0.00061
Np6 0.00064 0.00095 -0.00021
Np7 0.00005 -0.00047 0.00081
Np8 0.00022 0.00012 0.00035

P3 moved by -0.01500 0.00000 0.00000; energy -136311.163589
P1 0.00223 0.00009 0.00132
P2 -0.01452 0.01470 -0.02071
P3 0.07939 -0.02140 0.00578
P4 -0.00069 -0.00083 -0.00040
P5 0.00116 0.00038 -0.00002
P6 -0.00071 -0.00117 -0.00085
Cl1 -0.00122 0.00066 -0.00063
Cl2 0.00043 -0.00034 0.00094
Cl3 -0.00015 -0.00123 0.00102
Cl4 -0.00029 0.00106 -0.00029
Cl5 -0.00385 0.00176 0.00016
Cl6 0.00044 -0.00090 -0.00032
Cl7 -0.00310 -0.00101 -0.00086
Cl8 -0.00130 0.00049 0.00018
Cl9 0.00002 -0.00016 0.00066
Cl10 -0.00331 -0.00262 -0.00016
Cl11 -0.00013 0.00095 -0.00070
Cl12 -0.00024 0.00032 -0.00025
Cl13 -0.00015 0.00009 0.00014
Cl14 -0.00001 -0.00051 -0.00089
Np1 -0.00012 0.00091 -0.00029
Np2 -0.02470 -0.00081 -0.00124
Np3 0.00250 -0.00152 0.00041
Np4 -0.03258 0.00952 0.01503
Np5 0.00011 0.00104 -0.00004
Np6 0.00059 0.00041 -0.00002
Np7 -0.00004 -0.00051 0.00117
Np8 0.00024 0.00061 0.00085

P3 moved by 0.00000 0.01500 -0.00007; energy -136311.163047
P1 -0.00060 0.01339 -0.01098
P2 -0.02005 0.06663 -0.07289
P3 0.02099 -0.15180 0.05403
P4 -0.00074 -0.00076 -0.00040
P5 0.00125 0.00042 0.00001
P6 -0.00070 -0.00086 -0.00062
Cl1 -0.00012 0.00087 -0.00148
Cl2 -0.00016 0.00254 -0.00069
Cl3 -0.00014 -0.00085 0.00158
Cl4 0.00076 0.00334 -0.00058
Cl5 -0.00004 0.00892 0.00325
Cl6 0.00013 -0.00396 0.00172
Cl7 -0.00065 0.01104 -0.00199
Cl8 0.00010 -0.00013 -0.00292
Cl9 0.00003 -0.00025 0.00111
Cl10 0.00119 0.00227 0.00694
Cl11 -0.00018 0.00086 -0.00023
Cl12 -0.00025 0.00076 0.00036
Cl13 -0.00013 0.00033 0.00036
Cl14 -0.00001 -0.00060 -0.00052
Np1 0.00007 -0.00555 -0.00049
Np2 0.00140 0.03608 0.00810
Np3 0.00197 0.00423 0.00396
Np4 -0.00508 0.01305 0.01335
Np5 0.00011 0.00124 -0.00167
Np6 0.00060 -0.00019 -0.00075
Np7 0.00003 -0.00065 0.00146
Np8 0.00022 -0.00039 -0.00007

P3 moved by 0.00000 -0.01500 0.00007; energy -136311.163098
P1 0.00183 -0.01470 0.00986
P2 0.01697 -0.06413 0.06941
P3 -0.01912 0.14615 -0.05227
P4 -0.00064 -0.00092 -0.00055
P5 0.00109 0.00033 0.00008
P6 -0.00070 -0.00148 -0.00096
Cl1 -0.00023 0.00016 0.00095
Cl2 0.00006 -0.00282 0.00204
Cl3 -0.00014 -0.00183 0.00029
Cl4 -0.00038 -0.00146 -0.00067
Cl5 0.00048 -0.00819 -0.00356
Cl6 0.00018 0.00431 -0.00129
Cl7 0.00064 -0.01222 0.00044
Cl8 0.00023 0.00118 0.00239
Cl9 0.00005 0.00000 0.00025
Cl10 -0.00094 -0.00491 -0.00503
Cl11 -0.00018 0.00099 -0.00103
Cl12 -0.00022 0.00010 -0.00059
Cl13 -0.00016 -0.00004 0.00007
Cl14 0.00000 -0.00040 -0.00109
Np1 -0.00031 0.00749 -0.00027
Np2 -0.00230 -0.03352 -0.00775
Np3 -0.00193 -0.00511 -0.00198
Np4 0.00477 -0.01214 -0.01215
Np5 0.00013 0.00079 0.00103
Np6 0.00061 0.00155 0.00055
Np7 -0.00002 -0.00032 0.00052
Np8 0.00025 0.00113 0.00129

P3 moved by 0.00000 0.00261 0.01477; energy -136311.162990
P1 -0.00019 -0.00384 -0.01545
P2 0.01780 -0.06514 0.09837
P3 -0.00188 0.02300 -0.16509
P4 -0.00070 -0.00098 0.00064
P5 0.00130 0.00037 0.00040
P6 -0.00077 -0.00094 -0.00020
Cl1 -0.00016 -0.00020 0.00043
Cl2 -0.00049 0.00191 -0.00123
Cl3 -0.00015 -0.00099 0.00200
Cl4 0.00062 0.00123 -0.00164
Cl5 -0.00075 0.00862 0.00185
Cl6 0.00029 -0.00078 0.00334
Cl7 0.00014 -0.00252 -0.00331
Cl8 -0.00012 -0.00248 0.00833
Cl9 0.00001 -0.00008 0.00151
Cl10 0.00017 0.00452 0.00631
Cl11 -0.00018 0.00120 0.00022
Cl12 -0.00024 0.00078 0.00056
Cl13 -0.00015 0.00020 0.00038
Cl14 0.00000 -0.00061 -0.00017
Np1 -0.00042 0.00053 0.00348
Np2 -0.00080 0.01253 0.01065
Np3 -0.00177 0.00708 0.00232
Np4 -0.01251 0.01498 0.05343
Np5 0.00013 0.00067 -0.00325
Np6 0.00067 0.00040 -0.00233
Np7 -0.00002 0.00076 -0.00099
Np8 0.00019 -0.00023 -0.00059

P3 moved by 0.00000 -0.00261 -0.01477; energy -136311.163000
P1 0.00157 0.00208 0.01466
P2 -0.02080 0.06937 -0.10137
P3 0.00322 -0.02835 0.16795
P4 -0.00069 -0.00070 -0.00159
P5 0.00103 0.00038 -0.00029
P6 -0.00064 -0.00139 -0.00138
Cl1 -0.00019 0.00125 -0.00098
Cl2 0.00042 -0.00216 0.00261
Cl3 -0.00013 -0.00169 -0.00012
Cl4 -0.00026 0.00060 0.00041
Cl5 0.00125 -0.00791 -0.00210
Cl6 0.00004 0.00104 -0.00287
Cl7 -0.00016 0.00160 0.00166
Cl8 0.00045 0.00350 -0.00872
Cl9 0.00006 -0.00017 -0.00013
Cl10 0.00010 -0.00707 -0.00431
Cl11 -0.00018 0.00064 -0.00147
Cl12 -0.00023 0.00006 -0.00078
Cl13 -0.00015 0.00011 0.00007
Cl14 0.00000 -0.00039 -0.00144
Np1 0.00017 0.00150 -0.00411
Np2 -0.00035 -0.01080 -0.01095
Np3 0.00174 -0.00809 -0.00032
Np4 0.01278 -0.01491 -0.05398
Np5 0.00011 0.00136 0.00259
Np6 0.00056 0.00094 0.00212
Np7 0.00003 -0.00177 0.00303
Np8 0.00027 0.00096 0.00179

Cl1 moved by 0.01500 0.00000 0.00000; energy -136311.163766
P1 0.00491 -0.00126 -0.00201
P2 0.00026 -0.00171 0.00134
P3 0.00178 -0.00111 -0.00077
P4 -0.00077 -0.00088 -0.00038
P5 0.00265 0.00004 -0.00024
P6 0.00080 -0.00109 -0.00053
Cl1 -0.05654 0.00034 -0.00170
Cl2 0.00023 -0.00017 0.00068
Cl3 0.00378 -0.00070 0.00071
Cl4 0.00202 0.00060 -0.00093
Cl5 0.00022 0.00028 -0.00015
Cl6 0.00129 -0.00015 0.00023
Cl7 0.00007 -0.00067 -0.00081
Cl8 0.00029 0.00047 -0.00016
Cl9 0.00019 -0.00019 0.00065
Cl10 0.00028 -0.00131 0.00093
Cl11 -0.00022 0.00092 -0.00060
Cl12 -0.00019 0.00046 -0.00010
Cl13 -0.00003 0.00013 0.00020
Cl14 -0.00005 -0.00050 -0.00079
Np1 -0.00025 0.00144 -0.00028
Np2 -0.00065 -0.00007 -0.00032
Np3 0.03810 0.00213 0.00301
Np4 0.00008 0.00071 0.00106
Np5 0.00010 0.00101 -0.00027
Np6 0.00150 0.00116 -0.00018
Np7 -0.00023 -0.00041 0.00087
Np8 0.00041 0.00054 0.00051

Cl1 moved by -0.01500 0.00000 0.00000; energy -136311.163771
P1 -0.00356 -0.00036 0.00102
P2 -0.00253 0.00240 -0.00125
P3 -0.00033 -0.00122 -0.00078
P4 -0.00062 -0.00082 -0.00054
P5 -0.00032 0.00071 0.00031
P6 -0.00218 -0.00119 -0.00108
Cl1 0.05624 0.00181 -0.00103
Cl2 -0.00030 -0.00007 0.00072
Cl3 -0.00407 -0.00190 0.00115
Cl4 -0.00166 0.00128 -0.00027
Cl5 0.00025 0.00053 -0.00009
Cl6 -0.00095 0.00040 0.00018
Cl7 -0.00009 -0.00033 -0.00079
Cl8 0.00006 0.00054 -0.00033
Cl9 -0.00012 -0.00008 0.00072
Cl10 0.00000 -0.00137 0.00097
Cl11 -0.00015 0.00093 -0.00063
Cl12 -0.00028 0.00039 -0.00012
Cl13 -0.00027 0.00017 0.00027
Cl14 0.00007 -0.00047 -0.00081
Np1 0.00001 0.00057 -0.00038
Np2 -0.00059 0.00140 0.00005
Np3 -0.03817 -0.00438 0.00130
Np4 -0.00054 0.00009 0.00020
Np5 0.00015 0.00102 -0.00037
Np6 -0.00028 0.00029 -0.00016
Np7 0.00024 -0.00054 0.00106
Np8 0.00004 0.00019 0.00066

Cl1 moved by 0.00000 0.01500 -0.00007; energy -136311.163971
P1 0.00180 -0.00119 -0.00617
P2 -0.00194 0.00036 -0.00044
P3 0.00058 -0.00079 -0.00159
P4 -0.00048 0.00062 -0.00264
P5 0.00099 0.00008 -0.00055
P6 -0.00073 -0.00182 -0.00374
Cl1 -0.00091 -0.02980 0.02722
Cl2 -0.00003 -0.00111 0.00038
Cl3 0.00009 0.00622 -0.00126
Cl4 -0.00020 0.00107 0.00276
Cl5 0.00026 0.00175 0.00031
Cl6 0.00021 0.00414 -0.00006
Cl7 -0.00004 0.00021 -0.00100
Cl8 0.00021 0.00201 -0.00267
Cl9 0.00000 0.00125 0.00062
Cl10 0.00011 -0.00167 -0.00083
Cl11 -0.00019 0.00143 -0.00086
Cl12 -0.00024 -0.00038 -0.00046
Cl13 -0.00015 -0.00024 -0.00140
Cl14 -0.00002 0.00029 0.00061
Np1 -0.00010 0.00315 -0.00100
Np2 -0.00063 0.00019 0.00356
Np3 0.00017 0.01796 -0.02032
Np4 -0.00003 -0.00372 0.00070
Np5 0.00015 -0.00139 -0.00139
Np6 0.00076 0.00063 0.00355
Np7 0.00001 -0.00163 0.00470
Np8 0.00037 0.00236 0.00195

Cl1 moved by 0.00000 -0.01500 0.00007; energy -136311.163959
P1 -0.00041 -0.00046 0.00515
P2 -0.00037 0.00035 0.00051
P3 0.00085 -0.00150 0.00002
P4 -0.00091 -0.00228 0.00165
P5 0.00134 0.00065 0.00066
P6 -0.00068 -0.00053 0.00219
Cl1 0.00058 0.03021 -0.02774
Cl2 -0.00003 0.00085 0.00100
Cl3 -0.00037 -0.00869 0.00309
Cl4 0.00057 0.00079 -0.00395
Cl5 0.00021 -0.00092 -0.00053
Cl6 0.00012 -0.00390 0.00054
Cl7 0.00001 -0.00118 -0.00061
Cl8 0.00014 -0.00096 0.00212
Cl9 0.00007 -0.00149 0.00076
Cl10 0.00017 -0.00102 0.00270
Cl11 -0.00018 0.00042 -0.00038
Cl12 -0.00023 0.00120 0.00023
Cl13 -0.00016 0.00054 0.00182
Cl14 0.00005 -0.00130 -0.00224
Np1 -0.00014 -0.00109 0.00036
Np2 -0.00061 0.00115 -0.00374
Np3 -0.00022 -0.01869 0.02257
Np4 -0.00043 0.00445 0.00047
Np5 0.00010 0.00339 0.00075
Np6 0.00048 0.00095 -0.00396
Np7 -0.00001 0.00067 -0.00269
Np8 0.00009 -0.00160 -0.00073

Cl1 moved by 0.00000 0.00261 0.01477; energy -136311.163761
P1 0.00049 -0.00296 0.00845
P2 -0.00086 -0.00057 0.00181
P3 0.00106 -0.00228 -0.00002
P4 -0.00082 -0.00246 0.00074
P5 0.00035 0.00081 0.00321
P6 -0.00030 -0.00382 0.00758
Cl1 -0.00065 0.02246 -0.06202
Cl2 0.00004 0.00034 0.00170
Cl3 0.00004 -0.00294 -0.00103
Cl4 0.00013 0.00328 0.00233
Cl5 0.00017 -0.00023 -0.00098
Cl6 -0.00005 -0.00045 -0.00379
Cl7 0.00002 -0.00044 -0.00037
Cl8 0.00010 -0.00156 0.00324
Cl9 0.00009 -0.00075 0.00015
Cl10 0.00022 -0.00102 0.00367
Cl11 -0.00017 0.00071 0.00007
Cl12 -0.00023 0.00124 0.00059
Cl13 -0.00024 0.00077 0.00309
Cl14 0.00008 0.00086 0.00022
Np1 -0.00020 -0.00162 -0.00312
Np2 -0.00088 0.00134 -0.00554
Np3 0.00056 -0.02042 0.04239
Np4 -0.00022 0.00300 0.00370
Np5 0.00013 0.00164 0.00053
Np6 0.00074 0.00545 -0.00023
Np7 0.00037 0.00132 -0.00459
Np8 0.00009 -0.00170 -0.00183

Cl1 moved by 0.00000 -0.00261 -0.01477; energy -136311.163768
P1 0.00092 0.00127 -0.00928
P2 -0.00147 0.00129 -0.00172
P3 0.00038 -0.00004 -0.00156
P4 -0.00057 0.00080 -0.00169
P5 0.00202 -0.00007 -0.00317
P6 -0.00113 0.00157 -0.00935
Cl1 0.00027 -0.02068 0.06096
Cl2 -0.00011 -0.00060 -0.00032
Cl3 -0.00034 0.00021 0.00298
Cl4 0.00024 -0.00140 -0.00350
Cl5 0.00030 0.00105 0.00075
Cl6 0.00039 0.00079 0.00421
Cl7 -0.00005 -0.00054 -0.00125
Cl8 0.00026 0.00261 -0.00379
Cl9 -0.00002 0.00049 0.00125
Cl10 0.00007 -0.00167 -0.00179
Cl11 -0.00020 0.00114 -0.00130
Cl12 -0.00024 -0.00043 -0.00082
Cl13 -0.00007 -0.00048 -0.00268
Cl14 -0.00005 -0.00189 -0.00188
Np1 -0.00004 0.00366 0.00252
Np2 -0.00036 0.00001 0.00536
Np3 -0.00053 0.01864 -0.03968
Np4 -0.00024 -0.00225 -0.00249
Np5 0.00012 0.00039 -0.00121
Np6 0.00050 -0.00405 -0.00016
Np7 -0.00038 -0.00229 0.00660
Np8 0.00037 0.00247 0.00303

Cl2 moved by 0.01500 0.00000 0.00000; energy -136311.163778
P1 0.00487 0.00002 -0.00083
P2 0.00132 0.00004 0.00132
P3 0.00023 -0.00125 -0.00121
P4 -0.00069 -0.00084 -0.00046
P5 0.00125 0.00038 0.00006
P6 -0.00069 -0.00116 -0.00077
Cl1 0.00009 0.00052 -0.00019
Cl2 -0.05507 -0.00233 0.00352
Cl3 -0.00015 -0.00134 0.00097
Cl4 0.00440 0.00090 -0.00050
Cl5 -0.00012 0.00051 -0.00022
Cl6 0.00039 0.00017 0.00039
Cl7 0.00097 -0.00080 -0.00062
Cl8 0.00033 0.00056 -0.00033
Cl9 0.00004 -0.00012 0.00070
Cl10 0.00774 -0.00103 0.00064
Cl11 -0.00021 0.00093 -0.00062
Cl12 -0.00023 0.00042 -0.00009
Cl13 0.00214 0.00014 0.00026
Cl14 -0.00001 -0.00051 -0.00079
Np1 0.03087 0.00194 -0.00294
Np2 0.00179 0.00138 -0.00042
Np3 0.00025 -0.00041 0.00045
Np4 -0.00068 0.00032 0.00072
Np5 0.00013 0.00101 -0.00038
Np6 0.00059 0.00068 -0.00015
Np7 0.00021 -0.00053 0.00096
Np8 0.00024 0.00037 0.00053

Cl2 moved by -0.01500 0.00000 0.00000; energy -136311.163780
P1 -0.00352 -0.00184 -0.00016
P2 -0.00366 0.00073 -0.00127
P3 0.00120 -0.00104 -0.00031
P4 -0.00069 -0.00083 -0.00049
P5 0.00108 0.00040 0.00004
P6 -0.00071 -0.00120 -0.00081
Cl1 -0.00043 0.00052 -0.00036
Cl2 0.05487 0.00111 -0.00023
Cl3 -0.00013 -0.00134 0.00089
Cl4 -0.00403 0.00088 -0.00074
Cl5 0.00060 0.00047 -0.00003
Cl6 -0.00008 0.00013 0.00004
Cl7 -0.00093 -0.00023 -0.00096
Cl8 -0.00001 0.00048 -0.00021
Cl9 0.00003 -0.00013 0.00067
Cl10 -0.00750 -0.00183 0.00135
Cl11 -0.00014 0.00091 -0.00064
Cl12 -0.00024 0.00045 -0.00015
Cl13 -0.00244 0.00024 0.00028
Cl14 -0.00002 -0.00050 -0.00083
Np1 -0.03107 0.00149 0.00029
Np2 -0.00286 -0.00026 0.00014
Np3 -0.00027 -0.00055 0.00156
Np4 0.00021 0.00033 0.00044
Np5 0.00012 0.00101 -0.00026
Np6 0.00060 0.00069 -0.00004
Np7 -0.00019 -0.00047 0.00106
Np8 0.00023 0.00037 0.00070

Cl2 moved by 0.00000 0.01500 -0.00007; energy -136311.163735
P1 -0.00094 0.00326 0.00644
P2 0.00032 0.00111 0.00252
P3 0.00096 0.00158 0.00073
P4 -0.00061 -0.00048 -0.00047
P5 0.00127 0.00039 0.00015
P6 -0.00072 -0.00123 -0.00068
Cl1 -0.00023 -0.00051 0.00047
Cl2 -0.00176 -0.06065 0.02260
Cl3 -0.00008 -0.00141 0.00030
Cl4 0.00020 -0.00197 -0.00661
Cl5 0.00066 0.00352 -0.00106
Cl6 0.00023 0.00078 0.00041
Cl7 0.00001 0.02114 -0.01039
Cl8 0.00027 0.00194 -0.00116
Cl9 0.00007 0.00013 0.00052
Cl10 0.00057 0.00749 -0.00298
Cl11 -0.00023 0.00112 -0.00089
Cl12 -0.00023 0.00011 -0.00059
Cl13 -0.00023 0.00374 0.00598
Cl14 -0.00003 -0.00069 -0.00074
Np1 0.00057 0.02153 -0.01781
Np2 -0.00054 0.00217 -0.00100
Np3 0.00040 0.00348 -0.00016
Np4 -0.00064 -0.00732 0.00321
Np5 0.00011 0.00054 0.00012
Np6 0.00038 0.00100 0.00019
Np7 -0.00002 -0.00289 0.00098
Np8 0.00027 0.00216 -0.00010

Cl2 moved by 0.00000 -0.01500 0.00007; energy -136311.163736
P1 0.00218 -0.00498 -0.00750
P2 -0.00275 -0.00043 -0.00260
P3 0.00045 -0.00384 -0.00235
P4 -0.00061 -0.00128 -0.00051
P5 0.00116 0.00030 -0.00024
P6 -0.00067 -0.00100 -0.00087
Cl1 -0.00009 0.00151 -0.00100
Cl2 0.00158 0.06104 -0.02064
Cl3 -0.00009 -0.00120 0.00150
Cl4 0.00023 0.00378 0.00537
Cl5 -0.00019 -0.00265 0.00090
Cl6 0.00004 -0.00050 -0.00007
Cl7 0.00000 -0.02173 0.00863
Cl8 0.00005 -0.00098 0.00067
Cl9 0.00008 -0.00040 0.00072
Cl10 -0.00041 -0.01031 0.00491
Cl11 -0.00020 0.00072 -0.00043
Cl12 -0.00024 0.00082 0.00042
Cl13 -0.00002 -0.00344 -0.00558
Cl14 0.00000 -0.00037 -0.00074
Np1 -0.00076 -0.01937 0.01671
Np2 -0.00028 -0.00181 0.00088
Np3 -0.00032 -0.00447 0.00229
Np4 0.00018 0.00816 -0.00203
Np5 0.00012 0.00150 -0.00070
Np6 0.00046 0.00034 -0.00020
Np7 -0.00005 0.00197 0.00114
Np8 0.00019 -0.00141 0.00130

Cl2 moved by 0.00000 0.00261 0.01477; energy -136311.163726
P1 -0.00073 0.00863 0.00469
P2 0.00094 0.00064 0.00183
P3 0.00051 -0.00202 -0.00220
P4 -0.00079 -0.00063 0.00021
P5 0.00141 0.00050 0.00046
P6 -0.00073 -0.00075 -0.00003
Cl1 -0.00020 0.00004 0.00093
Cl2 0.00151 0.00979 -0.06532
Cl3 -0.00012 -0.00122 0.00242
Cl4 0.00013 0.00190 0.00702
Cl5 0.00034 -0.00046 0.00024
Cl6 0.00032 0.00052 0.00136
Cl7 -0.00004 -0.00371 -0.00375
Cl8 0.00023 0.00070 -0.00097
Cl9 0.00003 -0.00019 0.00127
Cl10 -0.00013 -0.00903 -0.00041
Cl11 -0.00019 0.00115 -0.00030
Cl12 -0.00028 0.00012 0.00136
Cl13 -0.00029 0.00615 0.00534
Cl14 -0.00001 -0.00071 -0.00027
Np1 -0.00131 -0.02103 0.04190
Np2 -0.00053 0.01052 0.01109
Np3 -0.00009 -0.00057 -0.00054
Np4 -0.00086 0.00019 0.00025
Np5 0.00011 0.00130 -0.00213
Np6 0.00064 0.00050 -0.00260
Np7 -0.00005 -0.00229 0.00035
Np8 0.00020 -0.00002 -0.00225

Cl2 moved by 0.00000 -0.00261 -0.01477; energy -136311.163706
P1 0.00209 -0.01047 -0.00574
P2 -0.00342 0.00011 -0.00183
P3 0.00092 -0.00026 0.00065
P4 -0.00053 -0.00106 -0.00117
P5 0.00096 0.00024 -0.00042
P6 -0.00067 -0.00155 -0.00153
Cl1 -0.00013 0.00098 -0.00145
Cl2 -0.00166 -0.01069 0.06708
Cl3 -0.00012 -0.00143 -0.00056
Cl4 0.00027 -0.00009 -0.00860
Cl5 0.00010 0.00136 -0.00041
Cl6 -0.00002 -0.00024 -0.00093
Cl7 0.00006 0.00248 0.00229
Cl8 0.00009 0.00032 0.00043
Cl9 0.00007 -0.00007 0.00007
Cl10 0.00033 0.00635 0.00219
Cl11 -0.00019 0.00069 -0.00099
Cl12 -0.00018 0.00075 -0.00150
Cl13 0.00000 -0.00571 -0.00482
Cl14 -0.00002 -0.00032 -0.00129
Np1 0.00111 0.02403 -0.04284
Np2 -0.00045 -0.00925 -0.01110
Np3 0.00013 -0.00043 0.00254
Np4 0.00044 0.00062 0.00088
Np5 0.00013 0.00074 0.00147
Np6 0.00042 0.00085 0.00243
Np7 0.00003 0.00127 0.00170
Np8 0.00027 0.00075 0.00341

Cl3 moved by 0.01500 0.00000 0.00000; energy -136311.163692
P1 0.00073 -0.00085 -0.00056
P2 -0.00119 0.00036 -0.00003
P3 0.00072 -0.00114 -0.00080
P4 0.00150 0.00007 -0.00122
P5 0.00275 0.00093 0.00126
P6 0.00275 -0.00213 -0.00055
Cl1 0.00385 0.00060 -0.00004
Cl2 -0.00006 -0.00012 0.00065
Cl3 -0.06655 0.00015 0.00252
Cl4 -0.00137 0.00077 -0.00016
Cl5 0.00275 0.00027 -0.00026
Cl6 0.00019 0.00017 0.00022
Cl7 0.00006 -0.00050 -0.00078
Cl8 0.00032 0.00056 -0.00040
Cl9 0.00781 -0.00045 0.00090
Cl10 0.00012 -0.00132 0.00089
Cl11 0.00005 0.00101 -0.00063
Cl12 -0.00007 0.00058 -0.00001
Cl13 -0.00011 0.00014 0.00020
Cl14 0.00005 -0.00050 -0.00077
Np1 -0.00005 0.00102 -0.00026
Np2 -0.00052 0.00063 0.00002
Np3 0.00001 -0.00049 0.00113
Np4 -0.00038 0.00043 0.00058
Np5 -0.00031 0.00058 -0.00044
Np6 0.04616 -0.00102 -0.00350
Np7 0.00030 0.00000 0.00135
Np8 0.00054 0.00023 0.00064

Cl3 moved by -0.01500 0.00000 0.00000; energy -136311.163694
P1 0.00061 -0.00083 -0.00040
P2 -0.00116 0.00039 0.00006
P3 0.00070 -0.00117 -0.00078
P4 -0.00274 -0.00185 0.00028
P5 -0.00031 -0.00019 -0.00134
P6 -0.00411 -0.00011 -0.00096
Cl1 -0.00412 0.00025 -0.00042
Cl2 -0.00003 -0.00012 0.00066
Cl3 0.06645 -0.00178 0.00242
Cl4 0.00173 0.00111 -0.00127
Cl5 -0.00228 0.00067 0.00013
Cl6 0.00012 0.00012 0.00022
Cl7 -0.00003 -0.00053 -0.00081
Cl8 0.00002 0.00049 -0.00018
Cl9 -0.00760 0.00035 0.00029
Cl10 0.00013 -0.00134 0.00095
Cl11 -0.00043 0.00086 -0.00064
Cl12 -0.00040 0.00034 -0.00017
Cl13 -0.00017 0.00014 0.00017
Cl14 -0.00008 -0.00053 -0.00080
Np1 -0.00019 0.00101 -0.00030
Np2 -0.00058 0.00071 -0.00013
Np3 -0.00001 -0.00057 0.00091
Np4 -0.00008 0.00036 0.00066
Np5 0.00054 0.00142 -0.00027
Np6 -0.04548 0.00123 0.00043
Np7 -0.00034 -0.00101 0.00081
Np8 -0.00013 0.00057 0.00048

Cl3 moved by 0.00000 0.01500 -0.00007; energy -136311.163917
P1 0.00089 -0.00071 -0.00097
P2 -0.00126 0.00062 0.00010
P3 0.00060 -0.00067 -0.00052
P4 -0.00066 -0.00419 -0.00138
P5 0.00229 0.00029 0.00010
P6 -0.00193 0.00242 0.00443
Cl1 0.00045 0.00785 -0.00315
Cl2 -0.00004 -0.00022 0.00081
Cl3 0.00078 -0.03537 -0.01584
Cl4 0.00002 0.00124 -0.00631
Cl5 0.00019 0.00237 0.00352
Cl6 0.00015 0.00115 0.00047
Cl7 0.00000 -0.00071 -0.00040
Cl8 0.00014 0.00020 0.00010
Cl9 -0.00035 0.00896 -0.00880
Cl10 0.00013 -0.00129 0.00107
Cl11 -0.00025 0.00006 -0.00147
Cl12 -0.00026 0.00152 -0.00006
Cl13 -0.00006 0.00026 0.00071
Cl14 0.00002 0.00077 -0.00125
Np1 -0.00009 0.00205 -0.00146
Np2 -0.00058 0.00063 -0.00054
Np3 -0.00006 -0.00205 0.00415
Np4 -0.00022 -0.00221 -0.00130
Np5 0.00020 0.00015 0.00398
Np6 0.00024 0.01752 0.02399
Np7 -0.00017 0.00028 0.00016
Np8 -0.00012 -0.00091 -0.00018

Cl3 moved by 0.00000 -0.01500 0.00007; energy -136311.163959
P1 0.00048 -0.00096 0.00003
P2 -0.00107 0.00015 -0.00001
P3 0.00083 -0.00165 -0.00105
P4 -0.00071 0.00246 0.00049
P5 0.00010 0.00047 -0.00003
P6 0.00055 -0.00476 -0.00606
Cl1 -0.00079 -0.00702 0.00265
Cl2 -0.00004 -0.00003 0.00056
Cl3 -0.00100 0.03231 0.01775
Cl4 0.00034 0.00064 0.00508
Cl5 0.00028 -0.00148 -0.00367
Cl6 0.00017 -0.00084 -0.00003
Cl7 0.00002 -0.00031 -0.00120
Cl8 0.00020 0.00083 -0.00063
Cl9 0.00044 -0.00898 0.00993
Cl10 0.00014 -0.00138 0.00081
Cl11 -0.00010 0.00177 0.00020
Cl12 -0.00020 -0.00063 -0.00016
Cl13 -0.00023 0.00004 -0.00026
Cl14 -0.00004 -0.00176 -0.00037
Np1 -0.00015 -0.00001 0.00078
Np2 -0.00059 0.00073 0.00032
Np3 0.00004 0.00103 -0.00214
Np4 -0.00025 0.00291 0.00248
Np5 0.00004 0.00187 -0.00459
Np6 0.00083 -0.01576 -0.02411
Np7 0.00018 -0.00125 0.00184
Np8 0.00055 0.00163 0.00136

Cl3 moved by 0.00000 0.00261 0.01477; energy -136311.163423
P1 0.00098 -0.00159 -0.00030
P2 -0.00140 0.00063 0.00058
P3 0.00062 -0.00043 0.00021
P4 -0.00189 -0.00535 0.01027
P5 0.00402 0.00042 -0.00086
P6 -0.00198 0.00534 0.00437
Cl1 -0.00029 -0.00030 -0.00242
Cl2 0.00000 -0.00074 0.00231
Cl3 0.00007 -0.02368 -0.10024
Cl4 0.00064 -0.00461 0.01574
Cl5 0.00005 0.00471 0.00564
Cl6 0.00016 0.00039 -0.00112
Cl7 -0.00001 -0.00014 0.00028
Cl8 0.00019 -0.00126 0.00284
Cl9 0.00032 -0.00250 -0.00151
Cl10 0.00016 -0.00120 0.00258
Cl11 -0.00007 0.00018 -0.00109
Cl12 -0.00026 0.00177 0.00043
Cl13 0.00006 0.00076 0.00290
Cl14 -0.00002 0.00040 -0.00149
Np1 -0.00015 0.00130 -0.00585
Np2 -0.00074 0.00122 -0.00372
Np3 0.00005 0.00209 0.00190
Np4 -0.00006 -0.00427 -0.00136
Np5 0.00003 0.00205 0.00382
Np6 0.00080 0.02677 0.07232
Np7 -0.00086 0.00025 -0.00432
Np8 -0.00038 -0.00221 -0.00191

Cl3 moved by 0.00000 -0.00261 -0.01477; energy -136311.163396
P1 0.00040 -0.00009 -0.00067
P2 -0.00092 0.00015 -0.00048
P3 0.00081 -0.00190 -0.00177
P4 0.00056 0.00375 -0.01142
P5 -0.00175 0.00034 0.00095
P6 0.00060 -0.00776 -0.00598
Cl1 -0.00004 0.00141 0.00183
Cl2 -0.00008 0.00048 -0.00091
Cl3 -0.00040 0.02208 0.10338
Cl4 -0.00027 0.00621 -0.01645
Cl5 0.00041 -0.00372 -0.00569
Cl6 0.00017 -0.00008 0.00154
Cl7 0.00004 -0.00086 -0.00189
Cl8 0.00015 0.00230 -0.00337
Cl9 -0.00024 0.00219 0.00297
Cl10 0.00012 -0.00148 -0.00069
Cl11 -0.00028 0.00167 -0.00015
Cl12 -0.00020 -0.00090 -0.00064
Cl13 -0.00036 -0.00046 -0.00244
Cl14 0.00000 -0.00141 -0.00011
Np1 -0.00009 0.00072 0.00515
Np2 -0.00045 0.00015 0.00349
Np3 -0.00009 -0.00310 0.00018
Np4 -0.00041 0.00492 0.00256
Np5 0.00021 0.00000 -0.00454
Np6 0.00036 -0.02633 -0.07428
Np7 0.00091 -0.00122 0.00631
Np8 0.00088 0.00294 0.00309

Cl4 moved by 0.01500 0.00000 0.00000; energy -136311.163750
P1 0.00817 0.00108 0.00012
P2 0.00058 0.00048 -0.00109
P3 0.00118 -0.00061 -0.00044
P4 -0.00070 -0.00082 -0.00046
P5 0.00118 0.00038 0.00005
P6 -0.00075 -0.00116 -0.00078
Cl1 0.00166 0.00010 -0.00026
Cl2 0.00420 -0.00009 0.00059
Cl3 -0.00170 -0.00152 0.00150
Cl4 -0.05894 -0.00238 -0.00334
Cl5 0.00741 0.00229 -0.00028
Cl6 -0.00018 0.00014 0.00025
Cl7 0.00226 -0.00024 -0.00107
Cl8 0.00014 0.00052 -0.00027
Cl9 0.00000 -0.00012 0.00070
Cl10 0.00042 -0.00128 0.00082
Cl11 -0.00018 0.00093 -0.00063
Cl12 -0.00023 0.00041 -0.00012
Cl13 -0.00015 0.00018 0.00031
Cl14 0.00000 -0.00051 -0.00081
Np1 0.03072 0.00013 0.00244
Np2 -0.00039 0.00044 0.00010
Np3 0.00470 0.00022 0.00126
Np4 -0.00042 -0.00003 0.00020
Np5 0.00012 0.00102 -0.00033
Np6 0.00069 0.00058 -0.00007
Np7 0.00000 -0.00053 0.00101
Np8 0.00023 0.00040 0.00059

Cl4 moved by -0.01500 0.00000 0.00000; energy -136311.163745
P1 -0.00679 -0.00298 -0.00108
P2 -0.00289 0.00026 0.00123
P3 0.00025 -0.00173 -0.00114
P4 -0.00069 -0.00085 -0.00047
P5 0.00116 0.00036 0.00006
P6 -0.00066 -0.00116 -0.00078
Cl1 -0.00202 0.00089 -0.00030
Cl2 -0.00428 -0.00023 0.00072
Cl3 0.00142 -0.00120 0.00052
Cl4 0.05926 0.00369 -0.00040
Cl5 -0.00694 -0.00115 0.00001
Cl6 0.00049 0.00021 0.00018
Cl7 -0.00228 -0.00072 -0.00059
Cl8 0.00021 0.00051 -0.00024
Cl9 0.00006 -0.00014 0.00069
Cl10 -0.00014 -0.00140 0.00107
Cl11 -0.00018 0.00092 -0.00060
Cl12 -0.00024 0.00042 -0.00010
Cl13 -0.00015 0.00013 0.00016
Cl14 0.00002 -0.00048 -0.00080
Np1 -0.03093 0.00262 -0.00059
Np2 -0.00084 0.00090 -0.00032
Np3 -0.00469 -0.00129 0.00070
Np4 -0.00004 0.00075 0.00104
Np5 0.00013 0.00102 -0.00034
Np6 0.00056 0.00075 -0.00020
Np7 0.00000 -0.00044 0.00095
Np8 0.00023 0.00035 0.00059

Cl4 moved by 0.00000 0.01500 -0.00007; energy -136311.163701
P1 -0.00123 0.01269 -0.00550
P2 0.00012 0.00099 -0.00291
P3 0.00055 0.00142 -0.00090
P4 -0.00064 -0.00071 -0.00038
P5 0.00118 0.00043 0.00031
P6 -0.00068 -0.00119 -0.00046
Cl1 -0.00055 0.00060 0.00213
Cl2 -0.00005 -0.00260 0.00238
Cl3 -0.00026 -0.00104 -0.00471
Cl4 -0.00302 -0.06610 -0.00366
Cl5 0.00187 0.01851 -0.00231
Cl6 0.00001 0.00485 0.00184
Cl7 0.00002 0.00991 0.00616
Cl8 0.00016 0.00107 -0.00059
Cl9 0.00006 0.00007 0.00084
Cl10 0.00000 -0.00212 0.00025
Cl11 -0.00020 0.00106 -0.00053
Cl12 -0.00024 0.00031 0.00012
Cl13 -0.00011 0.00043 0.00172
Cl14 0.00000 -0.00058 -0.00051
Np1 0.00012 0.00691 0.00356
Np2 0.00038 0.00342 0.00316
Np3 0.00249 0.01841 0.00122
Np4 -0.00074 -0.00830 0.00099
Np5 0.00012 0.00068 -0.00108
Np6 0.00045 0.00153 -0.00084
Np7 0.00003 -0.00136 0.00030
Np8 0.00023 0.00073 -0.00062

Cl4 moved by 0.00000 -0.01500 0.00007; energy -136311.163666
P1 0.00262 -0.01465 0.00467
P2 -0.00260 -0.00028 0.00297
P3 0.00087 -0.00369 -0.00064
P4 -0.00063 -0.00103 -0.00062
P5 0.00122 0.00030 -0.00031
P6 -0.00072 -0.00107 -0.00110
Cl1 0.00025 0.00040 -0.00272
Cl2 -0.00008 0.00217 -0.00122
Cl3 0.00007 -0.00160 0.00649
Cl4 0.00343 0.06935 0.00302
Cl5 -0.00137 -0.01728 0.00206
Cl6 0.00030 -0.00470 -0.00147
Cl7 -0.00004 -0.01108 -0.00751
Cl8 0.00016 -0.00008 0.00007
Cl9 0.00008 -0.00035 0.00044
Cl10 0.00019 -0.00048 0.00158
Cl11 -0.00019 0.00078 -0.00077
Cl12 -0.00023 0.00058 -0.00032
Cl13 -0.00017 -0.00015 -0.00136
Cl14 0.00000 -0.00045 -0.00103
Np1 -0.00032 -0.00436 -0.00431
Np2 -0.00132 -0.00218 -0.00328
Np3 -0.00254 -0.02103 0.00038
Np4 0.00031 0.00927 0.00005
Np5 0.00011 0.00136 0.00048
Np6 0.00046 -0.00021 0.00081
Np7 -0.00005 0.00040 0.00181
Np8 0.00022 0.00004 0.00181

Cl4 moved by 0.00000 0.00261 0.01477; energy -136311.163507
P1 0.00052 -0.00567 -0.00467
P2 -0.00093 0.00093 -0.00150
P3 0.00037 -0.00070 -0.00183
P4 -0.00084 -0.00091 0.00081
P5 0.00145 0.00046 0.00051
P6 -0.00077 -0.00078 0.00004
Cl1 -0.00055 0.00380 0.00242
Cl2 0.00009 -0.00656 0.00982
Cl3 0.00038 -0.00669 0.01677
Cl4 -0.00186 -0.01512 -0.08978
Cl5 0.00019 0.00131 -0.00294
Cl6 0.00019 0.00349 0.00029
Cl7 0.00013 0.01161 0.00376
Cl8 0.00015 0.00038 0.00040
Cl9 0.00003 -0.00034 0.00110
Cl10 0.00012 -0.00231 0.00050
Cl11 -0.00016 0.00107 -0.00027
Cl12 -0.00025 0.00048 0.00047
Cl13 -0.00015 0.00089 0.00273
Cl14 -0.00001 -0.00058 -0.00050
Np1 0.00151 0.01719 0.05692
Np2 -0.00056 0.00343 0.00190
Np3 0.00024 -0.00256 0.00656
Np4 -0.00022 -0.00328 0.00424
Np5 0.00011 0.00131 -0.00143
Np6 0.00073 0.00024 -0.00345
Np7 -0.00004 -0.00124 -0.00123
Np8 0.00017 0.00017 -0.00167

Cl4 moved by 0.00000 -0.00261 -0.01477; energy -136311.163530
P1 0.00084 0.00414 0.00375
P2 -0.00147 -0.00021 0.00153
P3 0.00108 -0.00162 0.00025
P4 -0.00050 -0.00078 -0.00177
P5 0.00090 0.00030 -0.00044
P6 -0.00063 -0.00154 -0.00160
Cl1 0.00022 -0.00290 -0.00305
Cl2 -0.00017 0.00624 -0.00828
Cl3 -0.00066 0.00428 -0.01545
Cl4 0.00214 0.01630 0.08697
Cl5 0.00027 -0.00057 0.00275
Cl6 0.00012 -0.00321 0.00014
Cl7 -0.00011 -0.01247 -0.00515
Cl8 0.00019 0.00067 -0.00095
Cl9 0.00006 0.00009 0.00025
Cl10 0.00015 -0.00038 0.00137
Cl11 -0.00020 0.00078 -0.00099
Cl12 -0.00022 0.00039 -0.00068
Cl13 -0.00014 -0.00059 -0.00230
Cl14 -0.00001 -0.00044 -0.00110
Np1 -0.00166 -0.01460 -0.05566
Np2 -0.00061 -0.00202 -0.00206
Np3 -0.00018 0.00141 -0.00471
Np4 -0.00024 0.00407 -0.00302
Np5 0.00013 0.00071 0.00077
Np6 0.00038 0.00112 0.00327
Np7 0.00005 0.00025 0.00327
Np8 0.00030 0.00057 0.00286

Cl5 moved by 0.01500 0.00000 0.00000; energy -136311.163704
P1 0.00142 -0.00085 -0.00037
P2 0.00028 0.00209 0.00003
P3 0.00476 -0.00145 -0.00176
P4 -0.00067 -0.00082 -0.00047
P5 0.00117 0.00037 0.00005
P6 -0.00070 -0.00115 -0.00079
Cl1 -0.00019 0.00055 -0.00034
Cl2 -0.00038 0.00007 0.00075
Cl3 0.00237 -0.00141 0.00073
Cl4 0.00736 0.00209 -0.00085
Cl5 -0.06523 -0.00517 -0.00271
Cl6 0.00075 0.00020 0.00018
Cl7 0.00763 -0.00019 -0.00120
Cl8 0.00022 0.00051 -0.00026
Cl9 0.00004 -0.00014 0.00075
Cl10 0.00031 -0.00131 0.00097
Cl11 -0.00018 0.00093 -0.00060
Cl12 -0.00023 0.00042 -0.00011
Cl13 -0.00010 0.00016 0.00024
Cl14 0.00001 -0.00051 -0.00080
Np1 0.00232 0.00032 0.00011
Np2 -0.00043 0.00100 -0.00059
Np3 0.00071 -0.00036 0.00136
Np4 0.03787 0.00317 0.00462
Np5 0.00012 0.00105 -0.00037
Np6 0.00055 0.00056 -0.00016
Np7 0.00000 -0.00050 0.00099
Np8 0.00024 0.00037 0.00058

Cl5 moved by -0.01500 0.00000 0.00000; energy -136311.163696
P1 0.00000 -0.00074 -0.00056
P2 -0.00258 -0.00129 0.00003
P3 -0.00336 -0.00092 0.00017
P4 -0.00072 -0.00085 -0.00047
P5 0.00116 0.00037 0.00005
P6 -0.00071 -0.00118 -0.00079
Cl1 -0.00016 0.00051 -0.00020
Cl2 0.00031 -0.00030 0.00062
Cl3 -0.00266 -0.00133 0.00109
Cl4 -0.00699 -0.00046 -0.00035
Cl5 0.06571 0.00400 0.00135
Cl6 -0.00042 0.00012 0.00023
Cl7 -0.00765 -0.00083 -0.00026
Cl8 0.00013 0.00051 -0.00025
Cl9 0.00003 -0.00012 0.00065
Cl10 -0.00003 -0.00137 0.00092
Cl11 -0.00018 0.00092 -0.00063
Cl12 -0.00024 0.00042 -0.00012
Cl13 -0.00020 0.00013 0.00019
Cl14 0.00001 -0.00048 -0.00081
Np1 -0.00258 0.00152 -0.00063
Np2 -0.00080 0.00035 0.00034
Np3 -0.00072 -0.00066 0.00067
Np4 -0.03835 0.00001 -0.00248
Np5 0.00013 0.00099 -0.00029
Np6 0.00069 0.00077 -0.00011
Np7 0.00001 -0.00045 0.00098
Np8 0.00022 0.00037 0.00062

Cl5 moved by 0.00000 0.01500 -0.00007; energy -136311.163665
P1 0.00099 0.00579 0.00031
P2 -0.00129 0.00084 0.00088
P3 -0.00060 0.00741 0.00613
P4 -0.00074 -0.00128 0.00008
P5 0.00137 0.00037 -0.00002
P6 -0.00081 -0.00084 -0.00048
Cl1 -0.00030 0.00186 -0.00115
Cl2 0.00000 0.00284 -0.00072
Cl3 -0.00033 0.00058 0.00484
Cl4 0.00188 0.01841 -0.00271
Cl5 -0.00439 -0.07084 -0.02671
Cl6 -0.00005 0.00256 -0.00098
Cl7 0.00049 -0.00354 -0.00367
Cl8 0.00014 -0.00026 0.00072
Cl9 0.00004 -0.00048 0.00044
Cl10 0.00007 -0.00028 0.00211
Cl11 -0.00017 0.00081 -0.00055
Cl12 -0.00023 0.00073 -0.00011
Cl13 -0.00013 -0.00005 -0.00050
Cl14 0.00000 -0.00040 -0.00105
Np1 -0.00022 -0.00825 0.00915
Np2 -0.00030 -0.00286 -0.00226
Np3 0.00005 -0.00759 0.00153
Np4 0.00365 0.05267 0.01550
Np5 0.00011 0.00165 0.00023
Np6 0.00068 -0.00014 -0.00214
Np7 -0.00006 0.00058 0.00018
Np8 0.00017 -0.00030 0.00094

Cl5 moved by 0.00000 -0.01500 0.00007; energy -136311.163656
P1 0.00041 -0.00748 -0.00126
P2 -0.00106 -0.00009 -0.00080
P3 0.00204 -0.00969 -0.00761
P4 -0.00065 -0.00039 -0.00102
P5 0.00097 0.00036 0.00012
P6 -0.00060 -0.00148 -0.00109
Cl1 -0.00005 -0.00082 0.00061
Cl2 -0.00008 -0.00311 0.00212
Cl3 0.00005 -0.00326 -0.00299
Cl4 -0.00155 -0.01699 0.00157
Cl5 0.00477 0.07087 0.02543
Cl6 0.00036 -0.00227 0.00139
Cl7 -0.00048 0.00264 0.00196
Cl8 0.00021 0.00129 -0.00124
Cl9 0.00003 0.00022 0.00096
Cl10 0.00021 -0.00241 -0.00023
Cl11 -0.00020 0.00104 -0.00068
Cl12 -0.00024 0.00010 -0.00011
Cl13 -0.00018 0.00036 0.00094
Cl14 0.00002 -0.00059 -0.00056
Np1 -0.00002 0.00994 -0.00968
Np2 -0.00091 0.00422 0.00204
Np3 -0.00007 0.00665 0.00047
Np4 -0.00398 -0.05051 -0.01340
Np5 0.00014 0.00039 -0.00090
Np6 0.00057 0.00148 0.00190
Np7 0.00006 -0.00154 0.00180
Np8 0.00029 0.00104 0.00026

Cl5 moved by 0.00000 0.00261 0.01477; energy -136311.163824
P1 0.00063 -0.00021 -0.00160
P2 -0.00195 0.00121 0.00095
P3 0.00025 0.00373 0.00181
P4 -0.00071 -0.00076 0.00051
P5 0.00145 0.00039 0.00019
P6 -0.00085 -0.00064 -0.00015
Cl1 -0.00022 0.00116 -0.00134
Cl2 -0.00011 -0.00054 0.00098
Cl3 -0.00036 0.00250 0.00658
Cl4 0.00034 0.00194 -0.00345
Cl5 -0.00259 -0.03781 -0.04300
Cl6 0.00002 -0.00212 -0.00141
Cl7 -0.00050 -0.00224 0.00865
Cl8 0.00015 0.00005 0.00066
Cl9 0.00001 -0.00068 0.00214
Cl10 0.00008 -0.00111 0.00167
Cl11 -0.00017 0.00112 -0.00007
Cl12 -0.00024 0.00048 0.00027
Cl13 -0.00015 0.00028 0.00171
Cl14 0.00000 -0.00079 -0.00064
Np1 0.00044 0.00196 0.00780
Np2 -0.00034 0.00054 -0.00133
Np3 0.00016 -0.00035 0.00385
Np4 0.00385 0.03126 0.02122
Np5 0.00010 0.00177 -0.00188
Np6 0.00064 -0.00083 -0.00246
Np7 -0.00007 -0.00061 -0.00099
Np8 0.00020 0.00033 -0.00069

Cl5 moved by 0.00000 -0.00261 -0.01477; energy -136311.163825
P1 0.00076 -0.00147 0.00064
P2 -0.00043 -0.00050 -0.00084
P3 0.00116 -0.00596 -0.00334
P4 -0.00069 -0.00091 -0.00147
P5 0.00089 0.00035 -0.00008
P6 -0.00056 -0.00169 -0.00143
Cl1 -0.00013 -0.00014 0.00084
Cl2 0.00003 0.00029 0.00038
Cl3 0.00008 -0.00531 -0.00486
Cl4 0.00004 0.00000 0.00221
Cl5 0.00300 0.03855 0.04282
Cl6 0.00031 0.00245 0.00186
Cl7 0.00046 0.00122 -0.00999
Cl8 0.00019 0.00099 -0.00121
Cl9 0.00006 0.00044 -0.00081
Cl10 0.00020 -0.00157 0.00021
Cl11 -0.00020 0.00073 -0.00118
Cl12 -0.00023 0.00035 -0.00050
Cl13 -0.00016 0.00002 -0.00128
Cl14 0.00003 -0.00019 -0.00097
Np1 -0.00068 -0.00018 -0.00825
Np2 -0.00087 0.00081 0.00112
Np3 -0.00016 -0.00060 -0.00193
Np4 -0.00418 -0.03022 -0.02037
Np5 0.00015 0.00025 0.00125
Np6 0.00061 0.00220 0.00224
Np7 0.00007 -0.00035 0.00300
Np8 0.00026 0.00042 0.00191

Cl6 moved by 0.01500 0.00000 0.00000; energy -136311.164074
P1 0.00019 -0.00055 -0.00005
P2 0.00529 0.00077 0.00075
P3 0.00042 -0.00118 -0.00065
P4 -0.00067 -0.00083 -0.00045
P5 0.00121 0.00036 0.00004
P6 -0.00071 -0.00117 -0.00079
Cl1 0.00094 0.00058 -0.00048
Cl2 0.00019 -0.00005 0.00084
Cl3 -0.00011 -0.00135 0.00094
Cl4 -0.00012 0.00076 -0.00057
Cl5 0.00082 0.00020 -0.00021
Cl6 -0.01567 -0.00058 -0.00093
Cl7 -0.00024 -0.00036 -0.00084
Cl8 0.00029 0.00051 -0.00018
Cl9 0.00232 -0.00003 0.00079
Cl10 0.00016 -0.00142 0.00075
Cl11 -0.00019 0.00093 -0.00062
Cl12 -0.00019 0.00038 -0.00012
Cl13 -0.00015 0.00015 0.00025
Cl14 0.00108 -0.00053 -0.00069
Np1 0.00013 0.00091 -0.00033
Np2 -0.00138 0.00086 0.00001
Np3 0.00298 -0.00009 0.00092
Np4 0.00233 0.00007 0.00041
Np5 0.00014 0.00107 -0.00024
Np6 0.00070 0.00063 -0.00011
Np7 -0.00001 -0.00050 0.00095
Np8 0.00026 0.00044 0.00059

Cl6 moved by -0.01500 0.00000 0.00000; energy -136311.164070
P1 0.00119 -0.00108 -0.00090
P2 -0.00760 -0.00001 -0.00056
P3 0.00099 -0.00115 -0.00091
P4 -0.00073 -0.00085 -0.00050
P5 0.00113 0.00037 0.00006
P6 -0.00070 -0.00115 -0.00079
Cl1 -0.00129 0.00050 -0.00003
Cl2 -0.00026 -0.00020 0.00055
Cl3 -0.00018 -0.00134 0.00095
Cl4 0.00052 0.00107 -0.00067
Cl5 -0.00035 0.00060 0.00001
Cl6 0.01596 0.00096 0.00161
Cl7 0.00023 -0.00061 -0.00079
Cl8 0.00006 0.00052 -0.00035
Cl9 -0.00225 -0.00029 0.00053
Cl10 0.00013 -0.00127 0.00113
Cl11 -0.00018 0.00092 -0.00062
Cl12 -0.00029 0.00044 -0.00011
Cl13 -0.00016 0.00015 0.00018
Cl14 -0.00104 -0.00044 -0.00096
Np1 -0.00037 0.00112 -0.00032
Np2 0.00015 0.00049 -0.00023
Np3 -0.00300 -0.00101 0.00094
Np4 -0.00278 0.00073 0.00062
Np5 0.00011 0.00096 -0.00038
Np6 0.00055 0.00072 -0.00013
Np7 0.00000 -0.00045 0.00104
Np8 0.00020 0.00030 0.00063

Cl6 moved by 0.00000 0.01500 -0.00007; energy -136311.163799
P1 -0.00018 -0.00293 0.00389
P2 -0.00154 -0.00244 0.00446
P3 0.00180 -0.00528 -0.00099
P4 -0.00052 0.00025 0.00006
P5 0.00120 0.00031 -0.00001
P6 -0.00076 -0.00097 -0.00078
Cl1 -0.00046 0.00457 -0.00160
Cl2 -0.00002 0.00041 0.00097
Cl3 -0.00012 -0.00035 0.00101
Cl4 0.00015 0.00558 0.00199
Cl5 0.00028 0.00280 -0.00283
Cl6 -0.00061 -0.05275 -0.01213
Cl7 -0.00005 0.00186 -0.00223
Cl8 0.00019 0.00013 0.00043
Cl9 0.00008 0.00347 0.00601
Cl10 0.00014 -0.00123 0.00154
Cl11 -0.00021 0.00124 0.00007
Cl12 -0.00025 0.00020 0.00006
Cl13 -0.00016 0.00023 0.00041
Cl14 -0.00002 -0.00129 -0.00178
Np1 -0.00013 -0.00262 -0.00132
Np2 -0.00052 0.00147 -0.00188
Np3 0.00168 0.03160 0.01172
Np4 -0.00091 0.01548 -0.00309
Np5 0.00018 0.00307 -0.00561
Np6 0.00057 -0.00267 0.00088
Np7 -0.00010 -0.00051 0.00024
Np8 0.00030 0.00035 0.00052

Cl6 moved by 0.00000 -0.01500 0.00007; energy -136311.163804
P1 0.00154 0.00116 -0.00483
P2 -0.00093 0.00307 -0.00441
P3 -0.00040 0.00303 -0.00057
P4 -0.00086 -0.00194 -0.00104
P5 0.00127 0.00041 0.00013
P6 -0.00062 -0.00131 -0.00079
Cl1 0.00012 -0.00347 0.00103
Cl2 -0.00008 -0.00078 0.00038
Cl3 -0.00013 -0.00229 0.00083
Cl4 0.00025 -0.00378 -0.00320
Cl5 0.00016 -0.00202 0.00266
Cl6 0.00092 0.05114 0.01083
Cl7 0.00002 -0.00292 0.00059
Cl8 0.00014 0.00087 -0.00095
Cl9 0.00001 -0.00385 -0.00475
Cl10 0.00011 -0.00141 0.00033
Cl11 -0.00018 0.00053 -0.00130
Cl12 -0.00019 0.00060 -0.00026
Cl13 -0.00016 0.00006 0.00002
Cl14 0.00006 0.00019 0.00019
Np1 -0.00011 0.00488 0.00067
Np2 -0.00056 -0.00016 0.00171
Np3 -0.00161 -0.03035 -0.00837
Np4 0.00055 -0.01482 0.00479
Np5 0.00005 -0.00090 0.00489
Np6 0.00052 0.00396 -0.00099
Np7 0.00008 -0.00044 0.00180
Np8 0.00007 0.00053 0.00059

Cl6 moved by 0.00000 0.00261 0.01477; energy -136311.163600
P1 0.00167 0.00271 0.00126
P2 -0.00303 0.00492 0.01153
P3 0.00143 -0.00035 0.00202
P4 -0.00041 0.00105 0.00109
P5 0.00113 -0.00001 0.00034
P6 -0.00079 -0.00098 -0.00066
Cl1 -0.00020 0.00087 -0.00441
Cl2 0.00014 0.00018 0.00183
Cl3 -0.00013 -0.00093 -0.00039
Cl4 0.00022 0.00337 -0.00037
Cl5 0.00022 -0.00033 -0.00203
Cl6 -0.00124 -0.02065 -0.07696
Cl7 0.00001 -0.00342 0.00105
Cl8 0.00021 -0.00112 0.00301
Cl9 0.00005 0.00606 0.00568
Cl10 0.00009 -0.00083 0.00361
Cl11 -0.00027 0.00239 0.00176
Cl12 -0.00026 -0.00032 0.00152
Cl13 -0.00019 0.00036 0.00307
Cl14 0.00010 -0.00228 0.00464
Np1 0.00000 -0.00006 -0.00133
Np2 -0.00079 -0.00015 -0.00692
Np3 0.00076 0.02205 0.03120
Np4 0.00004 -0.00810 0.03897
Np5 0.00038 -0.00453 -0.01402
Np6 0.00051 -0.00227 0.00174
Np7 -0.00002 -0.00049 -0.00394
Np8 0.00039 0.00288 -0.00328

Cl6 moved by 0.00000 -0.00261 -0.01477; energy -136311.163606
P1 -0.00026 -0.00436 -0.00222
P2 0.00067 -0.00408 -0.01117
P3 0.00003 -0.00196 -0.00359
P4 -0.00099 -0.00276 -0.00206
P5 0.00121 0.00073 -0.00024
P6 -0.00062 -0.00134 -0.00092
Cl1 -0.00015 0.00010 0.00394
Cl2 -0.00021 -0.00044 -0.00046
Cl3 -0.00016 -0.00176 0.00231
Cl4 0.00016 -0.00151 -0.00086
Cl5 0.00026 0.00118 0.00179
Cl6 0.00153 0.02069 0.07484
Cl7 -0.00005 0.00241 -0.00264
Cl8 0.00014 0.00216 -0.00357
Cl9 0.00001 -0.00648 -0.00437
Cl10 0.00020 -0.00186 -0.00174
Cl11 -0.00011 -0.00056 -0.00302
Cl12 -0.00021 0.00116 -0.00177
Cl13 -0.00012 -0.00006 -0.00267
Cl14 -0.00007 0.00136 -0.00638
Np1 -0.00024 0.00211 0.00073
Np2 -0.00046 0.00149 0.00674
Np3 -0.00073 -0.02175 -0.02872
Np4 -0.00048 0.00780 -0.03598
Np5 -0.00014 0.00666 0.01357
Np6 0.00075 0.00367 -0.00203
Np7 0.00001 -0.00045 0.00596
Np8 0.00006 -0.00216 0.00453

Cl7 moved by 0.01500 0.00000 0.00000; energy -136311.163844
P1 0.00064 -0.00086 -0.00037
P2 -0.00059 0.00011 -0.00033
P3 0.00383 -0.00176 -0.00055
P4 -0.00068 -0.00084 -0.00048
P5 0.00121 0.00037 0.00006
P6 -0.00070 -0.00117 -0.00079
Cl1 -0.00009 0.00050 -0.00022
Cl2 0.00093 -0.00005 0.00063
Cl3 -0.00009 -0.00136 0.00093
Cl4 0.00245 0.00109 -0.00050
Cl5 0.00787 0.00093 -0.00080
Cl6 -0.00008 0.00011 0.00027
Cl7 -0.04624 0.00025 -0.00044
Cl8 0.00011 0.00055 -0.00034
Cl9 0.00003 -0.00012 0.00069
Cl10 0.00020 -0.00138 0.00096
Cl11 -0.00018 0.00092 -0.00062
Cl12 -0.00024 0.00042 -0.00010
Cl13 0.00091 0.00019 0.00017
Cl14 -0.00001 -0.00050 -0.00080
Np1 0.02586 0.00083 -0.00031
Np2 -0.00040 0.00087 -0.00020
Np3 -0.00019 -0.00061 0.00104
Np4 0.00441 -0.00008 0.00100
Np5 0.00012 0.00100 -0.00034
Np6 0.00060 0.00070 -0.00011
Np7 -0.00001 -0.00052 0.00099
Np8 0.00034 0.00038 0.00057

Cl7 moved by -0.01500 0.00000 0.00000; energy -136311.163845
P1 0.00071 -0.00094 -0.00063
P2 -0.00170 0.00065 0.00043
P3 -0.00242 -0.00048 -0.00107
P4 -0.00071 -0.00083 -0.00047
P5 0.00112 0.00037 0.00005
P6 -0.00071 -0.00116 -0.00078
Cl1 -0.00025 0.00054 -0.00031
Cl2 -0.00100 -0.00016 0.00076
Cl3 -0.00020 -0.00133 0.00096
Cl4 -0.00209 0.00084 -0.00070
Cl5 -0.00741 -0.00004 0.00036
Cl6 0.00041 0.00016 0.00021
Cl7 0.04619 0.00042 -0.00043
Cl8 0.00024 0.00047 -0.00020
Cl9 0.00004 -0.00013 0.00069
Cl10 0.00008 -0.00131 0.00092
Cl11 -0.00018 0.00092 -0.00062
Cl12 -0.00023 0.00041 -0.00012
Cl13 -0.00121 0.00010 0.00034
Cl14 0.00002 -0.00050 -0.00081
Np1 -0.02607 -0.00068 -0.00086
Np2 -0.00082 0.00053 -0.00003
Np3 0.00016 -0.00034 0.00097
Np4 -0.00484 0.00090 0.00013
Np5 0.00013 0.00103 -0.00032
Np6 0.00064 0.00066 -0.00012
Np7 0.00002 -0.00046 0.00102
Np8 0.00012 0.00036 0.00062

Cl7 moved by 0.00000 0.01500 -0.00007; energy -136311.163502
P1 0.00024 0.00654 0.00092
P2 -0.00139 0.00160 0.00226
P3 0.00122 0.01072 -0.00495
P4 -0.00060 -0.00113 -0.00041
P5 0.00117 0.00028 -0.00011
P6 -0.00071 -0.00122 -0.00087
Cl1 -0.00037 0.00117 -0.00030
Cl2 -0.00036 0.02096 -0.00594
Cl3 -0.00008 -0.00151 0.00129
Cl4 0.00039 0.01084 0.00995
Cl5 0.00074 -0.00263 -0.00138
Cl6 0.00028 0.00255 -0.00324
Cl7 -0.00005 -0.09137 0.00110
Cl8 0.00017 0.00133 0.00100
Cl9 0.00008 -0.00029 0.00045
Cl10 0.00006 0.00000 0.00156
Cl11 -0.00020 0.00085 -0.00074
Cl12 -0.00022 0.00055 -0.00041
Cl13 -0.00006 -0.00066 -0.00156
Cl14 -0.00002 -0.00040 -0.00104
Np1 0.00087 0.04050 0.00588
Np2 -0.00049 -0.00435 -0.00399
Np3 0.00058 -0.00513 0.00098
Np4 -0.00202 0.00806 -0.00264
Np5 0.00012 0.00120 0.00059
Np6 0.00047 0.00076 -0.00018
Np7 -0.00002 0.00045 0.00018
Np8 0.00023 0.00034 0.00157

Cl7 moved by 0.00000 -0.01500 0.00007; energy -136311.163513
P1 0.00118 -0.00818 -0.00187
P2 -0.00115 -0.00085 -0.00229
P3 0.00023 -0.01271 0.00331
P4 -0.00063 -0.00064 -0.00060
P5 0.00123 0.00042 0.00004
P6 -0.00068 -0.00101 -0.00069
Cl1 0.00007 -0.00017 -0.00025
Cl2 0.00022 -0.02212 0.00731
Cl3 -0.00009 -0.00108 0.00050
Cl4 0.00009 -0.00946 -0.01144
Cl5 -0.00035 0.00339 0.00131
Cl6 0.00001 -0.00228 0.00355
Cl7 0.00021 0.09132 -0.00148
Cl8 0.00015 -0.00034 -0.00148
Cl9 0.00007 0.00002 0.00080
Cl10 0.00011 -0.00261 0.00027
Cl11 -0.00021 0.00099 -0.00060
Cl12 -0.00026 0.00037 0.00023
Cl13 -0.00021 0.00096 0.00185
Cl14 0.00001 -0.00064 -0.00045
Np1 -0.00126 -0.03937 -0.00687
Np2 -0.00042 0.00572 0.00391
Np3 -0.00053 0.00420 0.00117
Np4 0.00153 -0.00638 0.00310
Np5 0.00012 0.00084 -0.00117
Np6 0.00036 0.00057 0.00021
Np7 -0.00003 -0.00139 0.00198
Np8 0.00024 0.00040 -0.00035

Cl7 moved by 0.00000 0.00261 0.01477; energy -136311.163785
P1 0.00032 -0.00016 -0.00107
P2 -0.00084 0.00028 -0.00015
P3 0.00086 -0.00038 -0.00379
P4 -0.00074 -0.00061 0.00024
P5 0.00136 0.00046 0.00038
P6 -0.00079 -0.00090 -0.00022
Cl1 -0.00021 0.00046 0.00020
Cl2 0.00007 -0.00587 -0.00184
Cl3 -0.00013 -0.00098 0.00203
Cl4 -0.00004 0.00922 0.00444
Cl5 -0.00017 -0.00278 0.00937
Cl6 0.00016 -0.00084 0.00170
Cl7 -0.00002 -0.01549 -0.05131
Cl8 0.00016 0.00210 0.00078
Cl9 0.00002 -0.00016 0.00117
Cl10 0.00013 -0.00156 0.00044
Cl11 -0.00017 0.00115 -0.00037
Cl12 -0.00023 0.00021 0.00004
Cl13 -0.00027 -0.00096 0.00568
Cl14 -0.00002 -0.00078 -0.00049
Np1 0.00018 0.02368 0.01689
Np2 -0.00066 0.00142 0.00153
Np3 -0.00004 -0.00185 0.00088
Np4 0.00013 -0.00636 0.01890
Np5 0.00011 0.00093 -0.00140
Np6 0.00064 0.00025 -0.00207
Np7 0.00000 -0.00180 -0.00079
Np8 0.00022 0.00130 -0.00119

Cl7 moved by 0.00000 -0.00261 -0.01477; energy -136311.163809
P1 0.00105 -0.00146 0.00015
P2 -0.00147 0.00048 0.00019
P3 0.00057 -0.00201 0.00220
P4 -0.00064 -0.00107 -0.00118
P5 0.00098 0.00031 -0.00027
P6 -0.00062 -0.00143 -0.00135
Cl1 -0.00014 0.00058 -0.00072
Cl2 -0.00014 0.00569 0.00310
Cl3 -0.00015 -0.00170 -0.00013
Cl4 0.00038 -0.00758 -0.00582
Cl5 0.00065 0.00371 -0.00984
Cl6 0.00017 0.00113 -0.00127
Cl7 0.00002 0.01412 0.05022
Cl8 0.00018 -0.00100 -0.00126
Cl9 0.00005 -0.00009 0.00021
Cl10 0.00014 -0.00113 0.00143
Cl11 -0.00019 0.00069 -0.00088
Cl12 -0.00023 0.00064 -0.00026
Cl13 -0.00003 0.00122 -0.00510
Cl14 0.00001 -0.00023 -0.00112
Np1 -0.00041 -0.02178 -0.01729
Np2 -0.00053 -0.00006 -0.00171
Np3 0.00002 0.00083 0.00108
Np4 -0.00062 0.00768 -0.01810
Np5 0.00013 0.00110 0.00074
Np6 0.00057 0.00110 0.00182
Np7 0.00002 0.00081 0.00277
Np8 0.00025 -0.00056 0.00238

Np1 moved by 0.01500 0.00000 0.00000; energy -136311.163531
P1 -0.00242 -0.00267 -0.00049
P2 0.00093 0.00018 0.00052
P3 0.00070 -0.00099 -0.00109
P4 -0.00068 -0.00084 -0.00049
P5 0.00120 0.00037 0.00003
P6 -0.00069 -0.00116 -0.00080
Cl1 -0.00030 0.00055 -0.00035
Cl2 0.03089 0.00007 0.00024
Cl3 -0.00007 -0.00132 0.00093
Cl4 0.03098 0.00101 -0.00005
Cl5 0.00269 0.00043 0.00043
Cl6 0.00042 0.00016 0.00034
Cl7 0.02593 0.00146 -0.00045
Cl8 0.00015 0.00049 -0.00026
Cl9 0.00004 -0.00012 0.00070
Cl10 -0.00027 -0.00141 0.00106
Cl11 -0.00018 0.00092 -0.00061
Cl12 -0.00024 0.00044 -0.00009
Cl13 -0.00013 0.00009 0.00000
Cl14 0.00000 -0.00050 -0.00080
Np1 -0.08790 0.00017 -0.00096
Np2 -0.00057 0.00081 -0.00048
Np3 -0.00061 -0.00005 0.00131
Np4 -0.00090 0.00037 0.00019
Np5 0.00013 0.00102 -0.00037
Np6 0.00060 0.00065 -0.00009
Np7 0.00006 -0.00043 0.00103
Np8 0.00028 0.00031 0.00061

Np1 moved by -0.01500 0.00000 0.00000; energy -136311.163533
P1 0.00365 0.00086 -0.00052
P2 -0.00316 0.00060 -0.00045
P3 0.00073 -0.00135 -0.00043
P4 -0.00071 -0.00083 -0.00045
P5 0.00114 0.00037 0.00007
P6 -0.00072 -0.00117 -0.00078
Cl1 -0.00005 0.00051 -0.00019
Cl2 -0.03102 -0.00142 0.00290
Cl3 -0.00022 -0.00137 0.00100
Cl4 -0.03067 0.00044 -0.00315
Cl5 -0.00220 0.00061 -0.00075
Cl6 -0.00008 0.00017 0.00009
Cl7 -0.02601 -0.00081 -0.00062
Cl8 0.00020 0.00054 -0.00026
Cl9 0.00003 -0.00013 0.00068
Cl10 0.00056 -0.00125 0.00085
Cl11 -0.00018 0.00093 -0.00063
Cl12 -0.00023 0.00040 -0.00014
Cl13 -0.00017 0.00022 0.00050
Cl14 0.00001 -0.00049 -0.00082
Np1 0.08787 0.00187 0.00020
Np2 -0.00064 0.00040 0.00016
Np3 0.00059 -0.00111 0.00071
Np4 0.00043 0.00042 0.00088
Np5 0.00012 0.00101 -0.00027
Np6 0.00064 0.00070 -0.00016
Np7 -0.00005 -0.00055 0.00096
Np8 0.00018 0.00045 0.00060

Np1 moved by 0.00000 0.01500 -0.00007; energy -136311.163470
P1 0.00412 0.01394 0.00139
P2 -0.00179 -0.00110 -0.00295
P3 0.00087 -0.00817 -0.00006
P4 -0.00057 -0.00128 -0.00090
P5 0.00115 0.00030 -0.00057
P6 -0.00067 -0.00091 -0.00123
Cl1 0.00045 0.00266 -0.00352
Cl2 0.00020 0.01847 -0.02681
Cl3 -0.00011 -0.00022 0.00098
Cl4 -0.00063 0.00588 0.01377
Cl5 -0.00133 -0.00909 0.00261
Cl6 0.00002 -0.00391 -0.00021
Cl7 0.00112 0.03863 0.01509
Cl8 0.00022 -0.00205 0.00081
Cl9 0.00008 -0.00062 0.00100
Cl10 0.00061 -0.00235 0.00228
Cl11 -0.00020 0.00058 -0.00028
Cl12 -0.00026 0.00114 0.00055
Cl13 -0.00030 0.00233 -0.00611
Cl14 0.00002 -0.00033 -0.00091
Np1 -0.00090 -0.09663 0.00121
Np2 -0.00173 0.00872 -0.00410
Np3 -0.00192 -0.00124 0.00779
Np4 0.00098 0.03393 -0.00538
Np5 0.00011 0.00209 -0.00092
Np6 0.00039 -0.00084 0.00089
Np7 -0.00010 0.00275 0.00332
Np8 0.00020 -0.00267 0.00223

Np1 moved by 0.00000 -0.01500 0.00007; energy -136311.163424
P1 -0.00273 -0.01766 -0.00276
P2 -0.00081 0.00192 0.00292
P3 0.00056 0.00576 -0.00139
P4 -0.00068 -0.00047 -0.00015
P5 0.00122 0.00043 0.00051
P6 -0.00071 -0.00133 -0.00035
Cl1 -0.00075 -0.00169 0.00290
Cl2 -0.00046 -0.02000 0.02815
Cl3 -0.00007 -0.00237 0.00076
Cl4 0.00102 -0.00526 -0.01473
Cl5 0.00159 0.01018 -0.00297
Cl6 0.00027 0.00404 0.00063
Cl7 -0.00086 -0.03936 -0.01630
Cl8 0.00005 0.00296 -0.00135
Cl9 0.00008 0.00036 0.00025
Cl10 -0.00052 -0.00024 -0.00050
Cl11 -0.00020 0.00126 -0.00106
Cl12 -0.00021 -0.00022 -0.00074
Cl13 0.00000 -0.00195 0.00640
Cl14 -0.00002 -0.00070 -0.00061
Np1 0.00048 0.10151 -0.00174
Np2 0.00113 -0.00727 0.00419
Np3 0.00203 0.00073 -0.00563
Np4 -0.00129 -0.03242 0.00597
Np5 0.00013 -0.00006 0.00034
Np6 0.00044 0.00216 -0.00076
Np7 0.00008 -0.00371 -0.00104
Np8 0.00027 0.00339 -0.00098

Np1 moved by 0.00000 0.00261 0.01477; energy -136311.163349
P1 0.00284 0.00656 0.00009
P2 -0.00198 0.00145 0.00594
P3 0.00074 -0.00251 0.00315
P4 -0.00012 -0.00178 -0.00343
P5 0.00027 -0.00013 -0.00171
P6 -0.00040 -0.00237 -0.00351
Cl1 0.00005 0.00017 -0.00352
Cl2 -0.00167 -0.01395 0.04134
Cl3 -0.00003 -0.00219 -0.00446
Cl4 0.00159 0.00607 0.05631
Cl5 0.00033 0.00815 0.00669
Cl6 0.00012 -0.00152 -0.00073
Cl7 0.00048 0.01282 0.01781
Cl8 0.00013 -0.00097 0.00096
Cl9 0.00018 0.00017 -0.00118
Cl10 0.00029 0.00272 0.00466
Cl11 -0.00021 0.00010 -0.00155
Cl12 -0.00020 0.00116 -0.00163
Cl13 -0.00025 -0.00475 -0.01389
Cl14 0.00000 0.00037 -0.00202
Np1 -0.00076 -0.01551 -0.11089
Np2 -0.00173 -0.01213 -0.01296
Np3 -0.00042 0.01275 0.00639
Np4 0.00029 -0.00187 -0.01033
Np5 0.00017 0.00058 0.00385
Np6 -0.00012 0.00175 0.00977
Np7 0.00010 0.00670 0.00536
Np8 0.00034 -0.00185 0.00947

Np1 moved by 0.00000 -0.00261 -0.01477; energy -136311.163341
P1 -0.00143 -0.00829 -0.00106
P2 -0.00051 -0.00070 -0.00599
P3 0.00070 0.00019 -0.00469
P4 -0.00111 0.00000 0.00242
P5 0.00213 0.00085 0.00165
P6 -0.00099 0.00013 0.00195
Cl1 -0.00035 0.00085 0.00294
Cl2 0.00149 0.01256 -0.03973
Cl3 -0.00013 -0.00041 0.00626
Cl4 -0.00127 -0.00508 -0.05947
Cl5 0.00006 -0.00713 -0.00713
Cl6 0.00017 0.00178 0.00108
Cl7 -0.00042 -0.01401 -0.01954
Cl8 0.00019 0.00194 -0.00146
Cl9 -0.00002 -0.00045 0.00244
Cl10 -0.00009 -0.00536 -0.00279
Cl11 -0.00019 0.00173 0.00024
Cl12 -0.00027 -0.00023 0.00145
Cl13 -0.00004 0.00496 0.01408
Cl14 -0.00002 -0.00140 0.00049
Np1 0.00071 0.01946 0.11233
Np2 0.00070 0.01355 0.01283
Np3 0.00045 -0.01373 -0.00422
Np4 -0.00071 0.00275 0.01151
Np5 0.00007 0.00147 -0.00444
Np6 0.00094 -0.00043 -0.00973
Np7 -0.00014 -0.00756 -0.00322
Np8 0.00012 0.00256 -0.00824

Np2 moved by 0.01500 0.00000 0.00000; energy -136311.163504
P1 0.02064 -0.00673 0.00373
P2 0.00098 -0.00137 -0.00638
P3 0.02464 0.00068 -0.00122
P4 -0.00056 -0.00076 -0.00061
P5 0.00116 0.00039 -0.00013
P6 -0.00066 -0.00114 -0.00088
Cl1 -0.00022 0.00064 -0.00078
Cl2 0.00164 -0.00014 0.00049
Cl3 -0.00010 -0.00132 0.00071
Cl4 0.00054 0.00165 -0.00066
Cl5 0.00044 0.00108 0.00031
Cl6 -0.00064 0.00017 -0.00021
Cl7 0.00022 -0.00061 -0.00079
Cl8 0.00055 -0.00001 -0.00012
Cl9 0.00005 -0.00009 0.00051
Cl10 0.04528 0.00010 0.00141
Cl11 -0.00014 0.00094 -0.00097
Cl12 -0.00028 0.00034 -0.00013
Cl13 -0.00006 0.00023 0.00037
Cl14 -0.00003 -0.00057 -0.00084
Np1 -0.00005 0.00007 -0.00133
Np2 -0.09132 0.00363 0.00004
Np3 -0.00075 0.00092 0.00352
Np4 -0.00205 0.00085 0.00119
Np5 0.00010 0.00107 0.00020
Np6 0.00042 0.00058 0.00040
Np7 -0.00004 -0.00121 0.00153
Np8 0.00026 0.00061 0.00064

Np2 moved by -0.01500 0.00000 0.00000; energy -136311.163514
P1 -0.01961 0.00558 -0.00572
P2 -0.00327 0.00200 0.00578
P3 -0.02331 -0.00409 -0.00073
P4 -0.00070 -0.00096 -0.00033
P5 0.00124 0.00033 0.00009
P6 -0.00073 -0.00113 -0.00068
Cl1 -0.00011 0.00038 0.00025
Cl2 -0.00188 -0.00002 0.00077
Cl3 -0.00010 -0.00131 0.00110
Cl4 -0.00014 0.00021 -0.00066
Cl5 0.00002 -0.00012 -0.00046
Cl6 0.00095 0.00011 0.00056
Cl7 -0.00018 -0.00042 -0.00073
Cl8 -0.00040 0.00097 -0.00032
Cl9 0.00008 -0.00016 0.00076
Cl10 -0.04532 -0.00175 0.00296
Cl11 -0.00027 0.00092 -0.00040
Cl12 -0.00018 0.00056 -0.00007
Cl13 -0.00019 0.00004 0.00004
Cl14 -0.00001 -0.00050 -0.00068
Np1 -0.00019 0.00194 0.00074
Np2 0.09111 -0.00276 -0.00078
Np3 0.00081 -0.00190 -0.00133
Np4 0.00158 -0.00005 -0.00001
Np5 0.00014 0.00096 -0.00074
Np6 0.00051 0.00077 -0.00046
Np7 -0.00001 0.00022 0.00049
Np8 0.00020 0.00022 0.00056

Np2 moved by 0.00000 0.01500 -0.00007; energy -136311.163526
P1 -0.00580 0.02358 -0.01042
P2 -0.00245 0.00007 0.00214
P3 0.00282 0.03294 0.00450
P4 -0.00028 -0.00135 0.00162
P5 0.00101 -0.00016 0.00007
P6 -0.00096 -0.00202 -0.00089
Cl1 -0.00090 0.00003 0.00049
Cl2 0.00076 0.00232 0.01041
Cl3 -0.00014 -0.00135 0.00148
Cl4 -0.00006 0.00372 0.00164
Cl5 0.00053 -0.00313 0.00040
Cl6 0.00035 0.00096 -0.00072
Cl7 0.00018 -0.00554 0.00079
Cl8 -0.00028 0.00022 0.00468
Cl9 0.00006 0.00009 0.00043
Cl10 0.00123 0.01517 0.02460
Cl11 -0.00011 0.00168 -0.00121
Cl12 -0.00010 -0.00038 -0.00149
Cl13 -0.00011 -0.00322 -0.00224
Cl14 -0.00003 -0.00052 -0.00126
Np1 0.00010 0.00898 -0.01477
Np2 0.00310 -0.08941 -0.02558
Np3 0.00260 -0.00353 -0.00376
Np4 -0.00245 0.01238 0.01143
Np5 0.00014 -0.00023 0.00105
Np6 0.00053 0.00084 -0.00070
Np7 0.00004 0.00435 -0.00662
Np8 0.00024 0.00349 0.00391

Np2 moved by 0.00000 -0.01500 0.00007; energy -136311.163502
P1 0.00700 -0.02501 0.00878
P2 0.00006 0.00085 -0.00157
P3 -0.00158 -0.03664 -0.00680
P4 -0.00111 -0.00037 -0.00266
P5 0.00153 0.00093 0.00005
P6 -0.00041 -0.00027 -0.00067
Cl1 0.00058 0.00100 -0.00107
Cl2 -0.00086 -0.00173 -0.00895
Cl3 -0.00008 -0.00127 0.00034
Cl4 0.00045 -0.00198 -0.00289
Cl5 -0.00012 0.00393 -0.00058
Cl6 -0.00003 -0.00065 0.00116
Cl7 -0.00018 0.00431 -0.00241
Cl8 0.00059 0.00053 -0.00504
Cl9 0.00006 -0.00053 0.00089
Cl10 -0.00092 -0.01814 -0.02274
Cl11 -0.00029 0.00000 -0.00005
Cl12 -0.00031 0.00123 0.00129
Cl13 -0.00020 0.00349 0.00263
Cl14 0.00003 -0.00064 -0.00039
Np1 -0.00032 -0.00652 0.01403
Np2 -0.00399 0.09142 0.02629
Np3 -0.00255 0.00259 0.00587
Np4 0.00211 -0.01167 -0.01049
Np5 0.00009 0.00265 -0.00164
Np6 0.00046 0.00044 0.00063
Np7 -0.00005 -0.00530 0.00880
Np8 0.00010 -0.00264 -0.00281

Np2 moved by 0.00000 0.00261 0.01477; energy -136311.163013
P1 0.00586 -0.00837 0.02148
P2 -0.00805 0.00510 0.01116
P3 0.00237 0.01289 0.00978
P4 -0.00056 0.00014 -0.00319
P5 0.00099 0.00046 -0.00133
P6 -0.00065 -0.00193 -0.00291
Cl1 -0.00041 0.00403 -0.00627
Cl2 -0.00028 -0.00070 0.01358
Cl3 -0.00003 -0.00174 -0.00258
Cl4 0.00037 0.00445 0.00120
Cl5 -0.00018 -0.00226 -0.00084
Cl6 0.00034 -0.00151 -0.00659
Cl7 -0.00006 -0.00534 0.00188
Cl8 -0.00001 0.00404 -0.00003
Cl9 0.00014 0.00006 -0.00196
Cl10 0.00220 0.02614 0.07478
Cl11 -0.00028 0.00024 -0.00400
Cl12 -0.00016 -0.00174 -0.00236
Cl13 -0.00014 0.00052 0.00149
Cl14 -0.00004 -0.00073 -0.00281
Np1 -0.00038 -0.00134 -0.01495
Np2 -0.00018 -0.04169 -0.15245
Np3 -0.00078 -0.00747 0.02416
Np4 -0.00067 0.01745 0.01353
Np5 0.00009 0.00164 0.00954
Np6 0.00011 0.00003 0.00772
Np7 -0.00007 -0.00719 0.00814
Np8 0.00046 0.00481 0.00383

Np2 moved by 0.00000 -0.00261 -0.01477; energy -136311.163010
P1 -0.00478 0.00704 -0.02291
P2 0.00649 -0.00462 -0.01214
P3 -0.00104 -0.01519 -0.01122
P4 -0.00077 -0.00184 0.00220
P5 0.00142 0.00029 0.00132
P6 -0.00075 -0.00036 0.00135
Cl1 0.00010 -0.00299 0.00570
Cl2 0.00014 0.00034 -0.01226
Cl3 -0.00017 -0.00089 0.00438
Cl4 0.00001 -0.00268 -0.00248
Cl5 0.00063 0.00313 0.00064
Cl6 -0.00002 0.00177 0.00694
Cl7 0.00007 0.00427 -0.00341
Cl8 0.00030 -0.00315 -0.00039
Cl9 -0.00001 -0.00040 0.00324
Cl10 -0.00200 -0.02788 -0.07131
Cl11 -0.00013 0.00153 0.00267
Cl12 -0.00028 0.00258 0.00214
Cl13 -0.00013 -0.00024 -0.00109
Cl14 0.00001 -0.00037 0.00124
Np1 0.00015 0.00349 0.01433
Np2 -0.00111 0.04238 0.15245
Np3 0.00071 0.00653 -0.02235
Np4 0.00013 -0.01680 -0.01259
Np5 0.00015 0.00056 -0.01004
Np6 0.00086 0.00129 -0.00774
Np7 0.00006 0.00617 -0.00602
Np8 0.00000 -0.00397 -0.00265

Np3 moved by 0.01500 0.00000 0.00000; energy -136311.163477
P1 0.02957 -0.00450 -0.01479
P2 0.02334 -0.01294 0.01288
P3 -0.00162 0.00080 -0.00312
P4 -0.00069 -0.00085 -0.00058
P5 0.00112 0.00043 0.00008
P6 -0.00065 -0.00119 -0.00073
Cl1 0.03783 0.00120 -0.00088
Cl2 0.00020 0.00023 0.00050
Cl3 -0.00014 -0.00141 0.00102
Cl4 0.00482 0.00326 -0.00089
Cl5 0.00092 0.00053 0.00007
Cl6 0.00309 0.00181 0.00078
Cl7 -0.00012 -0.00004 -0.00090
Cl8 -0.00006 0.00049 -0.00065
Cl9 0.00025 -0.00015 0.00071
Cl10 0.00045 -0.00115 0.00186
Cl11 -0.00019 0.00088 -0.00058
Cl12 -0.00023 0.00052 -0.00003
Cl13 -0.00014 0.00025 0.00023
Cl14 -0.00004 -0.00052 -0.00077
Np1 -0.00074 -0.00067 -0.00039
Np2 -0.00141 0.00339 -0.00137
Np3 -0.09514 0.00873 0.00750
Np4 -0.00132 -0.00051 -0.00126
Np5 0.00017 0.00109 -0.00043
Np6 0.00052 0.00069 -0.00006
Np7 0.00003 -0.00055 0.00127
Np8 0.00021 0.00017 0.00051

Np3 moved by -0.01500 0.00000 0.00000; energy -136311.163476
P1 -0.02853 0.00308 0.01536
P2 -0.02570 0.01279 -0.01200
P3 0.00314 -0.00313 0.00150
P4 -0.00064 -0.00086 -0.00036
P5 0.00124 0.00034 -0.00002
P6 -0.00074 -0.00113 -0.00081
Cl1 -0.03808 0.00087 -0.00161
Cl2 -0.00029 -0.00047 0.00084
Cl3 -0.00012 -0.00128 0.00084
Cl4 -0.00448 -0.00160 -0.00039
Cl5 -0.00047 0.00034 -0.00027
Cl6 -0.00279 -0.00143 -0.00020
Cl7 0.00017 -0.00101 -0.00066
Cl8 0.00039 0.00052 0.00015
Cl9 -0.00015 -0.00012 0.00061
Cl10 -0.00021 -0.00150 -0.00001
Cl11 -0.00018 0.00096 -0.00070
Cl12 -0.00023 0.00038 -0.00017
Cl13 -0.00013 0.00004 0.00021
Cl14 0.00000 -0.00050 -0.00080
Np1 0.00049 0.00274 -0.00022
Np2 0.00030 -0.00208 0.00115
Np3 0.09529 -0.01011 -0.00597
Np4 0.00090 0.00133 0.00247
Np5 0.00007 0.00095 -0.00018
Np6 0.00056 0.00076 -0.00019
Np7 -0.00003 -0.00043 0.00073
Np8 0.00026 0.00054 0.00067

Np3 moved by 0.00000 0.01500 -0.00007; energy -136311.163276
P1 -0.00233 0.01671 0.01145
P2 -0.01399 0.01563 -0.02652
P3 0.00180 0.00354 0.00611
P4 -0.00101 -0.00282 0.00035
P5 0.00140 0.00066 0.00102
P6 -0.00073 -0.00129 0.00054
Cl1 0.00310 0.01872 -0.02372
Cl2 0.00006 0.00396 -0.00015
Cl3 -0.00008 -0.00287 0.00386
Cl4 0.00093 0.02155 -0.00595
Cl5 0.00038 -0.00673 0.00125
Cl6 0.00062 0.03005 0.01623
Cl7 -0.00015 -0.00517 -0.00127
Cl8 0.00011 -0.00065 0.00182
Cl9 0.00008 -0.00255 -0.00069
Cl10 -0.00035 -0.00058 0.00160
Cl11 -0.00015 0.00016 -0.00122
Cl12 -0.00021 0.00147 -0.00041
Cl13 -0.00013 0.00012 0.00022
Cl14 0.00005 0.00047 -0.00227
Np1 0.00042 -0.00027 0.01334
Np2 0.00083 -0.00229 -0.00679
Np3 0.00929 -0.12103 0.02666
Np4 -0.00105 0.02453 -0.01366
Np5 0.00006 0.00396 0.00630
Np6 0.00106 0.00544 -0.00773
Np7 0.00005 0.00142 -0.00111
Np8 -0.00002 -0.00215 0.00073

Np3 moved by 0.00000 -0.01500 0.00007; energy -136311.163280
P1 0.00370 -0.01852 -0.01247
P2 0.01193 -0.01561 0.02713
P3 -0.00029 -0.00586 -0.00759
P4 -0.00036 0.00115 -0.00128
P5 0.00095 0.00006 -0.00094
P6 -0.00068 -0.00100 -0.00210
Cl1 -0.00343 -0.01794 0.02280
Cl2 -0.00013 -0.00417 0.00150
Cl3 -0.00020 0.00019 -0.00191
Cl4 -0.00054 -0.01808 0.00521
Cl5 0.00009 0.00748 -0.00150
Cl6 -0.00032 -0.03195 -0.01706
Cl7 0.00011 0.00417 -0.00032
Cl8 0.00025 0.00166 -0.00231
Cl9 -0.00001 0.00230 0.00209
Cl10 0.00064 -0.00209 0.00031
Cl11 -0.00023 0.00171 0.00000
Cl12 -0.00026 -0.00065 0.00019
Cl13 -0.00018 0.00017 0.00021
Cl14 -0.00001 -0.00146 0.00069
Np1 -0.00065 0.00226 -0.01387
Np2 -0.00205 0.00363 0.00651
Np3 -0.00967 0.12216 -0.02449
Np4 0.00061 -0.02403 0.01519
Np5 0.00019 -0.00196 -0.00702
Np6 0.00015 -0.00419 0.00748
Np7 -0.00007 -0.00236 0.00306
Np8 0.00048 0.00292 0.00046

Np3 moved by 0.00000 0.00261 0.01477; energy -136311.163047
P1 -0.02262 0.01315 0.05168
P2 0.01037 -0.01619 0.01675
P3 0.00143 0.00265 0.00129
P4 -0.00066 -0.00013 -0.00282
P5 0.00125 0.00029 -0.00221
P6 -0.00054 -0.00074 -0.00263
Cl1 0.00125 -0.01679 0.04008
Cl2 -0.00061 -0.00051 -0.00077
Cl3 -0.00003 0.00151 0.00174
Cl4 0.00061 0.00500 0.00399
Cl5 0.00059 -0.00025 0.00293
Cl6 0.00023 0.01507 0.03112
Cl7 0.00000 -0.00139 -0.00094
Cl8 0.00022 0.00389 -0.00612
Cl9 0.00011 -0.00056 -0.00023
Cl10 -0.00021 -0.00201 -0.00417
Cl11 -0.00022 0.00013 -0.00286
Cl12 -0.00023 -0.00020 -0.00201
Cl13 -0.00010 -0.00061 -0.00461
Cl14 0.00002 -0.00118 -0.00268
Np1 0.00027 0.00734 0.00617
Np2 0.00163 -0.00456 0.02294
Np3 0.00857 0.00283 -0.15666
Np4 -0.00184 -0.00282 -0.01800
Np5 0.00008 0.00349 0.00470
Np6 0.00032 -0.00608 0.00698
Np7 -0.00027 -0.00218 0.00972
Np8 0.00038 0.00086 0.00659

Np3 moved by 0.00000 -0.00261 -0.01477; energy -136311.163025
P1 0.02289 -0.01444 -0.05081
P2 -0.01246 0.01654 -0.01679
P3 0.00000 -0.00488 -0.00271
P4 -0.00068 -0.00156 0.00185
P5 0.00112 0.00045 0.00227
P6 -0.00088 -0.00158 0.00109
Cl1 -0.00158 0.01870 -0.04133
Cl2 0.00047 0.00024 0.00217
Cl3 -0.00022 -0.00416 0.00012
Cl4 -0.00021 -0.00290 -0.00514
Cl5 -0.00012 0.00111 -0.00315
Cl6 0.00009 -0.01582 -0.03107
Cl7 -0.00003 0.00039 -0.00064
Cl8 0.00009 -0.00291 0.00562
Cl9 -0.00001 0.00029 0.00158
Cl10 0.00039 -0.00058 0.00596
Cl11 -0.00017 0.00171 0.00161
Cl12 -0.00024 0.00103 0.00180
Cl13 -0.00020 0.00090 0.00504
Cl14 0.00000 0.00018 0.00111
Np1 -0.00051 -0.00530 -0.00685
Np2 -0.00251 0.00571 -0.02266
Np3 -0.00786 -0.00383 0.15735
Np4 0.00138 0.00365 0.01914
Np5 0.00017 -0.00147 -0.00535
Np6 0.00078 0.00738 -0.00706
Np7 0.00025 0.00121 -0.00772
Np8 0.00007 -0.00007 -0.00544

Np4 moved by 0.01500 0.00000 0.00000; energy -136311.163444
P1 -0.00121 -0.00414 -0.00113
P2 0.02622 0.01672 0.00286
P3 0.03300 -0.00579 -0.01199
P4 -0.00068 -0.00089 -0.00039
P5 0.00120 0.00036 0.00004
P6 -0.00071 -0.00114 -0.00074
Cl1 0.00012 0.00073 -0.00031
Cl2 -0.00051 -0.00039 0.00008
Cl3 -0.00028 -0.00132 0.00111
Cl4 0.00001 0.00055 -0.00055
Cl5 0.03836 0.00323 0.00288
Cl6 0.00269 -0.00051 0.00068
Cl7 0.00459 -0.00215 -0.00022
Cl8 0.00034 0.00035 -0.00009
Cl9 0.00005 -0.00018 0.00072
Cl10 0.00049 -0.00099 0.00151
Cl11 -0.00019 0.00092 -0.00056
Cl12 -0.00022 0.00049 -0.00008
Cl13 -0.00012 0.00008 0.00004
Cl14 0.00011 -0.00050 -0.00078
Np1 -0.00078 0.00185 0.00003
Np2 -0.00271 -0.00163 -0.00003
Np3 -0.00125 -0.00133 -0.00050
Np4 -0.09949 -0.00600 0.00670
Np5 0.00018 0.00104 -0.00042
Np6 0.00060 0.00060 -0.00033
Np7 -0.00003 -0.00023 0.00081
Np8 0.00024 0.00026 0.00064

Np4 moved by -0.01500 0.00000 0.00000; energy -136311.163450
P1 0.00265 0.00241 0.00017
P2 -0.02841 -0.01468 -0.00270
P3 -0.03176 0.00414 0.01194
P4 -0.00067 -0.00080 -0.00055
P5 0.00116 0.00038 0.00001
P6 -0.00069 -0.00117 -0.00083
Cl1 -0.00046 0.00032 -0.00021
Cl2 0.00042 0.00016 0.00126
Cl3 0.00002 -0.00134 0.00077
Cl4 0.00035 0.00135 -0.00070
Cl5 -0.03782 -0.00446 -0.00397
Cl6 -0.00235 0.00086 -0.00009
Cl7 -0.00463 0.00122 -0.00146
Cl8 0.00000 0.00067 -0.00043
Cl9 0.00004 -0.00008 0.00063
Cl10 -0.00022 -0.00171 0.00033
Cl11 -0.00019 0.00093 -0.00070
Cl12 -0.00025 0.00038 -0.00013
Cl13 -0.00017 0.00022 0.00037
Cl14 -0.00011 -0.00052 -0.00081
Np1 0.00052 0.00007 -0.00057
Np2 0.00150 0.00303 -0.00014
Np3 0.00122 0.00026 0.00251
Np4 0.09903 0.00689 -0.00641
Np5 0.00007 0.00101 -0.00020
Np6 0.00054 0.00074 0.00013
Np7 0.00002 -0.00074 0.00121
Np8 0.00023 0.00048 0.00057

Np4 moved by 0.00000 0.01500 -0.00007; energy -136311.162988
P1 -0.00084 -0.00911 -0.00655
P2 0.01649 0.03676 0.01516
P3 -0.00885 0.01144 0.01189
P4 -0.00056 -0.00009 -0.00154
P5 0.00074 0.00032 0.00027
P6 -0.00045 -0.00187 -0.00125
Cl1 0.00019 -0.00353 0.00308
Cl2 -0.00009 -0.00762 0.00174
Cl3 -0.00009 -0.00387 -0.00330
Cl4 -0.00016 -0.00731 -0.00299
Cl5 0.00164 0.05134 0.02152
Cl6 -0.00017 0.01535 -0.01089
Cl7 -0.00049 0.00672 -0.00898
Cl8 -0.00004 0.00242 -0.00269
Cl9 0.00007 0.00164 -0.00003
Cl10 0.00027 -0.00256 -0.00149
Cl11 -0.00023 0.00124 -0.00089
Cl12 -0.00024 -0.00023 -0.00001
Cl13 -0.00021 0.00012 0.00275
Cl14 -0.00001 -0.00055 0.00021
Np1 -0.00010 0.03275 -0.00841
Np2 -0.00012 0.01280 0.01518
Np3 -0.00093 0.02398 -0.00644
Np4 -0.00684 -0.16110 -0.01929
Np5 0.00019 -0.00193 -0.00208
Np6 0.00035 0.00371 0.00383
Np7 0.00016 -0.00300 0.00195
Np8 0.00034 0.00217 -0.00078

Np4 moved by 0.00000 -0.01500 0.00007; energy -136311.162979
P1 0.00229 0.00772 0.00563
P2 -0.01838 -0.03436 -0.01484
P3 0.01012 -0.01382 -0.01357
P4 -0.00074 -0.00162 0.00057
P5 0.00164 0.00039 -0.00027
P6 -0.00095 -0.00040 -0.00032
Cl1 -0.00051 0.00456 -0.00362
Cl2 -0.00003 0.00735 -0.00043
Cl3 -0.00014 0.00125 0.00517
Cl4 0.00058 0.00920 0.00169
Cl5 -0.00137 -0.05183 -0.02254
Cl6 0.00043 -0.01492 0.01090
Cl7 0.00056 -0.00828 0.00810
Cl8 0.00037 -0.00142 0.00216
Cl9 0.00004 -0.00190 0.00135
Cl10 -0.00006 -0.00009 0.00334
Cl11 -0.00016 0.00061 -0.00039
Cl12 -0.00023 0.00111 -0.00019
Cl13 -0.00006 0.00018 -0.00237
Cl14 0.00000 -0.00047 -0.00175
Np1 -0.00013 -0.03089 0.00781
Np2 -0.00086 -0.01125 -0.01521
Np3 0.00095 -0.02461 0.00849
Np4 0.00602 0.16127 0.02069
Np5 0.00005 0.00396 0.00145
Np6 0.00069 -0.00239 -0.00396
Np7 -0.00019 0.00205 0.00011
Np8 0.00011 -0.00142 0.00197

Np4 moved by 0.00000 0.00261 0.01477; energy -136311.163236
P1 0.00171 -0.00534 0.00498
P2 0.00632 0.01501 -0.00248
P3 -0.01643 0.01422 0.05373
P4 -0.00081 -0.00183 -0.00296
P5 0.00088 0.00054 -0.00042
P6 -0.00041 -0.00195 -0.00192
Cl1 0.00032 -0.00008 0.00340
Cl2 0.00008 0.00083 0.00009
Cl3 -0.00013 -0.00360 -0.00144
Cl4 -0.00028 -0.00042 0.00257
Cl5 0.00400 0.02353 0.02214
Cl6 0.00001 -0.00048 0.03565
Cl7 0.00035 -0.00240 0.01698
Cl8 0.00022 0.00217 -0.00335
Cl9 0.00015 -0.00055 -0.00217
Cl10 0.00000 -0.00232 -0.00186
Cl11 -0.00022 -0.00022 -0.00275
Cl12 -0.00019 0.00063 -0.00144
Cl13 -0.00014 0.00005 -0.00323
Cl14 0.00002 0.00038 -0.00260
Np1 -0.00046 0.00177 -0.01169
Np2 0.00068 0.01375 0.01387
Np3 -0.00195 -0.01059 -0.01629
Np4 0.00550 -0.04834 -0.12164
Np5 0.00012 0.00209 0.00801
Np6 0.00044 0.00449 0.00332
Np7 0.00009 -0.00074 0.00719
Np8 0.00017 -0.00059 0.00428

Np4 moved by 0.00000 -0.00261 -0.01477; energy -136311.163221
P1 -0.00033 0.00375 -0.00589
P2 -0.00867 -0.01445 0.00222
P3 0.01699 -0.01572 -0.05365
P4 -0.00056 0.00011 0.00196
P5 0.00172 0.00022 0.00054
P6 -0.00096 -0.00030 0.00037
Cl1 -0.00062 0.00109 -0.00396
Cl2 -0.00018 -0.00128 0.00120
Cl3 -0.00006 0.00104 0.00327
Cl4 0.00069 0.00206 -0.00384
Cl5 -0.00357 -0.02307 -0.02207
Cl6 0.00035 0.00175 -0.03688
Cl7 -0.00035 0.00073 -0.01809
Cl8 0.00010 -0.00117 0.00283
Cl9 -0.00002 0.00006 0.00350
Cl10 0.00021 -0.00035 0.00370
Cl11 -0.00020 0.00186 0.00150
Cl12 -0.00021 0.00019 0.00125
Cl13 -0.00017 0.00023 0.00366
Cl14 -0.00001 -0.00160 0.00097
Np1 0.00023 0.00072 0.01108
Np2 -0.00168 -0.01215 -0.01388
Np3 0.00194 0.00964 0.01849
Np4 -0.00520 0.04812 0.12203
Np5 0.00011 0.00043 -0.00863
Np6 0.00047 -0.00324 -0.00338
Np7 -0.00013 -0.00019 -0.00508
Np8 0.00014 0.00153 -0.00325
```

The force constants are Φ(iα, jβ) = −ΔF(jβ)/Δu(iα), with the forces at rest taken off. In the first cell the force on P1 changes by -0.06721 eV/Å along its shift, so its spring that way is 0.06721/0.015 = 4.481 eV/Å² from this one sense. The two senses are averaged, and symmetry supplies the other atoms.

An exact Φ is symmetric, and each row sums to zero over the atoms, since moving the whole crystal costs nothing. The raw one is asymmetric by 0.0074 eV/Å² in root mean square and 0.089 at most, and its sums miss zero by up to 0.0008. Both faults were taken out. That repair, weighted by the masses and applied to a mode's eigenvector, measures the mode's noise, which is taken as no less than the root-mean-square asymmetry divided by the mode's mean mass, weighted by the squared displacements. For the lowest mode its size is 0.000269 eV/Å²/amu, which is worth 521.47 × √0.000269 = 8.5 cm⁻¹. A mode whose frequency is under its own noise can't be told from zero.

Each site's own block of Φ gives the springs that hold it when all other atoms stand still, and the frequencies at which it would rattle alone:

| Site | Atoms | Principal springs (eV/Å²) | Lone frequencies (cm⁻¹) |
| --- | --- | --- | --- |
| P1 | 2 | 4.17 6.08 16.86 | 191 231 385 |
| P2 | 2 | 4.81 12.70 17.93 | 205 334 397 |
| P3 | 2 | 4.86 7.55 14.67 | 207 257 359 |
| Cl1 | 2 | 1.04 3.76 5.44 | 89 170 204 |
| Cl2 | 2 | 2.94 3.65 5.86 | 150 167 212 |
| Cl3 | 2 | 1.98 4.43 6.97 | 123 184 231 |
| Cl4 | 2 | 3.87 4.53 5.99 | 172 186 214 |
| Cl5 | 2 | 1.61 4.29 5.79 | 111 181 211 |
| Cl6 | 2 | 1.05 3.13 5.33 | 90 155 202 |
| Cl7 | 2 | 3.08 3.45 6.09 | 154 163 216 |
| Np1 | 2 | 5.85 6.61 7.57 | 82 87 93 |
| Np2 | 2 | 5.30 6.14 10.69 | 78 84 111 |
| Np3 | 2 | 5.93 7.75 11.69 | 82 94 116 |
| Np4 | 2 | 6.32 7.73 11.33 | 85 94 114 |

### The modes

Where an element has no stable isotope, one isotope's mass is used: Np-237. Dividing Φ by the square roots of the two masses gives the dynamical matrix, whose eigenvalues are the squared frequencies. Three are the crystal's rigid translations, which leaves 81 optical modes. The matrix was first split by the point group's representations, so that each mode has a label however close two frequencies lie. By symmetry the optical modes are 40A′ + 41A″, allowed in both Raman and infrared spectra.

For the highest mode the eigenvalue is 0.9580 eV/Å²/amu, and 521.47 × √0.9580 = 510.4 cm⁻¹. These are transverse frequencies, without the field of a long polar wave. The number of atoms that take part is the inverse of the sum of the squares of their shares of the kinetic energy.

| Mode | cm⁻¹ | THz | Symmetry | Allowed in | Atoms taking part | Kinetic energy and motion |
| --- | --- | --- | --- | --- | --- | --- |
| 1 | 19.8 | 0.59 | A″ | Raman and infrared | 12.0 | Np 79% |
| 2 | 23.9 | 0.72 | A′ | Raman and infrared | 12.2 | Np 77%, Cl 16% |
| 3 | 32.4 | 0.97 | A′ | Raman and infrared | 9.5 | Np 81%, Cl 16% |
| 4 | 35.4 | 1.06 | A″ | Raman and infrared | 10.1 | Np 77%, Cl 18% |
| 5 | 36.4 | 1.09 | A″ | Raman and infrared | 5.8 | Np 78%, Cl 20% |
| 6 | 45.3 | 1.36 | A″ | Raman and infrared | 7.4 | Np 81% |
| 7 | 46.2 | 1.38 | A′ | Raman and infrared | 10.9 | Np 80%, Cl 15% |
| 8 | 50.9 | 1.53 | A″ | Raman and infrared | 6.5 | Np 85% |
| 9 | 51.6 | 1.55 | A′ | Raman and infrared | 6.2 | Np 84% |
| 10 | 55.2 | 1.66 | A′ | Raman and infrared | 10.4 | Np 86% |
| 11 | 56.7 | 1.70 | A″ | Raman and infrared | 9.1 | Np 86% |
| 12 | 58.1 | 1.74 | A′ | Raman and infrared | 9.0 | Np 84% |
| 13 | 61.4 | 1.84 | A″ | Raman and infrared | 7.9 | Np 86% |
| 14 | 61.8 | 1.85 | A′ | Raman and infrared | 7.8 | Np 84% |
| 15 | 63.8 | 1.91 | A″ | Raman and infrared | 8.5 | Np 86% |
| 16 | 71.7 | 2.15 | A″ | Raman and infrared | 11.9 | Np 51%, Cl 49% |
| 17 | 76.6 | 2.30 | A′ | Raman and infrared | 11.2 | Np 65%, Cl 34% |
| 18 | 80.1 | 2.40 | A′ | Raman and infrared | 7.0 | Cl 65%, Np 34% |
| 19 | 80.2 | 2.41 | A″ | Raman and infrared | 7.3 | Np 89% |
| 20 | 84.9 | 2.55 | A′ | Raman and infrared | 7.7 | Np 85% |
| 21 | 88.5 | 2.65 | A″ | Raman and infrared | 6.1 | Cl 66%, Np 34% |
| 22 | 90.0 | 2.70 | A′ | Raman and infrared | 6.3 | Cl 69%, Np 29% |
| 23 | 90.1 | 2.70 | A″ | Raman and infrared | 3.0 | Cl 85% |
| 24 | 91.3 | 2.74 | A′ | Raman and infrared | 10.7 | Cl 61%, Np 36% |
| 25 | 92.7 | 2.78 | A″ | Raman and infrared | 10.6 | Np 69%, Cl 28% |
| 26 | 103.4 | 3.10 | A″ | Raman and infrared | 7.3 | Cl 68%, Np 32% |
| 27 | 105.9 | 3.18 | A′ | Raman and infrared | 7.8 | Cl 60%, Np 39% |
| 28 | 117.1 | 3.51 | A′ | Raman and infrared | 4.6 | Cl 85% |
| 29 | 119.3 | 3.58 | A″ | Raman and infrared | 4.8 | Cl 90% |
| 30 | 130.7 | 3.92 | A″ | Raman and infrared | 6.9 | Cl 81%; stretches Np–Cl |
| 31 | 133.0 | 3.99 | A′ | Raman and infrared | 5.1 | Cl 88%; stretches Np–Cl |
| 32 | 146.8 | 4.40 | A′ | Raman and infrared | 11.3 | Cl 54%, P 39% |
| 33 | 149.8 | 4.49 | A″ | Raman and infrared | 13.0 | Cl 54%, P 42% |
| 34 | 154.6 | 4.64 | A′ | Raman and infrared | 3.5 | Cl 92%; stretches Np–Cl |
| 35 | 154.8 | 4.64 | A″ | Raman and infrared | 10.9 | Cl 83%; stretches Np–Cl |
| 36 | 155.2 | 4.65 | A″ | Raman and infrared | 4.0 | Cl 87%; stretches Np–Cl |
| 37 | 159.1 | 4.77 | A′ | Raman and infrared | 10.0 | Cl 77%; stretches Np–Cl |
| 38 | 163.1 | 4.89 | A″ | Raman and infrared | 10.6 | Cl 72%, P 16%; stretches Np–Cl |
| 39 | 165.0 | 4.95 | A′ | Raman and infrared | 14.3 | Cl 45%, P 39%, Np 16%; stretches Np–Cl and Np–P |
| 40 | 165.3 | 4.95 | A′ | Raman and infrared | 11.0 | Cl 64%, P 23%; stretches Np–Cl |
| 41 | 168.7 | 5.06 | A″ | Raman and infrared | 7.7 | Cl 83%; stretches Np–Cl |
| 42 | 170.4 | 5.11 | A′ | Raman and infrared | 14.8 | Cl 82%; stretches Np–Cl |
| 43 | 173.9 | 5.21 | A″ | Raman and infrared | 10.9 | Cl 58%, P 32% |
| 44 | 175.4 | 5.26 | A″ | Raman and infrared | 4.4 | Cl 88%; stretches Np–Cl |
| 45 | 177.1 | 5.31 | A′ | Raman and infrared | 4.6 | Cl 93%; stretches Np–Cl |
| 46 | 179.1 | 5.37 | A″ | Raman and infrared | 15.6 | Cl 73%, P 20%; stretches Np–Cl |
| 47 | 180.6 | 5.41 | A′ | Raman and infrared | 11.5 | Cl 61%, P 33%; stretches Np–Cl and Np–P |
| 48 | 183.4 | 5.50 | A′ | Raman and infrared | 13.0 | Cl 74%, P 21%; stretches Np–Cl and Np–P |
| 49 | 185.6 | 5.56 | A″ | Raman and infrared | 12.5 | Cl 70%, P 24%; stretches Np–Cl and Np–P |
| 50 | 191.1 | 5.73 | A′ | Raman and infrared | 6.8 | Cl 93%; stretches Np–Cl |
| 51 | 191.5 | 5.74 | A″ | Raman and infrared | 8.7 | Cl 85%; stretches Np–Cl |
| 52 | 197.2 | 5.91 | A′ | Raman and infrared | 15.6 | Cl 85%; stretches Np–Cl |
| 53 | 198.6 | 5.95 | A′ | Raman and infrared | 7.6 | Cl 87%; stretches Np–Cl |
| 54 | 198.6 | 5.95 | A″ | Raman and infrared | 6.5 | Cl 93%; stretches Np–Cl |
| 55 | 200.6 | 6.01 | A′ | Raman and infrared | 15.2 | Cl 71%, P 22%; stretches Np–Cl |
| 56 | 204.0 | 6.11 | A″ | Raman and infrared | 11.3 | Cl 75%, P 16%; stretches Np–Cl |
| 57 | 205.6 | 6.17 | A″ | Raman and infrared | 14.1 | Cl 65%, P 26%; stretches Np–Cl |
| 58 | 207.9 | 6.23 | A′ | Raman and infrared | 10.5 | P 66%, Cl 27%; shifts P₃ groups, stretching Np–P |
| 59 | 208.7 | 6.26 | A″ | Raman and infrared | 10.8 | P 70%, Cl 23%; shifts P₃ groups, stretching Np–P |
| 60 | 209.5 | 6.28 | A′ | Raman and infrared | 17.8 | Cl 65%, P 27%; stretches Np–Cl and Np–P |
| 61 | 215.2 | 6.45 | A″ | Raman and infrared | 12.0 | Cl 69%, P 23%; stretches Np–Cl |
| 62 | 215.9 | 6.47 | A′ | Raman and infrared | 8.1 | Cl 85%; stretches Np–Cl |
| 63 | 216.8 | 6.50 | A″ | Raman and infrared | 12.5 | P 48%, Cl 47%; stretches Np–P and Np–Cl |
| 64 | 217.7 | 6.53 | A′ | Raman and infrared | 11.2 | P 59%, Cl 34%; stretches Np–P |
| 65 | 219.5 | 6.58 | A″ | Raman and infrared | 11.3 | Cl 77%; stretches Np–Cl |
| 66 | 223.3 | 6.70 | A′ | Raman and infrared | 11.0 | Cl 76%; stretches Np–Cl |
| 67 | 232.7 | 6.98 | A″ | Raman and infrared | 14.5 | Cl 55%, P 41%; stretches Np–Cl and Np–P |
| 68 | 237.7 | 7.13 | A′ | Raman and infrared | 7.2 | P 74%, Cl 23%; stretches Np–P |
| 69 | 239.9 | 7.19 | A″ | Raman and infrared | 5.3 | P 79%; turns P₃ groups, stretching Np–P |
| 70 | 240.0 | 7.19 | A′ | Raman and infrared | 8.5 | P 82%; stretches Np–P |
| 71 | 241.7 | 7.25 | A″ | Raman and infrared | 14.8 | Cl 48%, P 42%; stretches Np–Cl and Np–P |
| 72 | 250.5 | 7.51 | A″ | Raman and infrared | 11.0 | Cl 86%; stretches Np–Cl |
| 73 | 251.3 | 7.53 | A′ | Raman and infrared | 7.7 | Cl 93%; stretches Np–Cl |
| 74 | 253.9 | 7.61 | A′ | Raman and infrared | 6.8 | Cl 84%; stretches Np–Cl |
| 75 | 258.3 | 7.75 | A″ | Raman and infrared | 7.7 | Cl 82%; stretches Np–Cl |
| 76 | 278.6 | 8.35 | A′ | Raman and infrared | 4.3 | P 86%; stretches Np–P |
| 77 | 280.2 | 8.40 | A″ | Raman and infrared | 4.5 | P 86%; stretches Np–P |
| 78 | 465.4 | 13.95 | A′ | Raman and infrared | 5.8 | P 100%; stretches P–P symmetrically |
| 79 | 465.5 | 13.95 | A″ | Raman and infrared | 5.8 | P 100%; stretches P–P symmetrically |
| 80 | 510.3 | 15.30 | A′ | Raman and infrared | 4.8 | P 100%; stretches P–P out of phase |
| 81 | 510.4 | 15.30 | A″ | Raman and infrared | 4.8 | P 100%; stretches P–P out of phase |

The eigenvectors of the lowest and highest modes follow, weighted by mass and of unit length, with one partner of any degenerate set:

| Atom | 20 cm⁻¹ (A″) | 24 cm⁻¹ (A′) | 32 cm⁻¹ (A′) | 510 cm⁻¹ (A′) | 510 cm⁻¹ (A″) |
| --- | --- | --- | --- | --- | --- |
| P1 | -0.001 0.111 0.020 | -0.102 0.000 -0.003 | 0.006 -0.006 -0.034 | 0.056 0.362 0.121 | 0.056 0.364 0.121 |
| P2 | 0.002 0.107 0.034 | -0.097 -0.003 0.000 | -0.006 -0.027 0.054 | -0.025 -0.513 0.102 | -0.025 -0.513 0.102 |
| P3 | -0.001 0.108 0.035 | -0.107 -0.004 -0.001 | -0.009 0.038 0.107 | -0.036 0.164 -0.216 | -0.036 0.164 -0.215 |
| P4 | -0.001 -0.111 -0.020 | 0.102 0.000 -0.003 | -0.006 -0.006 -0.034 | -0.056 0.362 0.121 | 0.056 -0.364 -0.121 |
| P5 | 0.002 -0.107 -0.034 | 0.097 -0.003 0.000 | 0.006 -0.027 0.054 | 0.025 -0.513 0.102 | -0.025 0.513 -0.102 |
| P6 | -0.001 -0.108 -0.035 | 0.107 -0.004 -0.001 | 0.009 0.038 0.107 | 0.036 0.164 -0.216 | -0.036 -0.164 0.215 |
| Cl1 | -0.003 0.007 -0.018 | -0.073 0.006 0.001 | 0.007 0.007 0.030 | -0.003 -0.001 0.006 | -0.002 0.003 -0.008 |
| Cl2 | 0.002 0.082 0.026 | -0.121 -0.002 0.006 | -0.002 0.032 -0.116 | -0.002 -0.004 -0.009 | -0.002 -0.004 -0.009 |
| Cl3 | -0.002 -0.085 -0.026 | 0.105 -0.010 -0.003 | -0.001 0.140 -0.002 | 0.000 0.005 0.001 | 0.000 -0.004 0.000 |
| Cl4 | 0.002 0.113 0.051 | -0.134 0.003 0.007 | -0.009 -0.036 -0.120 | -0.002 -0.009 0.009 | -0.002 -0.009 0.009 |
| Cl5 | 0.002 0.111 0.030 | -0.115 -0.001 -0.005 | -0.014 -0.013 0.082 | 0.002 -0.006 0.000 | 0.002 -0.007 0.000 |
| Cl6 | -0.002 0.081 0.050 | -0.053 0.005 -0.002 | -0.012 -0.099 0.091 | 0.000 -0.003 -0.002 | 0.000 -0.001 0.003 |
| Cl7 | 0.003 0.116 0.051 | -0.129 0.001 0.000 | -0.011 -0.027 0.021 | 0.000 -0.013 0.000 | 0.000 -0.013 0.000 |
| Cl8 | -0.003 -0.007 0.018 | 0.073 0.006 0.001 | -0.007 0.007 0.030 | 0.003 -0.001 0.006 | -0.002 -0.003 0.008 |
| Cl9 | 0.002 -0.082 -0.026 | 0.121 -0.002 0.006 | 0.002 0.032 -0.116 | 0.002 -0.004 -0.009 | -0.002 0.004 0.009 |
| Cl10 | -0.002 0.085 0.026 | -0.105 -0.010 -0.003 | 0.001 0.140 -0.002 | 0.000 0.005 0.001 | 0.000 0.004 0.000 |
| Cl11 | 0.002 -0.113 -0.051 | 0.134 0.003 0.007 | 0.009 -0.036 -0.120 | 0.002 -0.009 0.009 | -0.002 0.009 -0.009 |
| Cl12 | 0.002 -0.111 -0.030 | 0.115 -0.001 -0.005 | 0.014 -0.013 0.082 | -0.002 -0.006 0.000 | 0.002 0.007 0.000 |
| Cl13 | -0.002 -0.081 -0.050 | 0.053 0.005 -0.002 | 0.012 -0.099 0.091 | 0.000 -0.003 -0.002 | 0.000 0.001 -0.003 |
| Cl14 | 0.003 -0.116 -0.051 | 0.129 0.001 0.000 | 0.011 -0.027 0.021 | 0.000 -0.013 0.000 | 0.000 0.013 0.000 |
| Np1 | 0.008 0.327 0.150 | -0.360 0.000 0.020 | -0.023 -0.006 -0.410 | 0.001 -0.004 -0.001 | 0.001 -0.005 -0.001 |
| Np2 | -0.007 0.304 0.051 | -0.308 -0.011 -0.011 | 0.001 0.231 0.062 | 0.001 -0.011 0.002 | 0.001 -0.010 0.003 |
| Np3 | -0.005 0.253 0.082 | -0.255 0.013 0.002 | 0.021 -0.214 -0.049 | -0.005 0.004 -0.018 | -0.005 0.002 -0.017 |
| Np4 | 0.004 0.296 0.098 | -0.310 0.000 -0.012 | -0.049 -0.014 0.357 | 0.008 0.019 0.012 | 0.008 0.019 0.011 |
| Np5 | 0.008 -0.327 -0.150 | 0.360 0.000 0.020 | 0.023 -0.006 -0.410 | -0.001 -0.004 -0.001 | 0.001 0.005 0.001 |
| Np6 | -0.007 -0.304 -0.051 | 0.308 -0.012 -0.011 | -0.001 0.231 0.062 | -0.001 -0.011 0.002 | 0.001 0.010 -0.003 |
| Np7 | -0.005 -0.253 -0.082 | 0.255 0.013 0.002 | -0.021 -0.214 -0.049 | 0.005 0.004 -0.018 | -0.005 -0.002 0.017 |
| Np8 | 0.004 -0.296 -0.098 | 0.310 0.000 -0.012 | 0.049 -0.014 0.357 | -0.008 0.019 0.012 | 0.008 -0.019 -0.011 |

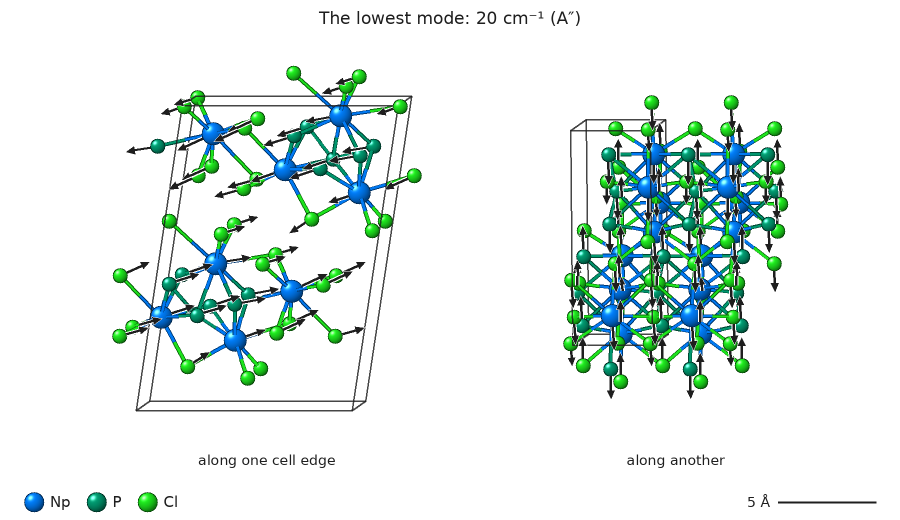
The lowest mode of polymorph S3 of Np4P3Cl7, at 20 cm⁻¹ (A″). Its kinetic energy and motion: Np 79%. The arrows give the atoms' displacements, much enlarged and seen along two edges of the cell. Those under 15% of the largest are left out.

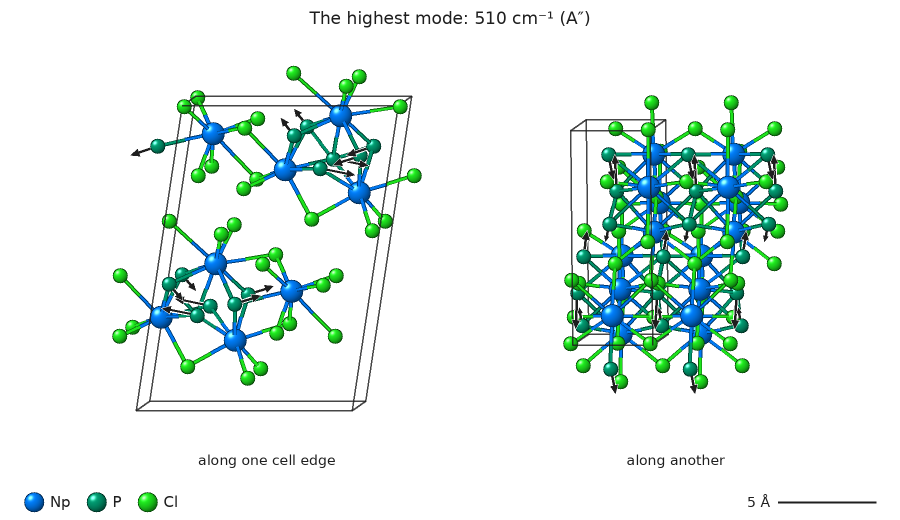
The highest mode of polymorph S3 of Np4P3Cl7, at 510 cm⁻¹ (A″). Its kinetic energy and motion: P 100%; stretches P–P out of phase. The arrows give the atoms' displacements, much enlarged and seen along two edges of the cell. Those under 15% of the largest are left out.

### Convergence and error bars

To test the settings, a mode was frozen in, by 0.03 Å for the atom that moves most, in both senses. The table has its normal coordinate Q in Å √amu, and the returned forces projected on it, in eV/(Å √amu). The frequency is 521.47 times the root of (F₋ − F₊)/2Q.

| Mode | k-mesh | Cutoff (eV) | Q | F₊ | F₋ | cm⁻¹ |
| --- | --- | --- | --- | --- | --- | --- |
| 62 cm⁻¹ (A′) | 7×3×2 | 500 | 0.99132 | -0.014206 | 0.013632 | 61.79 |
| 62 cm⁻¹ (A′) | 11×4×3 | 500 | 0.99132 | -0.014260 | 0.013594 | 61.81 |
| 62 cm⁻¹ (A′) | 7×3×2 | 650 | 0.99132 | -0.014182 | 0.013655 | 61.79 |
| 510 cm⁻¹ (A″) | 7×3×2 | 500 | 0.31887 | -0.306905 | 0.306886 | 511.58 |
| 510 cm⁻¹ (A″) | 11×4×3 | 500 | 0.31887 | -0.306788 | 0.306783 | 511.49 |
| 510 cm⁻¹ (A″) | 7×3×2 | 650 | 0.31887 | -0.306902 | 0.306892 | 511.59 |

So the mode at 62 cm⁻¹ (A′) moves by 0.02 for the finer mesh, 0.00 for the higher cutoff, 0.05 for freezing the mode in place of single atoms and 1.57 for the noise in the force constants, which add in quadrature to ±1.6 cm⁻¹.

So the mode at 510 cm⁻¹ (A″) moves by 0.09 for the finer mesh, 0.00 for the higher cutoff, 1.19 for freezing the mode in place of single atoms and 0.11 for the noise in the force constants, which add in quadrature to ±1.2 cm⁻¹.

The error bars are numerical, and rounded up. They leave out the functional's own error, which is usually the larger, and all effects of temperature.

### Against the learned potential

The search kept no frequencies for this cell, so they can't be compared.


```
Our DFT code, r²SCAN+rVV10+U with spin, the search for a lower electronic state: 28 atoms (Pc at rest), 4×2×1 k-points, 500 eV, 12.9 min on one NVIDIA H100 GPU
Our DFT code, r²SCAN+rVV10+U with spin, a relaxation of the cell and the atoms: 28 atoms (Pc at rest), 7×3×2 k-points, 500 eV, 10.7 min on one NVIDIA H100 GPU
Our DFT code, r²SCAN+rVV10+U with spin, the forces and stress at rest: 28 atoms (Pc at rest), 7×3×2 k-points, 500 eV, 36 s on one NVIDIA H100 GPU
Our DFT code, r²SCAN+rVV10+U with spin, the forces of a displaced cell: 28 atoms (Pc at rest), 7×3×2 k-points, 500 eV, 41 s (median of 84 runs) on one NVIDIA H100 GPU
Our DFT code, r²SCAN+rVV10+U with spin, the forces of a frozen mode: 28 atoms (Pc at rest), 7×3×2 k-points, 500 eV, 93 s (median of 4 runs) on one NVIDIA H100 GPU
Our DFT code, r²SCAN+rVV10+U with spin, the forces of a frozen mode: 28 atoms (Pc at rest), 11×4×3 k-points, 500 eV, 3.6 min (median of 4 runs) on one NVIDIA H100 GPU
Our DFT code, r²SCAN+rVV10+U with spin, the forces of a frozen mode: 28 atoms (Pc at rest), 7×3×2 k-points, 650 eV, 112 s (median of 4 runs) on one NVIDIA H100 GPU
```

### Limits

Only Γ was calculated, so these modes say nothing of distortions that enlarge the cell. They are harmonic, at 0 K.

## Optical properties of Np4P3Cl7 in polymorph S3

It is one ordered structure, in space group Pc.

#### Set-up

The cell has 28 atoms, and these vectors in Å, which fix the axes x, y and z and all fractional coordinates: a₁ = (3.9997, 0.0000, 0.0051); a₂ = (-0.0004, 11.0876, -0.0552); a₃ = (-0.0199, -2.7354, 15.7332). The ground state is that of r²SCAN+rVV10 in VASP, at 600 eV on a 4×2×1 mesh, with 248 valence electrons. A Hubbard U − J of 2.2 eV on the f shell of Np is added, as calculated in VASP for this composition, from linear response, and the structure is kept as it was relaxed, without a U and with the relaxation's own spins. The spins are in the lowest collinear order that was found for a cell of 28 atoms, with opposed sublattices.

```
       N       E                     dE             d eps       ncg     rms          rms(c)
DAV:   1     0.239848917916E+04    0.23985E+04   -0.10979E+05  4224   0.160E+03
DAV:   2    -0.209095291338E+03   -0.26076E+04   -0.24094E+04  4568   0.410E+02
DAV:   3    -0.788877938634E+03   -0.57978E+03   -0.49074E+03  4816   0.186E+02
DAV:   4    -0.869336832153E+03   -0.80459E+02   -0.77769E+02  5680   0.624E+01
DAV:   5    -0.874495503127E+03   -0.51587E+01   -0.51257E+01  7528   0.163E+01
DAV:   6    -0.874782693405E+03   -0.28719E+00   -0.28687E+00  7712   0.296E+00    0.358E+01
DAV:   7    -0.823409631510E+03    0.51373E+02   -0.37253E+01  6016   0.143E+01    0.474E+01
DAV:   8    -0.821267851047E+03    0.21418E+01   -0.46647E+00  6528   0.734E+00    0.432E+01
DAV:   9    -0.820606010114E+03    0.66184E+00   -0.13956E+00  6960   0.274E+00    0.365E+01
DAV:  10    -0.836175111514E+03   -0.15569E+02   -0.36756E+01  6688   0.163E+01    0.561E+01
DAV:  11    -0.842631685212E+03   -0.64566E+01   -0.75448E+00  6504   0.731E+00    0.539E+01
DAV:  12    -0.837961004763E+03    0.46707E+01   -0.33101E+00  6760   0.667E+00    0.487E+01
DAV:  13    -0.833391220599E+03    0.45698E+01   -0.37665E+01  6872   0.746E+00    0.261E+01
DAV:  14    -0.836257833049E+03   -0.28666E+01   -0.54781E+00  6200   0.498E+00    0.372E+01
DAV:  15    -0.834934473472E+03    0.13234E+01   -0.59426E-01  7336   0.335E+00    0.334E+01
DAV:  16    -0.834270044469E+03    0.66443E+00   -0.95523E+00  7096   0.501E+00    0.172E+01
DAV:  17    -0.834935772824E+03   -0.66573E+00   -0.33425E-01  5664   0.169E+00    0.177E+01
DAV:  18    -0.836726035524E+03   -0.17903E+01   -0.12462E+00  7272   0.268E+00    0.155E+01
DAV:  19    -0.838892019598E+03   -0.21660E+01   -0.19999E+00  7152   0.425E+00    0.117E+01
DAV:  20    -0.840811270183E+03   -0.19193E+01   -0.32239E+00  7088   0.394E+00    0.908E+00
DAV:  21    -0.842054313262E+03   -0.12430E+01   -0.71175E-01  6728   0.259E+00    0.824E+00
DAV:  22    -0.844328404585E+03   -0.22741E+01   -0.17205E+00  7216   0.374E+00    0.694E+00
DAV:  23    -0.845419269096E+03   -0.10909E+01   -0.15419E+00  7960   0.651E+00    0.513E+00
DAV:  24    -0.845832089029E+03   -0.41282E+00   -0.64113E-01  6928   0.318E+00    0.446E+00
DAV:  25    -0.847054358094E+03   -0.12223E+01   -0.36778E-01  7968   0.377E+00    0.377E+00
DAV:  26    -0.847323729418E+03   -0.26937E+00   -0.46936E-01  7600   0.375E+00    0.289E+00
DAV:  27    -0.847536768769E+03   -0.21304E+00   -0.21222E-01  7160   0.239E+00    0.210E+00
DAV:  28    -0.847660130707E+03   -0.12336E+00   -0.15248E-01  7744   0.194E+00    0.153E+00
DAV:  29    -0.847749020435E+03   -0.88890E-01   -0.87414E-02  7456   0.140E+00    0.134E+00
DAV:  30    -0.847796210996E+03   -0.47191E-01   -0.25514E-02  7176   0.669E-01    0.137E+00
DAV:  31    -0.847836014754E+03   -0.39804E-01   -0.87015E-03  7848   0.589E-01    0.126E+00
DAV:  32    -0.847905303012E+03   -0.69288E-01   -0.47596E-02  7656   0.172E+00    0.929E-01
DAV:  33    -0.847920718351E+03   -0.15415E-01   -0.43591E-02  7392   0.106E+00    0.669E-01
DAV:  34    -0.847932183235E+03   -0.11465E-01   -0.14977E-02  7864   0.502E-01    0.571E-01
DAV:  35    -0.847944113693E+03   -0.11930E-01   -0.38778E-03  7624   0.452E-01    0.521E-01
DAV:  36    -0.847976613746E+03   -0.32500E-01   -0.25400E-02  7376   0.114E+00    0.456E-01
DAV:  37    -0.847983341074E+03   -0.67273E-02   -0.13285E-02  6704   0.399E-01    0.451E-01
DAV:  38    -0.847993247502E+03   -0.99064E-02   -0.21270E-03  7856   0.246E-01    0.434E-01
DAV:  39    -0.848015170208E+03   -0.21923E-01   -0.58294E-03  7640   0.547E-01    0.415E-01
DAV:  40    -0.848025488202E+03   -0.10318E-01   -0.53866E-03  7400   0.363E-01    0.372E-01
DAV:  41    -0.848029332905E+03   -0.38447E-02   -0.14378E-03  7024   0.188E-01    0.337E-01
DAV:  42    -0.848036704156E+03   -0.73713E-02   -0.20189E-03  7536   0.357E-01    0.277E-01
DAV:  43    -0.848054552588E+03   -0.17848E-01   -0.13230E-02  7696   0.837E-01    0.215E-01
DAV:  44    -0.848059009446E+03   -0.44569E-02   -0.71432E-03  6968   0.270E-01    0.209E-01
DAV:  45    -0.848063451170E+03   -0.44417E-02   -0.85067E-04  7888   0.221E-01    0.196E-01
DAV:  46    -0.848069699229E+03   -0.62481E-02   -0.33366E-03  7552   0.386E-01    0.181E-01
DAV:  47    -0.848072325308E+03   -0.26261E-02   -0.20059E-03  6560   0.197E-01    0.182E-01
DAV:  48    -0.848073860006E+03   -0.15347E-02   -0.57064E-04  6896   0.153E-01    0.153E-01
DAV:  49    -0.848076309708E+03   -0.24497E-02   -0.14567E-03  7424   0.274E-01    0.112E-01
DAV:  50    -0.848077741469E+03   -0.14318E-02   -0.11649E-03  6992   0.141E-01    0.998E-02
DAV:  51    -0.848078869469E+03   -0.11280E-02   -0.27047E-04  6752   0.104E-01    0.938E-02
DAV:  52    -0.848079834925E+03   -0.96546E-03   -0.32880E-04  6848   0.109E-01    0.865E-02
DAV:  53    -0.848081102029E+03   -0.12671E-02   -0.38712E-04  7456   0.125E-01    0.804E-02
DAV:  54    -0.848081718352E+03   -0.61632E-03   -0.25504E-04  6696   0.798E-02    0.800E-02
DAV:  55    -0.848082526771E+03   -0.80842E-03   -0.14537E-04  6280   0.761E-02    0.792E-02
DAV:  56    -0.848084346422E+03   -0.18197E-02   -0.59991E-04  6856   0.169E-01    0.761E-02
DAV:  57    -0.848085221131E+03   -0.87471E-03   -0.47040E-04  6656   0.107E-01    0.719E-02
DAV:  58    -0.848085071092E+03    0.15004E-03   -0.90715E-05  4824   0.385E-02    0.721E-02
DAV:  59    -0.848085525448E+03   -0.45436E-03   -0.31668E-05  5072   0.487E-02    0.707E-02
DAV:  60    -0.848089413577E+03   -0.38881E-02   -0.29347E-03  7176   0.405E-01    0.685E-02
DAV:  61    -0.848089785412E+03   -0.37184E-03   -0.99942E-04  5776   0.694E-02    0.718E-02
DAV:  62    -0.848089021210E+03    0.76420E-03   -0.15563E-04  5592   0.909E-02    0.714E-02
DAV:  63    -0.848089222445E+03   -0.20124E-03   -0.28758E-05  4528   0.300E-02    0.705E-02
DAV:  64    -0.848090415805E+03   -0.11934E-02   -0.25528E-04  5616   0.126E-01    0.688E-02
DAV:  65    -0.848095207469E+03   -0.47917E-02   -0.54879E-03  7128   0.543E-01    0.705E-02
DAV:  66    -0.848096621019E+03   -0.14135E-02   -0.27972E-03  6584   0.170E-01    0.738E-02
DAV:  67    -0.848097494091E+03   -0.87307E-03   -0.24948E-04  6304   0.107E-01    0.732E-02
DAV:  68    -0.848097680759E+03   -0.18667E-03   -0.13677E-04  5200   0.365E-02    0.741E-02
DAV:  69    -0.848097465134E+03    0.21562E-03   -0.32440E-05  4632   0.353E-02    0.757E-02
DAV:  70    -0.848096510821E+03    0.95431E-03   -0.26404E-04  5808   0.119E-01    0.819E-02
DAV:  71    -0.848096387929E+03    0.12289E-03   -0.12003E-04  4928   0.288E-02    0.808E-02
DAV:  72    -0.848096174166E+03    0.21376E-03   -0.90683E-06  3416   0.291E-02    0.825E-02
DAV:  73    -0.848097006541E+03   -0.83238E-03   -0.12410E-04  5560   0.105E-01    0.794E-02
DAV:  74    -0.848099058516E+03   -0.20520E-02   -0.14002E-03  7064   0.262E-01    0.756E-02
DAV:  75    -0.848098585572E+03    0.47294E-03   -0.32996E-04  6016   0.854E-02    0.793E-02
DAV:  76    -0.848098591451E+03   -0.58784E-05   -0.10746E-05  3648   0.134E-02
   1 F= -.84809859E+03 E0= -.84809859E+03  d E =-.272394E-17  mag=     0.0003
```

Its density was then held while many empty bands were found on other meshes. ε₂ is the sum of the squared dipoles of all the vertical transitions at each energy, integrated by tetrahedra, and ε₁ follows from it by the Kramers–Kronig relation. This treats electrons and holes as independent, so it has no excitons, no local fields and no transitions that need a phonon. These are the optical run's main settings.

```
ENCUT = 600
NBANDS = 325
ISMEAR = -5
SIGMA = 0.03
ISPIN = 2
LDAU = True
LDAUL = -1 -1 3
LDAUU = 0.0 0.0 2.2
METAGGA = R2SCAN
LUSE_VDW = True
BPARAM = 11.95
CPARAM = 0.0093
ICHARG = 11
LOPTICS = True
OMEGAMAX = 120
NEDOS = 12001
CSHIFT = 1e-06
```

#### Convergence

On the 2×2×2 mesh VASP's real part begins with the static tensor:

```
  frequency dependent      REAL DIELECTRIC FUNCTION (independent particle, no local field effects) density-density
     E(ev)        X           Y           Z          XY          YZ          ZX
    0.000000    7.462292    7.202430    5.988126    0.000737    0.181256    0.004534
```

On the 5×2×2 mesh VASP's real part begins with the static tensor:

```
  frequency dependent      REAL DIELECTRIC FUNCTION (independent particle, no local field effects) density-density
     E(ev)        X           Y           Z          XY          YZ          ZX
    0.000000    7.199058    6.910418    5.858530   -0.000914    0.123472    0.003239
```

| Mesh | Distinct points | Bands | Complete to (eV) | Least direct gap (eV) | ε₁(0) along x | Along y | Along z | Mean |
| --- | --- | --- | --- | --- | --- | --- | --- | --- |
| 2×2×2 | 8 | 336 | 18.48 | 0.752 | 7.462 | 7.202 | 5.988 | 6.884 |
| 5×2×2 | 12 | 336 | 18.64 | 0.752 | 7.199 | 6.910 | 5.859 | 6.656 |

A run is complete up to its top band's lowest level, measured from the valence top. VASP rounds the number of bands up to suit its processors, so two meshes can have unlike numbers. The finer mesh is the one used from here on. As a check, the static limit was also summed directly from the dipoles at the mesh's points, as ε = 1 + (8π e²/V) Σ w r²/ΔE, where r² is the squared dipole as a mean over x, y and z, with e² = 14.400 eV Å, V = 697.12 Å³ and w each point's weight with its spins. That gives 6.692, against 6.656 from VASP. Up to 16 eV, where both runs are complete, this sum is 6.805 on the coarser mesh and 6.362 on the finer. The table shows how this sum and the oscillator strengths build up with the transitions' energy.

| Up to (eV) | ε₁(0) so far | Electrons' worth of strength |
| --- | --- | --- |
| 1 | 1.057 | 0.02 |
| 2 | 1.602 | 0.71 |
| 3 | 2.205 | 2.63 |
| 4 | 2.837 | 6.60 |
| 5 | 3.514 | 13.53 |
| 6 | 4.084 | 22.19 |
| 7 | 4.587 | 32.95 |
| 8 | 5.069 | 46.65 |
| 10 | 5.721 | 72.81 |
| 12 | 6.023 | 90.96 |
| 14 | 6.218 | 107.57 |
| 16 | 6.362 | 123.79 |
| 18 | 6.449 | 136.39 |
| 20 | 6.502 | 146.01 |
| 22 | 6.542 | 154.94 |
| 24 | 6.599 | 170.28 |
| 26 | 6.652 | 186.92 |
| 28 | 6.670 | 193.24 |
| 30 | 6.678 | 196.71 |
| all | 6.692 | 204.61 |

A complete set of bands would give about the cell's 248 electrons, so 43 are missing, all in transitions above 18.64 eV. One electron's strength at the energy ΔE adds (4π e² ħ²/mV)/ΔE² = 1.98 eV²/ΔE² to the static permittivity. So the permittivity here is too low, by at most 43 × 1.98/18.64² = 0.25, and by less as far as those transitions lie higher.

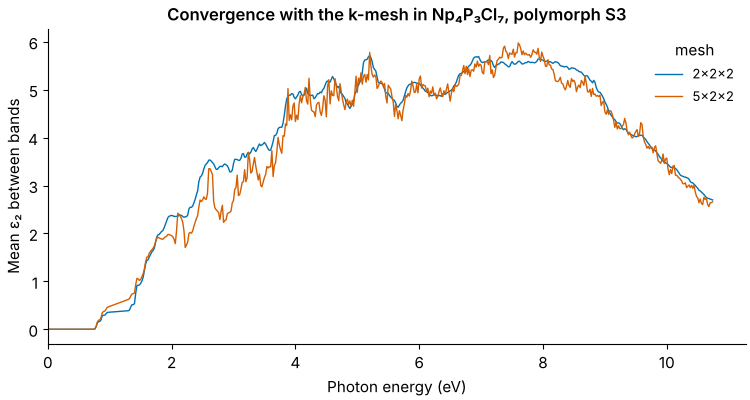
The mean ε₂ of transitions between bands on each k-mesh, as calculated, with no shift and no further smoothing.

#### The gap

The band edges were sought on the finer mesh and in a further run at the held density, at Γ and at the points where the band edges lay without a U. These are VASP's levels in eV round the gap, where the edges and the least direct gap lie.

```
 spin component 1
 k-point     1 :       0.0000    0.0000    0.0000
  band No.  band energies     occupation
    123       6.0414      1.00000
    124       6.1237      1.00000
    125       6.8755      0.00000
    126       6.9903      0.00000
```

So r²SCAN+rVV10+U has the valence top at Γ, spin 1 and the conduction bottom at Γ, spin 1, and its gap is 6.8755 − 6.1237 = 0.752 eV. The least direct gap is 0.752 eV, at Γ, spin 1.

The gap wasn't corrected in a hybrid functional, because the electrons didn't settle. All that follows has r²SCAN+rVV10+U's gap, which is probably too narrow.

Heavy atoms' orbitals make up part of the band edges, so r²SCAN+U was also run with spinors and spin–orbit coupling, self-consistently on a 3×1×1 mesh with the points where the band edges lay without a U added, and with the spins along z. These are the edges without the coupling, and then with it, where each level holds one electron.

```
 spin component 2
 k-point     3 :       0.0000   -0.5000    0.5000
  band No.  band energies     occupation
    123       6.0395      1.00000
    124       6.1111      1.00000
    125       6.9757      0.00000
    126       7.0732      0.00000
 spin component 1
 k-point     1 :       0.0000    0.0000    0.0000
  band No.  band energies     occupation
    123       6.0348      1.00000
    124       6.1048      1.00000
    125       6.9335      0.00000
    126       7.0506      0.00000
```

```
 k-point     4 :       0.0000   -0.5000    0.5000
  band No.  band energies     occupation
    245       6.0365      1.00000
    246       6.0611      1.00000
    247       6.1394      1.00000
    248       6.1417      1.00000
    249       6.9666      0.00000
    250       6.9740      0.00000
    251       7.0728      0.00000
    252       7.0838      0.00000
 k-point     1 :       0.0000    0.0000    0.0000
  band No.  band energies     occupation
    245       6.0281      1.00000
    246       6.0489      1.00000
    247       6.1265      1.00000
    248       6.1327      1.00000
    249       6.9264      0.00000
    250       6.9328      0.00000
    251       7.0390      0.00000
    252       7.0531      0.00000
```

The gap goes from 6.9335 − 6.1111 = 0.822 eV to 6.9264 − 6.1417 = 0.785 eV, a change of -0.038 eV. The spectrum below leaves the coupling out.

#### Which transitions are allowed

A transition's oscillator strength along an axis is f = ΔE |r|² / (ħ²/2m), with r the dipole between its two states, read from VASP's file WAVEDER. It is added up over degenerate levels, for one spin. ħ²/2m is 3.810 eV Å². Here and below, physical constants are CODATA's. V1 is the highest filled band and C1 the lowest empty one. Here a transition counts as allowed if f reaches 0.05 along some axis, as forbidden if it stays under 0.001, and as weak in between. These are the lowest at the points of the further run, among those from at most the 11 highest filled bands to at most the 7 lowest empty ones, with r²SCAN+rVV10+U's own energies.

At Γ:

| ΔE (eV) | Spin | From | To | r² along x, y, z (Å²) | f along x | f along y | f along z | Kind |
| --- | --- | --- | --- | --- | --- | --- | --- | --- |
| 0.752 | 1 | V1 (Np f 44%, Np d 36% and P p 12%) | C1 (Np d 48%, Np f 26% and P p 19%) | 0.1239, 0.0126, 0.0609 | 0.0244 | 0.0025 | 0.0120 | weak |
| 0.763 | 2 | V1 (Np f 43%, Np d 37% and P p 12%) | C1 (Np d 47%, Np f 27% and P p 20%) | 0.1594, 0.0121, 0.0537 | 0.0319 | 0.0024 | 0.0108 | weak |
| 0.834 | 1 | V2 (Np d 42%, Np f 29% and P p 21%) | C1 (Np d 48%, Np f 26% and P p 19%) | 0.1223, 0.0001, 0.0021 | 0.0268 | 0.0000 | 0.0005 | weak |
| 0.850 | 2 | V2 (Np d 42%, Np f 28% and P p 21%) | C1 (Np d 47%, Np f 27% and P p 20%) | 0.1059, 0.0002, 0.0036 | 0.0236 | 0.0001 | 0.0008 | weak |
| 0.867 | 1 | V1 (Np f 44%, Np d 36% and P p 12%) | C2 (Np d 43%, Np f 31% and P p 19%) | 0.3729, 0.0000, 0.0172 | 0.0848 | 0.0000 | 0.0039 | allowed |
| 0.868 | 2 | V1 (Np f 43%, Np d 37% and P p 12%) | C2 (Np d 44%, Np f 30% and P p 19%) | 0.2975, 0.0002, 0.0251 | 0.0678 | 0.0001 | 0.0057 | allowed |
| 0.949 | 1 | V2 (Np d 42%, Np f 29% and P p 21%) | C2 (Np d 43%, Np f 31% and P p 19%) | 0.0013, 0.0009, 0.0165 | 0.0003 | 0.0002 | 0.0041 | weak |
| 0.955 | 2 | V2 (Np d 42%, Np f 28% and P p 21%) | C2 (Np d 44%, Np f 30% and P p 19%) | 0.0001, 0.0007, 0.0140 | 0.0000 | 0.0002 | 0.0035 | weak |
| 1.309 | 1 | V3 (Np f 82%) | C1 (Np d 48%, Np f 26% and P p 19%) | 0.1973, 0.0487, 0.0879 | 0.0678 | 0.0167 | 0.0302 | allowed |
| 1.316 | 2 | V3 (Np f 82%) | C1 (Np d 47%, Np f 27% and P p 20%) | 0.3179, 0.0554, 0.0994 | 0.1098 | 0.0191 | 0.0343 | allowed |
| 1.421 | 2 | V3 (Np f 82%) | C2 (Np d 44%, Np f 30% and P p 19%) | 1.1401, 0.0606, 0.0484 | 0.4253 | 0.0226 | 0.0181 | allowed |
| 1.424 | 1 | V3 (Np f 82%) | C2 (Np d 43%, Np f 31% and P p 19%) | 1.2268, 0.0731, 0.0596 | 0.4586 | 0.0273 | 0.0223 | allowed |

At (0, -0.5, 0.5):

| ΔE (eV) | Spin | From | To | r² along x, y, z (Å²) | f along x | f along y | f along z | Kind |
| --- | --- | --- | --- | --- | --- | --- | --- | --- |
| 0.786 | 1 | V1 (Np f 44%, Np d 36% and P p 12%) | C1 (Np d 47%, Np f 27% and P p 20%) | 0.0823, 0.0019, 0.0502 | 0.0170 | 0.0004 | 0.0104 | weak |
| 0.797 | 2 | V1 (Np f 43%, Np d 37% and P p 12%) | C1 (Np d 45%, Np f 28% and P p 20%) | 0.1258, 0.0010, 0.0430 | 0.0263 | 0.0002 | 0.0090 | weak |
| 0.857 | 1 | V2 (Np d 43%, Np f 29% and P p 21%) | C1 (Np d 47%, Np f 27% and P p 20%) | 0.0967, 0.0145, 0.0004 | 0.0217 | 0.0032 | 0.0001 | weak |
| 0.871 | 2 | V2 (Np d 43%, Np f 28% and P p 21%) | C1 (Np d 45%, Np f 28% and P p 20%) | 0.0872, 0.0154, 0.0013 | 0.0199 | 0.0035 | 0.0003 | weak |
| 0.883 | 1 | V1 (Np f 44%, Np d 36% and P p 12%) | C2 (Np d 41%, Np f 32% and P p 19%) | 0.3278, 0.0115, 0.0143 | 0.0760 | 0.0027 | 0.0033 | allowed |
| 0.884 | 2 | V1 (Np f 43%, Np d 37% and P p 12%) | C2 (Np d 43%, Np f 31% and P p 19%) | 0.2557, 0.0107, 0.0231 | 0.0594 | 0.0025 | 0.0053 | allowed |
| 0.953 | 1 | V2 (Np d 43%, Np f 29% and P p 21%) | C2 (Np d 41%, Np f 32% and P p 19%) | 0.0049, 0.0019, 0.0108 | 0.0012 | 0.0005 | 0.0027 | weak |
| 0.959 | 2 | V2 (Np d 43%, Np f 28% and P p 21%) | C2 (Np d 43%, Np f 31% and P p 19%) | 0.0003, 0.0003, 0.0091 | 0.0001 | 0.0001 | 0.0023 | weak |
| 1.338 | 1 | V3 (Np f 81%) | C1 (Np d 47%, Np f 27% and P p 20%) | 0.1732, 0.0476, 0.0704 | 0.0608 | 0.0167 | 0.0247 | allowed |
| 1.341 | 2 | V3 (Np f 81%) | C1 (Np d 45%, Np f 28% and P p 20%) | 0.3147, 0.0668, 0.0872 | 0.1108 | 0.0235 | 0.0307 | allowed |
| 1.429 | 2 | V3 (Np f 81%) | C2 (Np d 43%, Np f 31% and P p 19%) | 0.9691, 0.0848, 0.0508 | 0.3635 | 0.0318 | 0.0191 | allowed |
| 1.434 | 1 | V3 (Np f 81%) | C2 (Np d 41%, Np f 32% and P p 19%) | 1.0811, 0.0983, 0.0666 | 0.4071 | 0.0370 | 0.0251 | allowed |

The lowest transition, at Γ, goes from Np f 44%, Np d 36% and P p 12% to Np d 48%, Np f 26% and P p 19%. It is weak, with f = 0.024 along x. The lowest allowed one at the points listed lies 0.115 eV higher, at Γ.

#### The spectrum

These are rows of VASP's imaginary part, every 0.1 eV and then every 0.5, on the 5×2×2 mesh, from just under the gap, before any shift.

```
  frequency dependent IMAGINARY DIELECTRIC FUNCTION (independent particle, no local field effects) density-density
     E(ev)      X         Y         Z        XY        YZ        ZX
    0.500000    0.000000    0.000000    0.000000    0.000000    0.000000    0.000000
    0.600000    0.000000    0.000000    0.000000    0.000000    0.000000    0.000000
    0.700000    0.000000    0.000000    0.000000    0.000000    0.000000    0.000000
    0.800000    0.388730    0.021625    0.052657   -0.002828    0.019073    0.008549
    0.900000    0.954241    0.052624    0.102993   -0.000946    0.044230    0.000270
    1.000000    1.256431    0.066093    0.111454   -0.001161    0.047164   -0.001494
    1.100000    1.396513    0.073050    0.109009   -0.000798    0.046240   -0.001353
    1.200000    1.536682    0.080001    0.106573   -0.000426    0.045323   -0.001211
    1.300000    1.676937    0.086947    0.104147   -0.000047    0.044413   -0.001069
    1.400000    1.943527    0.159022    0.145758    0.016584    0.086440    0.022159
    1.500000    2.463876    0.422516    0.219134    0.000401    0.196325    0.007482
    1.600000    3.005931    1.069358    0.442596   -0.012519    0.470734   -0.005798
    1.700000    3.013130    1.537109    0.516398   -0.012574    0.510690    0.005293
    1.800000    2.861733    2.031000    0.823986   -0.001094    0.457733    0.009401
    1.900000    2.826871    2.119439    0.849441   -0.000275    0.451757    0.002593
    2.000000    2.760067    2.172053    0.926303   -0.013362    0.417872   -0.009873
    2.100000    2.191869    4.046034    1.019839   -0.005042    0.766661   -0.003641
    2.200000    2.018927    3.505651    1.009255    0.008756    0.635945   -0.003971
    2.300000    2.889287    2.036372    1.132347    0.004836    0.287051   -0.005619
    2.400000    3.371137    2.315276    1.278386   -0.026723    0.390991   -0.015119
    2.500000    3.461059    3.243965    1.380252    0.005084    0.157453   -0.012456
    2.600000    2.853721    4.988035    2.208357    0.012157    0.866372   -0.014951
    2.700000    2.522411    3.435052    1.590223    0.010116   -0.332625   -0.000472
    2.800000    2.471417    2.898039    1.394436   -0.018703   -0.182906    0.022070
    2.900000    2.284069    3.584338    1.453038    0.010207   -0.400004    0.002169
    3.000000    2.408447    4.095006    1.485392    0.016770   -0.195491    0.005699
    3.100000    2.486762    4.291307    1.616096   -0.001757    0.075480   -0.004066
    3.200000    2.829942    4.454183    1.930322    0.002249    0.011311    0.008597
    3.300000    2.393968    5.817459    1.804580   -0.012375   -0.309869   -0.011475
    3.400000    2.688575    4.561376    1.931828    0.001091   -0.121819   -0.003444
    3.500000    3.005405    4.455630    2.084341   -0.019547    0.043447    0.001913
    3.600000    3.028073    3.882778    2.395013   -0.028569   -0.165519    0.166784
    3.700000    3.387857    4.653039    2.644948    0.010094    0.017949    0.015957
    3.800000    3.393730    5.447954    3.197839   -0.085982   -0.207092    0.061277
    3.900000    4.219939    4.861314    3.653715    0.002546   -0.072549   -0.061743
    4.000000    3.793683    4.758652    4.173476    0.012107   -0.152981    0.013379
    4.100000    4.389691    5.641523    4.489134    0.185369   -0.004406    0.052385
    4.200000    4.315044    5.095960    4.045106   -0.052676   -0.086565    0.015595
    4.300000    3.893117    5.339421    4.484511    0.002873    0.198758    0.007117
    4.400000    3.651731    5.087981    5.002152   -0.006389   -0.234319    0.031683
    4.500000    3.829659    4.877865    4.287704   -0.020640    0.209555   -0.017628
    4.600000    4.405922    5.681621    4.398295    0.026114    0.034300   -0.048242
    4.700000    4.227819    5.314299    3.954280   -0.029596   -0.477501   -0.019952
    4.800000    4.287827    5.451795    4.076485    0.029362   -0.892020   -0.008760
    4.900000    4.553386    4.633670    4.080666   -0.030612   -0.603513   -0.000999
    5.000000    5.287131    4.998333    4.577012   -0.003621   -0.180795    0.022410
    5.100000    5.229833    5.696247    4.863818    0.008387   -0.073705    0.014243
    5.200000    5.223050    6.914846    6.312372   -0.052513   -0.046931    0.025431
    5.300000    4.409480    5.860054    5.541556   -0.010271   -0.484272    0.021837
    5.400000    4.599817    4.851249    6.047126   -0.022061   -0.796694    0.028057
    5.500000    4.725951    4.637582    5.772690    0.013574   -0.516068    0.008285
    5.600000    4.177063    4.167282    4.794404   -0.000698   -0.392829    0.005703
    5.700000    4.121633    4.115061    4.874009   -0.000707   -0.071835    0.037703
    5.800000    4.872524    4.582999    5.034137   -0.026280   -0.529924    0.021870
    5.900000    5.425244    5.182271    4.956150   -0.012056   -0.316264   -0.014069
    6.000000    5.083582    5.581201    5.337015    0.029495   -0.194400    0.002665
    6.100000    4.827162    4.974395    5.635607    0.023364   -0.002000   -0.030242
    6.200000    4.952527    4.444528    4.854000   -0.006138    0.189901    0.007573
    6.300000    4.837871    4.544701    4.961948   -0.006703    0.412760    0.017214
    6.400000    4.898263    5.073419    5.328218    0.004471    0.316636   -0.035775
    6.500000    4.592606    4.746427    4.808856   -0.000507    0.322274    0.008510
    6.600000    4.957929    5.147113    5.034334   -0.001612    0.296393    0.012685
    6.700000    5.557877    5.335491    5.372794   -0.014363    0.109351   -0.000363
    6.800000    5.722988    5.266067    5.574763    0.010121    0.434178    0.002727
    6.900000    5.960813    4.935702    5.876597   -0.012724    0.383415    0.013447
    7.000000    5.572024    5.152398    5.645625   -0.016122    0.275911    0.036233
    7.100000    6.183170    5.465717    5.166562    0.026509    0.472465   -0.003797
    7.200000    5.693716    4.960553    4.922830   -0.026929    0.441944   -0.011662
    7.300000    5.950561    5.548171    5.617873   -0.025526    0.206353   -0.026595
    7.400000    6.322262    5.535424    5.593143    0.029648    0.140144   -0.021710
    7.500000    6.266317    5.491452    5.609369   -0.008655    0.099888    0.008900
    7.600000    6.774906    5.579883    5.728808    0.012719    0.076123    0.035731
    7.700000    6.081725    5.461137    5.471636    0.006892    0.305109   -0.011648
    7.800000    6.086422    5.318889    5.624394   -0.000459    0.071120   -0.014607
    7.900000    5.788787    5.377333    5.958456    0.000154    0.058267    0.014639
    8.000000    5.987980    5.326929    5.606464    0.021532    0.149565    0.024910
    8.100000    5.608057    5.589315    5.264743    0.013074    0.019147   -0.002041
    8.200000    5.054126    5.522172    4.962868   -0.000364    0.198033   -0.007953
    8.300000    5.034578    5.362027    4.896279   -0.015505    0.116192    0.022956
    8.400000    5.262165    5.495651    5.028496    0.006502    0.008166   -0.005031
    8.500000    5.290420    5.119295    5.209045    0.007113    0.010242    0.005459
    8.600000    4.914756    4.921501    5.094109   -0.000000    0.089206   -0.007984
    8.700000    5.096458    4.970616    5.070418   -0.019729    0.095124   -0.013534
    8.800000    4.927575    5.162578    5.090898    0.000595    0.041018   -0.012645
    8.900000    5.023428    4.695420    4.838300    0.011605    0.086782   -0.006939
    9.000000    4.762111    4.373143    4.410126   -0.012192    0.150848    0.002611
    9.100000    4.881122    4.470908    4.333231   -0.006997    0.353584   -0.010170
    9.200000    4.250343    3.933257    4.175833    0.000424    0.247449   -0.003233
    9.300000    4.412714    3.992725    4.377511   -0.001969    0.184436    0.000692
    9.400000    4.116374    4.036429    4.273240    0.001224    0.100593   -0.013303
    9.500000    3.953009    4.091698    4.465197   -0.001763    0.082214    0.001187
    9.600000    4.161260    4.309478    4.453748    0.016475   -0.121740   -0.009884
    9.700000    3.764187    3.674308    4.082873    0.007530   -0.142558   -0.013439
    9.800000    3.986830    3.462238    4.093478   -0.001060   -0.057143   -0.028560
    9.900000    3.735830    3.090360    3.485957   -0.004209    0.099348   -0.012421
   10.000000    3.840459    3.140797    3.720386   -0.011199    0.118402    0.001692
   10.100000    3.884638    2.938735    3.376009    0.004224    0.119070   -0.003985
   10.200000    3.472553    2.902660    3.165656    0.004485    0.088728   -0.005332
   10.300000    3.414289    2.849481    3.059361   -0.028465    0.085711    0.023627
   10.400000    3.283699    2.744842    2.944631    0.004419    0.054044   -0.014213
   10.500000    3.046149    2.594031    2.665209    0.001046   -0.052669    0.002455
   10.600000    3.131852    2.408208    2.758599   -0.003736   -0.041765   -0.000267
   10.700000    2.878977    2.434477    2.696779   -0.000484    0.018468   -0.001057
   11.000000    2.857199    2.304313    2.451626   -0.002781   -0.051371    0.012567
   11.500000    2.560124    2.282341    2.285534    0.006999   -0.019130   -0.006919
   12.000000    2.045507    2.256763    2.201198   -0.002667   -0.039839    0.011982
   12.500000    2.158788    1.970700    2.038791    0.005540   -0.023367   -0.004413
   13.000000    1.934589    1.883628    2.211466    0.004444    0.103146   -0.002548
   13.500000    2.121125    1.905359    1.864850   -0.002396   -0.072465    0.001147
   14.000000    1.973727    1.841559    1.845982   -0.005756   -0.064392    0.009263
   14.500000    1.711309    1.763371    2.040473    0.000005   -0.016748    0.003959
   15.000000    1.572800    1.896936    1.752962   -0.002797   -0.088046   -0.001977
   15.500000    1.408150    1.529934    1.465053    0.002311   -0.033289   -0.000631
   16.000000    1.297424    1.407147    1.483228    0.003785   -0.078458    0.001682
   16.500000    1.175356    1.195210    1.298005   -0.001464   -0.047186    0.001657
   17.000000    1.094750    1.120901    1.166060   -0.001067   -0.022328   -0.001355
   17.500000    1.114202    0.953774    1.069111    0.001186   -0.044577   -0.002774
   18.000000    0.903936    0.844212    0.856924   -0.000269   -0.064137    0.001635
   18.500000    0.924620    0.811892    0.832382   -0.000064   -0.041296    0.000351
```

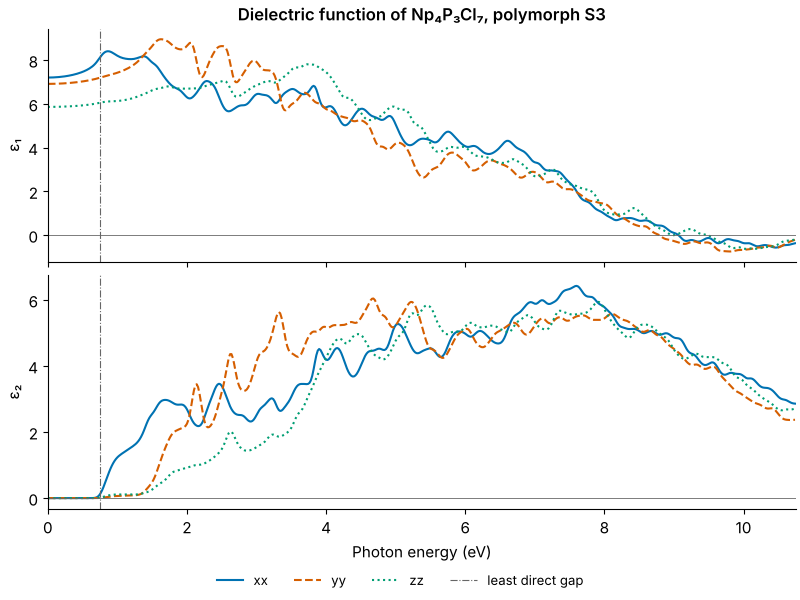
The real (top) and imaginary (bottom) diagonal parts of the dielectric tensor from independent transitions in r²SCAN+rVV10+U, with no correction to its gap, smoothed by 0.05 eV.

The table gives the tensor that results, in the axes above, each value as a mean over 0.02 eV. The complex index is n + ik = √ε, the absorption coefficient is α = 4πk/λ, and the reflectance face on is |(√ε − 1)/(√ε + 1)|². In the table n, k and α are those of the mean of the tensor's diagonal, and R is the mean over its three principal polarisations.

| Energy (eV) | ε₁ xx | ε₁ yy | ε₁ zz | ε₁ xy | ε₁ xz | ε₁ yz | ε₂ xx | ε₂ yy | ε₂ zz | ε₂ xy | ε₂ xz | ε₂ yz | n | k | α (1/µm) | R (%) |
| --- | --- | --- | --- | --- | --- | --- | --- | --- | --- | --- | --- | --- | --- | --- | --- | --- |
| 0.0 | 7.20 | 6.91 | 5.86 | 0.00 | 0.00 | 0.12 | 0.00 | 0.00 | 0.00 | 0.00 | 0.00 | 0.00 | 2.580 | 0.000 | 0.00 | 19.4 |
| 0.1 | 7.21 | 6.91 | 5.86 | 0.00 | 0.00 | 0.12 | 0.00 | 0.00 | 0.00 | 0.00 | 0.00 | 0.00 | 2.581 | 0.000 | 0.00 | 19.4 |
| 0.2 | 7.23 | 6.93 | 5.87 | 0.00 | 0.00 | 0.13 | 0.00 | 0.00 | 0.00 | 0.00 | 0.00 | 0.00 | 2.584 | 0.000 | 0.00 | 19.5 |
| 0.3 | 7.28 | 6.95 | 5.88 | 0.00 | 0.00 | 0.13 | 0.00 | 0.00 | 0.00 | 0.00 | 0.00 | 0.00 | 2.589 | 0.000 | 0.00 | 19.5 |
| 0.4 | 7.35 | 6.98 | 5.90 | 0.00 | 0.00 | 0.13 | 0.00 | 0.00 | 0.00 | 0.00 | 0.00 | 0.00 | 2.597 | 0.000 | 0.00 | 19.7 |
| 0.5 | 7.46 | 7.02 | 5.93 | 0.00 | 0.00 | 0.14 | 0.00 | 0.00 | 0.00 | 0.00 | 0.00 | 0.00 | 2.608 | 0.000 | 0.00 | 19.8 |
| 0.6 | 7.61 | 7.08 | 5.96 | 0.00 | 0.00 | 0.15 | 0.00 | 0.00 | 0.00 | 0.00 | 0.00 | 0.00 | 2.623 | 0.000 | 0.00 | 20.0 |
| 0.7 | 7.86 | 7.15 | 6.01 | 0.00 | 0.00 | 0.16 | 0.00 | 0.00 | 0.00 | 0.00 | 0.00 | 0.00 | 2.647 | 0.000 | 0.00 | 20.3 |
| 0.8 | 8.41 | 7.24 | 6.10 | 0.00 | -0.01 | 0.19 | 0.37 | 0.02 | 0.05 | 0.00 | 0.01 | 0.02 | 2.693 | 0.028 | 0.22 | 20.9 |
| 0.9 | 8.37 | 7.33 | 6.11 | 0.00 | 0.00 | 0.19 | 0.95 | 0.05 | 0.10 | 0.00 | 0.00 | 0.04 | 2.697 | 0.069 | 0.63 | 21.0 |
| 1.0 | 8.17 | 7.42 | 6.12 | 0.00 | 0.00 | 0.19 | 1.26 | 0.07 | 0.11 | 0.00 | 0.00 | 0.05 | 2.692 | 0.089 | 0.90 | 21.0 |
| 1.1 | 8.06 | 7.54 | 6.17 | 0.00 | 0.01 | 0.20 | 1.40 | 0.07 | 0.11 | 0.00 | 0.00 | 0.05 | 2.696 | 0.098 | 1.09 | 21.1 |
| 1.2 | 8.03 | 7.70 | 6.23 | 0.00 | 0.01 | 0.22 | 1.54 | 0.08 | 0.11 | 0.00 | 0.00 | 0.05 | 2.708 | 0.106 | 1.29 | 21.3 |
| 1.3 | 8.09 | 7.93 | 6.34 | 0.01 | 0.01 | 0.27 | 1.68 | 0.09 | 0.10 | 0.00 | 0.00 | 0.04 | 2.733 | 0.114 | 1.50 | 21.6 |
| 1.4 | 8.29 | 8.34 | 6.47 | 0.00 | 0.01 | 0.36 | 1.96 | 0.17 | 0.15 | 0.02 | 0.03 | 0.09 | 2.778 | 0.137 | 1.94 | 22.3 |
| 1.5 | 7.83 | 8.62 | 6.64 | 0.00 | 0.01 | 0.39 | 2.47 | 0.43 | 0.23 | 0.00 | 0.01 | 0.20 | 2.780 | 0.187 | 2.84 | 22.5 |
| 1.6 | 7.59 | 8.98 | 6.70 | -0.03 | -0.01 | 0.38 | 3.01 | 1.07 | 0.44 | -0.01 | -0.01 | 0.47 | 2.798 | 0.269 | 4.37 | 23.0 |
| 1.7 | 7.11 | 8.89 | 6.80 | -0.02 | 0.01 | 0.20 | 3.01 | 1.54 | 0.52 | -0.01 | 0.01 | 0.51 | 2.774 | 0.305 | 5.25 | 22.8 |
| 1.8 | 6.76 | 8.59 | 6.72 | 0.00 | -0.01 | 0.03 | 2.86 | 2.03 | 0.82 | 0.00 | 0.01 | 0.46 | 2.734 | 0.348 | 6.35 | 22.4 |
| 1.9 | 6.67 | 8.47 | 6.69 | -0.01 | -0.01 | 0.05 | 2.83 | 2.12 | 0.85 | 0.00 | 0.00 | 0.45 | 2.721 | 0.355 | 6.83 | 22.2 |
| 2.0 | 6.25 | 8.55 | 6.68 | 0.00 | 0.00 | -0.03 | 2.76 | 2.17 | 0.93 | -0.01 | -0.01 | 0.42 | 2.700 | 0.362 | 7.33 | 21.9 |
| 2.1 | 6.38 | 9.01 | 6.72 | 0.00 | 0.00 | 0.08 | 2.19 | 4.05 | 1.02 | 0.00 | 0.00 | 0.77 | 2.751 | 0.440 | 9.37 | 22.8 |
| 2.2 | 6.78 | 6.49 | 6.71 | 0.01 | 0.02 | -0.55 | 2.04 | 3.13 | 0.99 | 0.01 | 0.00 | 0.55 | 2.610 | 0.393 | 8.76 | 21.1 |
| 2.3 | 7.00 | 7.79 | 6.83 | -0.03 | -0.03 | -0.32 | 2.89 | 2.04 | 1.13 | 0.00 | -0.01 | 0.29 | 2.711 | 0.373 | 8.69 | 22.1 |
| 2.4 | 6.89 | 8.36 | 6.94 | -0.01 | 0.02 | -0.41 | 3.35 | 2.31 | 1.27 | -0.03 | -0.02 | 0.39 | 2.753 | 0.420 | 10.21 | 22.9 |
| 2.5 | 6.00 | 8.58 | 7.03 | 0.03 | -0.02 | -0.30 | 3.46 | 3.24 | 1.39 | 0.01 | -0.01 | 0.16 | 2.729 | 0.494 | 12.53 | 23.0 |
| 2.6 | 5.57 | 8.85 | 7.05 | -0.01 | 0.02 | -0.06 | 2.85 | 4.99 | 2.21 | 0.01 | -0.02 | 0.87 | 2.744 | 0.610 | 16.08 | 23.6 |
| 2.7 | 5.82 | 6.77 | 6.24 | -0.03 | 0.02 | -0.90 | 2.53 | 3.46 | 1.60 | 0.01 | 0.00 | -0.33 | 2.554 | 0.496 | 13.56 | 20.6 |
| 2.8 | 6.06 | 7.57 | 6.44 | -0.04 | 0.03 | -0.46 | 2.65 | 3.32 | 1.42 | -0.28 | 0.06 | -0.26 | 2.629 | 0.469 | 13.31 | 21.4 |
| 2.9 | 6.10 | 7.96 | 6.68 | 0.04 | 0.00 | -0.33 | 2.27 | 3.52 | 1.44 | -0.02 | 0.01 | -0.37 | 2.668 | 0.452 | 13.27 | 21.8 |
| 3.0 | 6.53 | 8.18 | 6.84 | 0.01 | 0.01 | 0.09 | 2.43 | 4.14 | 1.50 | 0.02 | 0.01 | -0.19 | 2.725 | 0.493 | 15.00 | 22.8 |
| 3.1 | 6.49 | 7.45 | 6.97 | 0.00 | 0.01 | -0.13 | 2.51 | 4.30 | 1.61 | 0.00 | 0.00 | 0.08 | 2.691 | 0.522 | 16.40 | 22.7 |
| 3.2 | 6.27 | 7.37 | 7.02 | 0.00 | 0.02 | -0.27 | 2.83 | 4.47 | 1.93 | 0.00 | 0.01 | 0.01 | 2.686 | 0.573 | 18.59 | 22.9 |
| 3.3 | 5.89 | 7.29 | 6.96 | 0.00 | -0.03 | -0.30 | 2.39 | 5.68 | 1.81 | -0.02 | 0.00 | -0.24 | 2.664 | 0.618 | 20.67 | 23.0 |
| 3.4 | 6.63 | 5.29 | 7.38 | -0.02 | 0.00 | -0.13 | 2.67 | 4.75 | 1.93 | -0.01 | 0.01 | -0.12 | 2.606 | 0.598 | 20.61 | 22.6 |
| 3.5 | 6.76 | 6.07 | 7.60 | 0.00 | 0.00 | -0.05 | 3.02 | 4.44 | 2.04 | -0.02 | 0.00 | 0.00 | 2.676 | 0.592 | 21.00 | 23.2 |
| 3.6 | 6.63 | 6.23 | 7.75 | 0.05 | -0.11 | -0.19 | 3.37 | 4.07 | 2.72 | -0.03 | 0.11 | -0.24 | 2.695 | 0.628 | 22.93 | 23.4 |
| 3.7 | 6.48 | 6.74 | 8.09 | -0.02 | -0.02 | -0.18 | 3.51 | 4.76 | 2.83 | 0.03 | 0.06 | -0.03 | 2.749 | 0.673 | 25.24 | 24.4 |
| 3.8 | 6.87 | 6.37 | 7.90 | 0.00 | -0.02 | -0.04 | 3.36 | 5.51 | 3.26 | -0.04 | 0.02 | -0.20 | 2.754 | 0.734 | 28.26 | 25.0 |
| 3.9 | 5.42 | 6.13 | 7.59 | -0.01 | 0.04 | 0.01 | 4.40 | 4.91 | 3.77 | 0.06 | -0.03 | -0.07 | 2.656 | 0.821 | 32.44 | 24.5 |
| 4.0 | 5.73 | 5.49 | 7.35 | 0.03 | -0.03 | -0.03 | 3.96 | 4.87 | 4.18 | -0.01 | 0.01 | -0.14 | 2.622 | 0.827 | 33.52 | 24.1 |
| 4.1 | 5.82 | 5.61 | 7.04 | -0.04 | -0.06 | 0.22 | 4.23 | 5.43 | 4.52 | 0.10 | 0.02 | -0.11 | 2.638 | 0.896 | 37.23 | 24.9 |
| 4.2 | 5.23 | 5.62 | 6.86 | -0.02 | -0.02 | -0.06 | 4.47 | 5.13 | 4.50 | -0.01 | 0.04 | -0.02 | 2.593 | 0.906 | 38.57 | 24.5 |
| 4.3 | 4.97 | 5.30 | 6.34 | -0.01 | -0.01 | 0.07 | 3.89 | 5.26 | 4.46 | 0.00 | -0.04 | 0.19 | 2.519 | 0.900 | 39.24 | 23.7 |
| 4.4 | 5.41 | 4.97 | 5.94 | 0.00 | -0.03 | -0.40 | 3.61 | 5.02 | 4.98 | -0.01 | -0.01 | -0.15 | 2.502 | 0.907 | 40.44 | 23.6 |
| 4.5 | 5.86 | 5.32 | 5.79 | -0.01 | 0.02 | 0.02 | 3.88 | 5.09 | 4.33 | -0.01 | 0.00 | 0.21 | 2.534 | 0.875 | 39.91 | 23.6 |
| 4.6 | 5.47 | 5.01 | 5.40 | 0.03 | -0.01 | -0.49 | 4.46 | 5.68 | 4.51 | 0.00 | -0.02 | 0.08 | 2.499 | 0.976 | 45.52 | 24.3 |
| 4.7 | 5.47 | 4.43 | 5.46 | 0.01 | -0.03 | -0.55 | 4.39 | 5.77 | 4.15 | 0.00 | 0.02 | -0.35 | 2.461 | 0.969 | 46.16 | 23.9 |
| 4.8 | 5.16 | 4.35 | 5.35 | -0.04 | 0.00 | -0.58 | 4.44 | 5.26 | 4.05 | 0.00 | 0.01 | -0.87 | 2.419 | 0.947 | 46.09 | 23.1 |
| 4.9 | 5.54 | 3.71 | 5.81 | 0.01 | 0.02 | 0.27 | 4.65 | 5.04 | 4.26 | -0.04 | -0.01 | -0.70 | 2.436 | 0.954 | 47.38 | 23.7 |
| 5.0 | 4.93 | 4.17 | 5.90 | 0.00 | -0.01 | 0.24 | 5.26 | 4.98 | 4.59 | 0.00 | 0.02 | -0.20 | 2.453 | 1.008 | 51.07 | 24.3 |
| 5.1 | 4.40 | 4.17 | 5.80 | -0.01 | 0.01 | 0.09 | 5.33 | 5.65 | 4.86 | -0.02 | 0.01 | -0.07 | 2.441 | 1.081 | 55.89 | 25.1 |
| 5.2 | 4.14 | 3.84 | 5.70 | -0.01 | 0.00 | -0.08 | 4.94 | 6.45 | 5.95 | -0.03 | 0.01 | -0.14 | 2.441 | 1.184 | 62.39 | 26.4 |
| 5.3 | 4.25 | 2.75 | 4.96 | 0.05 | 0.01 | -0.36 | 4.40 | 5.83 | 5.58 | 0.01 | 0.01 | -0.43 | 2.302 | 1.145 | 61.51 | 24.9 |
| 5.4 | 4.37 | 2.62 | 4.78 | 0.00 | -0.03 | 0.24 | 4.54 | 4.91 | 6.00 | 0.00 | 0.02 | -0.79 | 2.280 | 1.129 | 61.81 | 24.3 |
| 5.5 | 4.48 | 3.12 | 4.38 | -0.02 | -0.02 | 0.30 | 4.80 | 4.63 | 5.86 | -0.05 | -0.01 | -0.55 | 2.288 | 1.113 | 62.07 | 24.1 |
| 5.6 | 4.19 | 3.13 | 3.82 | 0.02 | 0.02 | 0.52 | 4.22 | 4.25 | 4.86 | 0.00 | 0.00 | -0.43 | 2.180 | 1.019 | 57.84 | 22.0 |
| 5.7 | 4.54 | 3.52 | 3.74 | 0.00 | 0.02 | 0.43 | 4.27 | 4.15 | 4.98 | 0.00 | 0.02 | -0.14 | 2.223 | 1.005 | 58.07 | 22.1 |
| 5.8 | 4.65 | 3.84 | 3.96 | -0.01 | 0.00 | 0.46 | 4.91 | 4.56 | 5.05 | -0.01 | 0.03 | -0.48 | 2.294 | 1.055 | 62.04 | 23.4 |
| 5.9 | 4.24 | 3.56 | 3.78 | 0.00 | -0.02 | 0.61 | 5.23 | 5.09 | 4.91 | -0.02 | 0.00 | -0.29 | 2.263 | 1.122 | 67.12 | 24.1 |
| 6.0 | 4.10 | 3.61 | 4.10 | 0.03 | 0.00 | 0.59 | 5.04 | 5.34 | 5.30 | 0.05 | -0.01 | -0.11 | 2.289 | 1.141 | 69.39 | 24.6 |
| 6.1 | 4.12 | 2.77 | 3.73 | 0.02 | -0.01 | 0.58 | 4.80 | 4.91 | 5.51 | 0.00 | -0.01 | 0.00 | 2.205 | 1.151 | 71.16 | 24.1 |
| 6.2 | 3.95 | 3.07 | 3.73 | 0.02 | -0.01 | 0.63 | 5.11 | 4.61 | 5.05 | -0.01 | -0.01 | 0.20 | 2.200 | 1.120 | 70.36 | 23.5 |
| 6.3 | 3.78 | 3.42 | 3.64 | 0.02 | 0.01 | 0.57 | 4.90 | 4.58 | 5.09 | 0.00 | 0.01 | 0.35 | 2.198 | 1.105 | 70.54 | 23.2 |
| 6.4 | 3.77 | 3.46 | 3.42 | 0.01 | 0.01 | 0.29 | 4.74 | 4.96 | 5.23 | 0.02 | -0.02 | 0.34 | 2.199 | 1.132 | 73.43 | 23.6 |
| 6.5 | 3.97 | 3.20 | 3.31 | 0.00 | 0.00 | 0.24 | 4.63 | 4.82 | 4.83 | 0.00 | 0.00 | 0.32 | 2.168 | 1.098 | 72.32 | 22.9 |
| 6.6 | 4.47 | 3.03 | 3.20 | -0.03 | 0.01 | 0.17 | 4.99 | 5.18 | 5.03 | 0.00 | 0.00 | 0.27 | 2.209 | 1.147 | 76.74 | 24.1 |
| 6.7 | 4.10 | 2.95 | 3.58 | -0.01 | 0.00 | 0.25 | 5.56 | 5.29 | 5.33 | -0.01 | 0.01 | 0.18 | 2.236 | 1.206 | 81.91 | 25.1 |
| 6.8 | 3.91 | 2.54 | 3.24 | -0.01 | 0.00 | 0.24 | 5.64 | 5.16 | 5.50 | 0.02 | 0.01 | 0.43 | 2.185 | 1.243 | 85.70 | 25.3 |
| 6.9 | 3.67 | 2.85 | 3.05 | -0.01 | 0.01 | 0.19 | 5.90 | 4.91 | 5.80 | -0.01 | 0.00 | 0.38 | 2.188 | 1.265 | 88.47 | 25.6 |
| 7.0 | 3.13 | 2.98 | 2.52 | 0.00 | -0.01 | 0.01 | 5.66 | 5.24 | 5.63 | -0.01 | 0.01 | 0.27 | 2.132 | 1.292 | 91.69 | 25.7 |
| 7.1 | 3.11 | 2.61 | 2.74 | 0.00 | -0.02 | 0.24 | 6.16 | 5.45 | 5.13 | 0.01 | -0.01 | 0.44 | 2.130 | 1.310 | 94.29 | 25.9 |
| 7.2 | 2.98 | 2.31 | 2.87 | 0.00 | -0.02 | 0.00 | 5.76 | 5.02 | 4.98 | -0.02 | 0.00 | 0.44 | 2.078 | 1.265 | 92.28 | 24.9 |
| 7.3 | 2.83 | 2.40 | 3.00 | -0.01 | -0.01 | -0.13 | 5.93 | 5.50 | 5.61 | -0.01 | -0.03 | 0.21 | 2.127 | 1.335 | 98.77 | 26.4 |
| 7.4 | 2.73 | 2.00 | 2.42 | 0.01 | 0.01 | -0.11 | 6.36 | 5.49 | 5.56 | 0.02 | -0.02 | 0.14 | 2.081 | 1.395 | 104.62 | 27.2 |
| 7.5 | 2.46 | 2.17 | 2.29 | -0.01 | 0.01 | -0.02 | 6.23 | 5.40 | 5.58 | 0.00 | 0.01 | 0.15 | 2.060 | 1.392 | 105.85 | 27.1 |
| 7.6 | 2.08 | 2.00 | 2.36 | -0.01 | -0.01 | -0.04 | 6.72 | 5.55 | 5.66 | 0.00 | 0.01 | 0.10 | 2.061 | 1.450 | 111.66 | 28.1 |
| 7.7 | 1.52 | 1.78 | 2.13 | 0.01 | 0.01 | -0.30 | 6.10 | 5.56 | 5.53 | 0.00 | -0.01 | 0.32 | 1.977 | 1.449 | 113.07 | 27.9 |
| 7.8 | 1.56 | 1.48 | 2.03 | 0.00 | 0.01 | -0.15 | 6.05 | 5.36 | 5.62 | 0.00 | -0.02 | 0.10 | 1.951 | 1.455 | 115.02 | 27.9 |
| 7.9 | 1.15 | 1.49 | 1.76 | -0.01 | 0.01 | -0.06 | 5.81 | 5.40 | 6.01 | 0.00 | 0.00 | 0.04 | 1.922 | 1.494 | 119.59 | 28.6 |
| 8.0 | 0.86 | 1.50 | 1.03 | -0.01 | 0.01 | -0.08 | 6.00 | 5.41 | 5.68 | -0.01 | 0.01 | 0.20 | 1.863 | 1.529 | 123.97 | 29.3 |
| 8.1 | 0.80 | 1.17 | 0.94 | 0.00 | -0.01 | 0.05 | 5.64 | 5.62 | 5.30 | 0.00 | 0.01 | 0.01 | 1.813 | 1.522 | 124.97 | 29.1 |
| 8.2 | 0.66 | 0.80 | 0.93 | 0.01 | 0.01 | -0.09 | 5.06 | 5.51 | 5.00 | -0.01 | 0.00 | 0.21 | 1.739 | 1.492 | 124.00 | 28.5 |
| 8.3 | 0.68 | 0.75 | 0.92 | 0.00 | -0.02 | -0.16 | 5.08 | 5.40 | 4.93 | -0.01 | 0.01 | 0.15 | 1.729 | 1.485 | 124.96 | 28.4 |
| 8.4 | 0.81 | 0.43 | 1.35 | 0.00 | 0.00 | -0.18 | 5.22 | 5.39 | 4.97 | 0.01 | -0.02 | -0.04 | 1.750 | 1.484 | 126.31 | 28.4 |
| 8.5 | 0.59 | 0.34 | 1.13 | 0.01 | -0.01 | 0.00 | 5.20 | 5.14 | 5.26 | 0.00 | 0.00 | 0.05 | 1.722 | 1.510 | 130.05 | 29.0 |
| 8.6 | 0.73 | 0.49 | 0.81 | 0.00 | 0.00 | -0.05 | 4.94 | 4.99 | 5.19 | 0.00 | 0.00 | 0.07 | 1.698 | 1.485 | 129.43 | 28.4 |
| 8.7 | 0.45 | -0.03 | 0.36 | 0.00 | 0.00 | -0.08 | 5.16 | 5.07 | 5.17 | 0.00 | -0.01 | 0.08 | 1.643 | 1.562 | 137.75 | 30.3 |
| 8.8 | 0.47 | 0.08 | 0.27 | 0.00 | 0.00 | 0.02 | 4.91 | 5.11 | 5.06 | 0.00 | -0.02 | 0.02 | 1.629 | 1.543 | 137.61 | 29.9 |
| 8.9 | 0.28 | -0.17 | 0.16 | 0.00 | 0.01 | 0.22 | 5.02 | 4.71 | 4.84 | 0.01 | 0.00 | 0.08 | 1.573 | 1.544 | 139.26 | 30.2 |
| 9.0 | 0.03 | -0.38 | -0.08 | 0.00 | -0.01 | 0.16 | 4.75 | 4.45 | 4.41 | 0.00 | 0.00 | 0.12 | 1.483 | 1.529 | 139.52 | 30.3 |
| 9.1 | -0.07 | -0.36 | 0.03 | 0.00 | -0.01 | -0.01 | 4.91 | 4.44 | 4.31 | 0.00 | -0.01 | 0.35 | 1.487 | 1.531 | 141.24 | 30.3 |
| 9.2 | -0.27 | -0.38 | 0.27 | -0.01 | 0.00 | -0.13 | 4.30 | 4.01 | 4.24 | 0.00 | 0.00 | 0.27 | 1.424 | 1.468 | 136.85 | 29.1 |
| 9.3 | -0.25 | -0.14 | 0.33 | 0.00 | 0.01 | -0.24 | 4.42 | 3.99 | 4.40 | -0.01 | -0.01 | 0.18 | 1.458 | 1.464 | 138.02 | 28.8 |
| 9.4 | -0.21 | -0.41 | 0.04 | 0.00 | 0.00 | -0.21 | 4.06 | 4.00 | 4.27 | 0.00 | -0.01 | 0.09 | 1.400 | 1.468 | 139.83 | 29.3 |
| 9.5 | 0.01 | -0.33 | -0.03 | 0.00 | 0.01 | -0.26 | 3.96 | 4.04 | 4.39 | 0.00 | 0.00 | 0.06 | 1.416 | 1.457 | 140.27 | 28.9 |
| 9.6 | -0.51 | -0.68 | -0.24 | 0.00 | 0.00 | -0.05 | 4.13 | 4.28 | 4.40 | 0.01 | -0.01 | -0.10 | 1.382 | 1.545 | 150.31 | 31.5 |
| 9.7 | -0.26 | -0.72 | -0.30 | 0.00 | 0.00 | -0.08 | 3.72 | 3.68 | 4.05 | 0.01 | -0.01 | -0.09 | 1.307 | 1.461 | 143.62 | 30.0 |
| 9.8 | -0.03 | -0.72 | -0.50 | 0.00 | 0.01 | -0.03 | 3.92 | 3.44 | 4.01 | 0.00 | -0.01 | -0.02 | 1.304 | 1.454 | 144.46 | 29.9 |
| 9.9 | -0.18 | -0.64 | -0.52 | 0.00 | 0.01 | 0.01 | 3.74 | 3.12 | 3.52 | 0.00 | -0.01 | 0.11 | 1.234 | 1.404 | 140.83 | 29.3 |
| 10.0 | -0.51 | -0.67 | -0.72 | -0.01 | 0.01 | -0.03 | 3.87 | 3.15 | 3.70 | 0.00 | 0.00 | 0.11 | 1.224 | 1.460 | 147.93 | 30.9 |
| 10.1 | -0.26 | -0.61 | -0.48 | 0.00 | 0.00 | -0.08 | 3.87 | 2.96 | 3.39 | 0.01 | 0.00 | 0.13 | 1.222 | 1.394 | 142.70 | 29.1 |
| 10.2 | -0.53 | -0.54 | -0.62 | 0.00 | 0.01 | -0.14 | 3.44 | 2.87 | 3.16 | 0.00 | 0.00 | 0.09 | 1.150 | 1.373 | 141.96 | 29.3 |
| 10.3 | -0.41 | -0.60 | -0.57 | 0.00 | 0.00 | -0.15 | 3.38 | 2.77 | 3.02 | -0.02 | 0.01 | 0.09 | 1.134 | 1.347 | 140.65 | 28.9 |
| 10.4 | -0.49 | -0.42 | -0.55 | 0.00 | 0.01 | -0.14 | 3.31 | 2.77 | 2.93 | 0.00 | -0.01 | 0.09 | 1.130 | 1.329 | 140.08 | 28.3 |
| 10.5 | -0.58 | -0.63 | -0.44 | 0.00 | 0.00 | -0.20 | 3.04 | 2.54 | 2.65 | 0.00 | 0.00 | -0.04 | 1.060 | 1.294 | 137.71 | 28.5 |
| 10.6 | -0.38 | -0.36 | -0.17 | 0.00 | 0.00 | -0.13 | 3.12 | 2.39 | 2.75 | 0.00 | 0.00 | -0.05 | 1.111 | 1.240 | 133.22 | 25.9 |
| 10.7 | -0.34 | -0.26 | -0.16 | 0.00 | 0.01 | -0.09 | 2.85 | 2.40 | 2.67 | 0.00 | 0.00 | 0.02 | 1.095 | 1.205 | 130.66 | 25.0 |
| 11.0 | -0.27 | -0.10 | -0.20 | 0.00 | 0.00 | -0.14 | 2.87 | 2.32 | 2.46 | 0.00 | 0.01 | -0.05 | 1.088 | 1.173 | 130.74 | 24.1 |
| 11.5 | -0.62 | 0.15 | -0.16 | 0.00 | 0.00 | -0.01 | 2.53 | 2.26 | 2.28 | 0.00 | 0.00 | -0.03 | 1.038 | 1.136 | 132.40 | 23.8 |
| 12.0 | -0.08 | 0.03 | 0.15 | 0.00 | 0.00 | -0.05 | 2.01 | 2.23 | 2.20 | 0.00 | 0.01 | -0.04 | 1.043 | 1.027 | 124.92 | 20.3 |
| 12.5 | -0.24 | 0.00 | 0.14 | 0.00 | 0.00 | -0.09 | 2.15 | 1.97 | 2.05 | 0.00 | 0.00 | -0.03 | 1.006 | 1.023 | 129.56 | 20.7 |
| 13.0 | 0.27 | 0.15 | 0.16 | 0.00 | 0.00 | -0.07 | 1.94 | 1.89 | 2.20 | 0.00 | 0.00 | 0.10 | 1.052 | 0.956 | 125.99 | 17.9 |
| 13.5 | -0.03 | 0.22 | 0.09 | 0.00 | 0.00 | 0.03 | 2.10 | 1.87 | 1.85 | 0.00 | 0.00 | -0.08 | 1.008 | 0.961 | 131.52 | 18.6 |
| 14.0 | -0.13 | 0.33 | 0.17 | 0.00 | 0.00 | 0.05 | 1.98 | 1.86 | 1.85 | 0.00 | 0.01 | -0.06 | 1.005 | 0.943 | 133.74 | 18.2 |
| 14.5 | -0.20 | 0.18 | 0.05 | 0.00 | 0.00 | 0.02 | 1.72 | 1.77 | 2.03 | 0.00 | 0.00 | -0.02 | 0.962 | 0.956 | 140.56 | 19.4 |
| 15.0 | -0.34 | 0.07 | -0.12 | 0.00 | 0.00 | -0.04 | 1.54 | 1.86 | 1.72 | 0.00 | 0.00 | -0.08 | 0.890 | 0.961 | 146.05 | 21.2 |
| 15.5 | -0.06 | -0.13 | -0.05 | 0.00 | 0.00 | 0.01 | 1.42 | 1.54 | 1.47 | 0.00 | 0.00 | -0.03 | 0.837 | 0.883 | 138.66 | 19.4 |
| 16.0 | -0.08 | -0.12 | -0.17 | 0.00 | 0.00 | -0.07 | 1.29 | 1.39 | 1.46 | 0.00 | 0.00 | -0.08 | 0.796 | 0.869 | 140.91 | 20.1 |
| 16.5 | -0.04 | -0.16 | -0.10 | 0.00 | 0.00 | 0.06 | 1.19 | 1.20 | 1.31 | 0.00 | 0.00 | -0.05 | 0.754 | 0.818 | 136.87 | 19.5 |
| 17.0 | -0.07 | -0.08 | -0.16 | 0.00 | 0.00 | 0.03 | 1.10 | 1.13 | 1.18 | 0.00 | 0.00 | -0.02 | 0.721 | 0.788 | 135.81 | 19.5 |
| 17.5 | -0.15 | -0.06 | -0.03 | 0.00 | 0.00 | -0.03 | 1.12 | 0.95 | 1.06 | 0.00 | 0.00 | -0.04 | 0.695 | 0.750 | 132.96 | 19.1 |
| 18.0 | 0.01 | -0.01 | 0.01 | 0.00 | 0.00 | -0.02 | 0.89 | 0.83 | 0.84 | 0.00 | 0.00 | -0.07 | 0.655 | 0.653 | 119.13 | 17.3 |
| 18.5 | 0.05 | 0.15 | 0.16 | 0.00 | 0.00 | 0.03 | 0.92 | 0.81 | 0.83 | 0.00 | 0.00 | -0.04 | 0.699 | 0.608 | 114.03 | 14.1 |

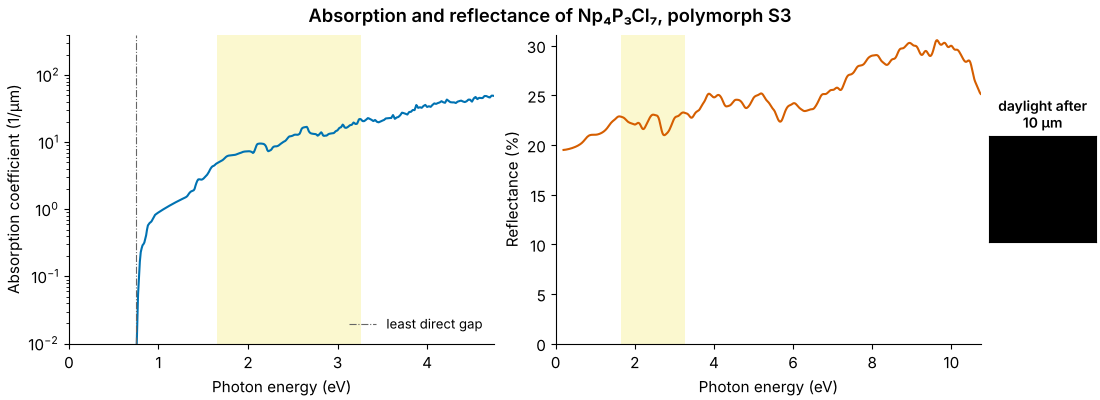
The absorption coefficient of the mean permittivity (left), and the reflectance face on as a mean over polarisations, smoothed by 0.05 eV (middle), with no correction to its gap. Yellow marks the visible range. The square is the colour of daylight after 10 µm of the crystal, with no loss to reflection.

Daylight that has passed 10 µm of the crystal has the CIELAB coordinates L* 0, a* 0, b* 0, which is black. Daylight and the eye are the CIE's standards, D65 and the observer of 1931.

These are the most prominent peaks of the mean ε₂ between bands below 11 eV, after smoothing by 0.1 eV. The shares are those of the transitions within 0.25 eV of each, by the shells on which they start and end.

| Energy (eV) | ε₂ | Largest shares |
| --- | --- | --- |
| 5.20 | 5.29 | Np f → Np f 37%, Np f → Np d 15% and Cl p → Np d 10% |
| 7.60 | 5.79 | Cl p → Np f 37%, Cl p → Np d 15% and Np f → Np d 10% |

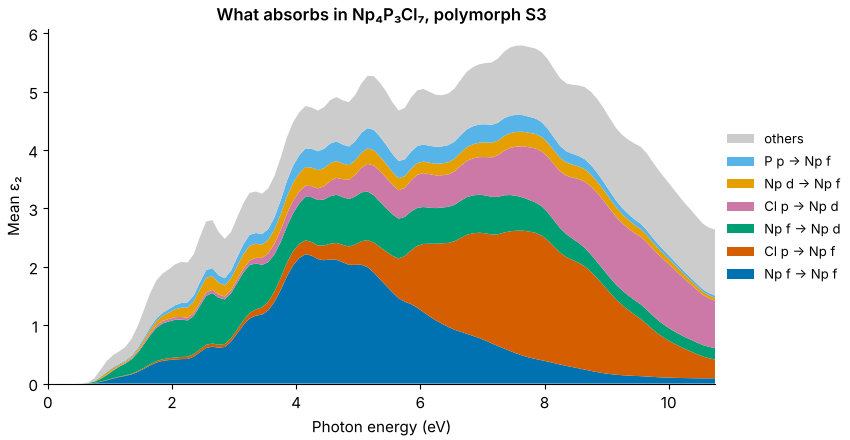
The mean ε₂, with no correction to its gap, smoothed by 0.1 eV and split by the shells on which its transitions start and end. The shares are those at the coarser mesh's points, by the states' weights in the atoms' spheres.

#### Energy loss and films

A fast electron loses energy in proportion to −Im(1/ε), which peaks at a plasmon, where ε₁ passes through zero. A peak at which ε₁ stays far from zero comes from transitions between bands, and the main plasmon can lie above the range shown. Local fields, which are left out, move such peaks, and transitions above 30 eV count here only by their static part. The curve is highest near the end of its range, and isn't reliable there, since local fields can damp such a rise strongly and the calculated bands are running out.

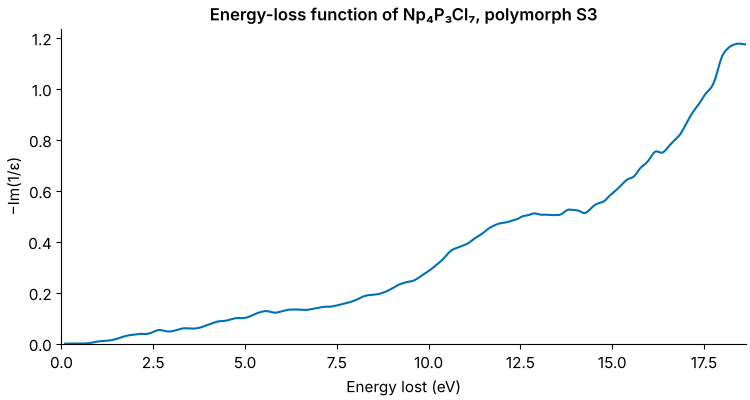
The loss function of the mean permittivity, as fast electrons would see it at small angles, with no correction to its gap, smoothed by 0.1 eV.

A free-standing film of thickness d passes the share |(1 − r²) e^(iδ) / (1 − r² e^(2iδ))|² of the light, with r = (√ε − 1)/(√ε + 1) and δ = 2π √ε d/λ. The table gives it in %, for the mean permittivity.

| Wavelength (nm) | 50 nm | 200 nm | 1000 nm |
| --- | --- | --- | --- |
| 193 | 1.9 | 0.0 | 0.0 |
| 248 | 5.4 | 0.0 | 0.0 |
| 355 | 23.4 | 1.0 | 0.0 |
| 405 | 23.8 | 1.6 | 0.0 |
| 486 | 26.9 | 4.6 | 0.0 |
| 589 | 29.4 | 9.9 | 0.0 |
| 656 | 33.2 | 15.3 | 0.1 |
| 1064 | 54.4 | 69.6 | 20.5 |
| 1550 | 71.9 | 51.0 | 36.7 |
| 2500 | 88.6 | 46.4 | 91.9 |

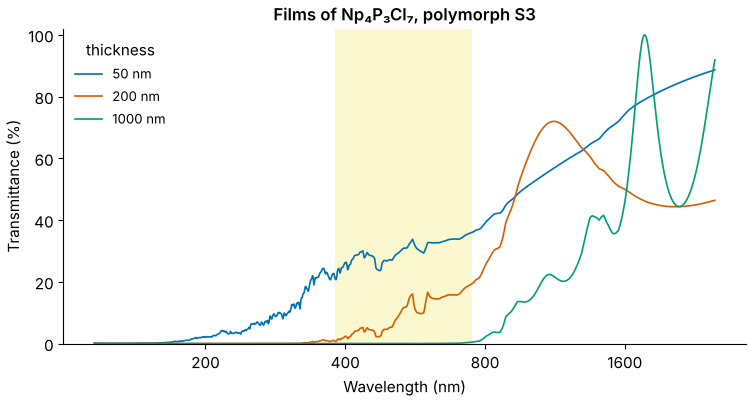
The transmittance of free-standing films of fine grains, with their interference fringes, with no correction to its gap. Yellow marks the visible range.

#### Refractive index

Under the gap the principal indices are the roots of the tensor's eigenvalues, and the birefringence is the greatest less the least. The lattice's part, which lowers the index in the infrared, is left out.

| Wavelength (nm) | Least | Middle | Greatest | Mean | Birefringence |
| --- | --- | --- | --- | --- | --- |
| 2500 | 2.431 | 2.653 | 2.730 | 2.604 | 0.299 |
| 5000 | 2.421 | 2.637 | 2.693 | 2.584 | 0.273 |

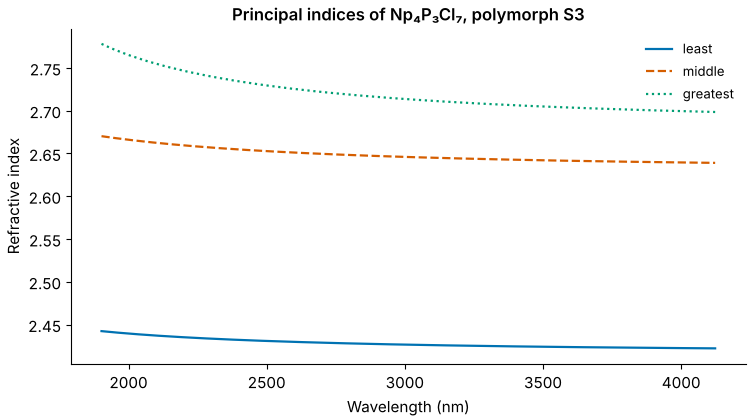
The three principal refractive indices where the crystal doesn't absorb by direct transitions, with no correction to its gap. The lattice's part is left out.

Up to 0.56 eV the mean permittivity fits Sellmeier's form n² = 5.6723 + 0.9840 λ²/(λ² − 0.79142), with λ in µm, and misses by 1.2e-04 as a root mean square. From it come the group index, n − λ dn/dλ, and the dispersion of the group velocity, λ³/(2πc²) d²n/dλ². The lattice's part, which turns the dispersion negative in the infrared, is left out.

| Wavelength (nm) | Index | Group index | Dispersion (fs²/mm) |
| --- | --- | --- | --- |
| 2500 | 2.607 | 2.670 | 986 |

#### Error bars

Each value was found again from the coarser mesh's spectrum, and its error bar is the size of the change. That covers the sampling of the Brillouin zone alone, and not along a₂ and a₃, where both meshes have the same count. Neither covers excitons, local fields or the lattice's motion.

|  | Finer mesh | Coarser mesh | ± |
| --- | --- | --- | --- |
| Mean electronic permittivity | 6.656 | 6.889 | 0.233 |
| Least principal permittivity | 5.844 | 5.967 | 0.122 |
| Greatest principal permittivity | 7.199 | 7.466 | 0.266 |
| Mean index at 2500 nm | 2.6044 | 2.6473 | 0.0429 |
| Birefringence at 2500 nm without local fields | 0.2987 | 0.3061 | 0.0074 |
| Energy at which absorption first reaches 1 per µm (eV) | 1.054 | 1.326 | 0.272 |
| Absorption 0.5 eV above the least direct gap (1/µm) | 1.40 | 0.87 | 0.53 |
| Absorption 1 eV above the least direct gap (1/µm) | 6.00 | 5.76 | 0.24 |
| Reflectance at 589 nm (%) | 22.68 | 23.37 | 0.69 |

#### Limits

No hybrid's gap was found, because the electrons didn't settle, so the spectrum keeps r²SCAN+rVV10+U's gap, which is probably too narrow.

The filling of the f shell comes from one start, and other fillings weren't searched here.

Local fields differ between the axes, so they can change the birefringence by far more than its error bar here. A self-consistent response to a field includes them, and this spectrum doesn't.

Transitions within an open shell (d–d or f–f), which are weak but can set a crystal's colour, aren't described by independent electrons. Nor are the multiplets and the pull of a hole left in such a shell, so an edge that starts on one is rough.



Further known sources of error: the limited number of empty bands.

## Molecular dynamics of Np4P3Cl7, polymorph S3

Classical molecular dynamics in the open learned potential PET-OMat (pet-omat-s v1.0.0), which learned PBE and PBE+U, by velocity Verlet with stochastic rescaling of the velocities and of the cell, which sample the constant-temperature, constant-pressure ensemble. It asks whether the structure survives heat, where it melts, and how its atoms move. The nuclei are classical, which overstates the heat capacity and the expansion of light or stiffly bound atoms near room temperature, and understates their motion. The potential has no explicit electrons or spins. The runs last tens of picoseconds in small boxes, so surviving them shows that nothing happens quickly, and says nothing of slow decomposition. PET-OMat has no spin–orbit coupling, and no bar covers that. The atomic mass is taken as 237 for Np, and the heat and damage of radioactive decay are left out.

### The box

Relaxed again in the learned potential PET-OMat, the cell has 14 atoms, with a = 3.869, b = 10.164 and c = 11.160 Å, α = 63.3°, β = 80.4° and γ = 79.4°. Its volume is 27.399 Å³ per atom, 10.0% more than in r²SCAN+rVV10. This is the smallest cell with its shortest edges, and all directions below refer to it.

| Atom | Element | x | y | z |
| --- | --- | --- | --- | --- |
| 1 | P | 0.3712 | 0.0420 | 0.2597 |
| 2 | P | 0.3398 | 0.8885 | 0.4764 |
| 3 | P | 0.4379 | 0.6585 | 0.5026 |
| 4 | Cl | 0.1628 | 0.3026 | 0.4308 |
| 5 | Cl | 0.9876 | 0.0573 | 0.0017 |
| 6 | Cl | 0.5677 | 0.7263 | 0.1665 |
| 7 | Cl | 0.7808 | 0.3622 | 0.1261 |
| 8 | Cl | 0.2803 | 0.6182 | 0.8700 |
| 9 | Cl | 0.6962 | 0.9790 | 0.6848 |
| 10 | Cl | 0.9332 | 0.3900 | 0.7812 |
| 11 | Np | 0.3890 | 0.2693 | 0.9938 |
| 12 | Np | 0.9629 | 0.8186 | 0.2914 |
| 13 | Np | 0.7606 | 0.1237 | 0.4066 |
| 14 | Np | 0.8331 | 0.7131 | 0.6667 |

It was repeated 3×2×2 times, which gives 168 atoms and a box 11.4 Å wide at its narrowest. The time step was 3 fs, set by the lightest atom.

### Heating until it flows

Three independent runs began at 100 K and were heated at 20 K/ps at zero pressure, with the cell free to change size and shape. The first run's table has every element. Each row is a mean over 2 ps. An element's order is the projection of its 20 strongest Bragg amplitudes on those of the crystal at rest, Re Σ F(hkl) F₀(hkl)* / Σ |F₀(hkl)|². Vibration lowers it gently, and melting takes it to 0. Its move is the mean squared shift, in Å², of its atoms' mean positions since two rows before. The order counts as lost from where its mean over the atoms stays under 0.25, which sliding layers or turning groups can bring about too. The box flows from where every element's move stays over 1.5 Å².

| T (K) | Enthalpy (meV/atom) | V (Å³/atom) | P order | Cl order | Np order | Mean order | P move | Cl move | Np move |
| --- | --- | --- | --- | --- | --- | --- | --- | --- | --- |
| 120 | 0.0 | 27.852 | 0.96 | 0.94 | 0.94 | 0.94 | 0.00 | 0.00 | 0.00 |
| 160 | 12.7 | 27.984 | 0.91 | 0.88 | 0.88 | 0.89 | 0.07 | 0.07 | 0.07 |
| 199 | 20.2 | 27.669 | 0.93 | 0.88 | 0.89 | 0.89 | 0.10 | 0.10 | 0.10 |
| 239 | 28.9 | 27.710 | 0.93 | 0.88 | 0.91 | 0.90 | 0.06 | 0.06 | 0.05 |
| 279 | 41.3 | 28.292 | 0.89 | 0.82 | 0.84 | 0.84 | 0.35 | 0.35 | 0.35 |
| 319 | 51.2 | 28.335 | 0.90 | 0.83 | 0.83 | 0.84 | 0.21 | 0.20 | 0.21 |
| 358 | 60.3 | 28.612 | 0.94 | 0.87 | 0.90 | 0.89 | 0.08 | 0.09 | 0.09 |
| 398 | 74.1 | 28.889 | 0.86 | 0.74 | 0.80 | 0.78 | 0.55 | 0.52 | 0.54 |
| 438 | 87.3 | 28.620 | 0.92 | 0.80 | 0.89 | 0.85 | 0.04 | 0.05 | 0.05 |
| 478 | 99.6 | 29.088 | 0.85 | 0.68 | 0.79 | 0.75 | 0.56 | 0.56 | 0.57 |
| 518 | 105.5 | 29.348 | 0.74 | 0.49 | 0.74 | 0.62 | 0.42 | 0.43 | 0.42 |
| 557 | 114.0 | 28.862 | 0.86 | 0.66 | 0.83 | 0.75 | 0.16 | 0.15 | 0.15 |
| 597 | 124.5 | 29.004 | 0.82 | 0.62 | 0.79 | 0.71 | 0.68 | 0.69 | 0.68 |
| 637 | 133.5 | 29.565 | 0.67 | 0.39 | 0.66 | 0.53 | 0.58 | 0.61 | 0.60 |
| 677 | 150.5 | 29.676 | 0.81 | 0.63 | 0.76 | 0.71 | 0.05 | 0.05 | 0.05 |
| 716 | 154.8 | 29.450 | 0.82 | 0.68 | 0.78 | 0.74 | 0.56 | 0.57 | 0.57 |
| 756 | 179.0 | 29.738 | 0.82 | 0.65 | 0.75 | 0.71 | 0.24 | 0.27 | 0.26 |
| 796 | 188.8 | 29.650 | 0.82 | 0.65 | 0.73 | 0.71 | 0.22 | 0.21 | 0.22 |
| 836 | 201.2 | 29.738 | 0.70 | 0.42 | 0.65 | 0.55 | 0.43 | 0.46 | 0.45 |
| 876 | 206.2 | 29.509 | 0.74 | 0.49 | 0.68 | 0.60 | 0.16 | 0.18 | 0.17 |
| 915 | 231.8 | 29.726 | 0.75 | 0.50 | 0.67 | 0.61 | 0.63 | 0.66 | 0.67 |
| 955 | 233.0 | 29.825 | 0.70 | 0.48 | 0.67 | 0.58 | 0.69 | 0.68 | 0.69 |
| 995 | 239.3 | 30.589 | 0.72 | 0.52 | 0.66 | 0.60 | 0.48 | 0.54 | 0.53 |
| 1035 | 259.1 | 31.014 | 0.60 | 0.32 | 0.57 | 0.45 | 1.03 | 1.05 | 1.02 |
| 1074 | 259.6 | 29.959 | 0.77 | 0.50 | 0.67 | 0.61 | 0.16 | 0.18 | 0.15 |
| 1114 | 262.2 | 30.215 | 0.77 | 0.53 | 0.69 | 0.63 | 0.84 | 0.83 | 0.82 |
| 1154 | 282.0 | 29.983 | 0.62 | 0.33 | 0.56 | 0.46 | 0.71 | 0.75 | 0.75 |
| 1194 | 299.7 | 30.847 | 0.57 | 0.32 | 0.52 | 0.43 | 0.14 | 0.18 | 0.17 |
| 1234 | 309.3 | 29.842 | 0.75 | 0.45 | 0.71 | 0.59 | 0.07 | 0.11 | 0.09 |
| 1273 | 341.0 | 30.557 | 0.64 | 0.35 | 0.61 | 0.49 | 0.09 | 0.10 | 0.08 |
| 1313 | 365.2 | 30.771 | 0.48 | 0.26 | 0.44 | 0.36 | 0.49 | 0.75 | 0.29 |
| 1353 | 391.1 | 31.516 | 0.52 | 0.27 | 0.46 | 0.38 | 0.26 | 1.46 | 0.22 |
| 1393 | 422.3 | 33.154 | 0.42 | 0.17 | 0.32 | 0.27 | 1.13 | 2.25 | 1.71 |
| 1433 | 455.5 | 33.985 | 0.31 | 0.10 | 0.19 | 0.17 | 2.71 | 3.72 | 2.84 |
| 1472 | 456.4 | 35.293 | 0.25 | 0.05 | 0.12 | 0.12 | 3.65 | 7.20 | 3.53 |
| 1512 | 469.9 | 35.353 | 0.21 | 0.01 | 0.04 | 0.06 | 7.66 | 14.89 | 7.83 |
| 1552 | 498.2 | 34.925 | 0.12 | 0.00 | 0.00 | 0.03 | 6.21 | 14.00 | 6.19 |
| 1592 | 538.6 | 35.544 | 0.13 | -0.01 | -0.01 | 0.02 | 3.94 | 11.11 | 3.87 |
| 1631 | 559.2 | 36.295 | 0.10 | 0.02 | -0.01 | 0.03 | 6.11 | 11.12 | 4.41 |

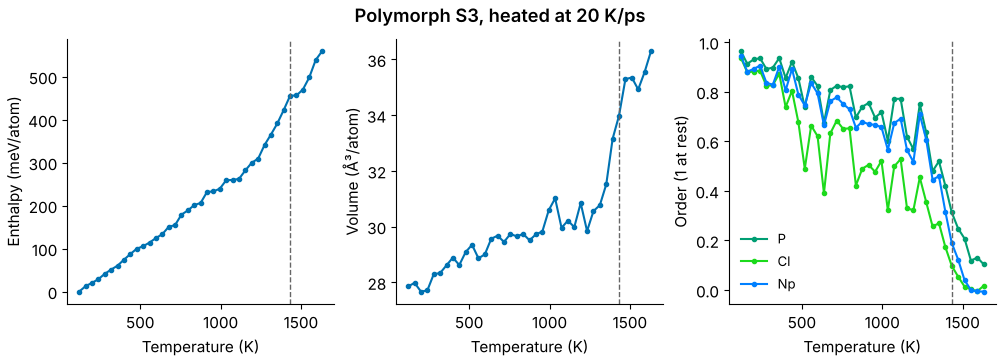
The enthalpy (from the first point), volume and each element's order as polymorph S3 is heated at 20 K/ps in the learned potential PET-OMat. The dashed line, at 1433 K, is where the order's mean over the atoms falls under 0.25 for good.

Heated at 20 K/ps, the crystal lost its order at about 1433 K and flowed from there. A perfect crystal with no surface superheats at this rate, so it would melt below where it flowed.

Another run, with the order's mean over the atoms, and the least move among the elements:

| T (K) | Enthalpy (meV/atom) | V (Å³/atom) | Mean order | Move |
| --- | --- | --- | --- | --- |
| 120 | 0.0 | 27.586 | 0.92 | 0.00 |
| 160 | 10.8 | 27.848 | 0.78 | 0.22 |
| 199 | 19.6 | 28.128 | 0.80 | 0.16 |
| 239 | 32.2 | 27.971 | 0.84 | 0.38 |
| 279 | 39.3 | 27.999 | 0.73 | 0.46 |
| 319 | 49.3 | 27.607 | 0.87 | 0.17 |
| 358 | 59.8 | 27.752 | 0.78 | 0.49 |
| 398 | 71.9 | 27.879 | 0.80 | 0.17 |
| 438 | 84.3 | 28.057 | 0.74 | 0.44 |
| 478 | 92.1 | 28.329 | 0.76 | 0.31 |
| 518 | 108.4 | 28.682 | 0.53 | 0.84 |
| 557 | 115.4 | 28.427 | 0.80 | 0.13 |
| 597 | 127.0 | 28.457 | 0.52 | 1.26 |
| 637 | 134.1 | 28.690 | 0.78 | 0.02 |
| 677 | 162.3 | 29.053 | 0.59 | 1.08 |
| 716 | 165.4 | 28.854 | 0.78 | 0.03 |
| 756 | 180.6 | 28.926 | 0.62 | 0.82 |
| 796 | 175.1 | 28.974 | 0.76 | 0.04 |
| 836 | 193.0 | 29.726 | 0.60 | 0.76 |
| 876 | 211.9 | 30.673 | 0.69 | 0.12 |
| 915 | 219.7 | 30.780 | 0.60 | 0.71 |
| 955 | 230.6 | 30.530 | 0.65 | 0.27 |
| 995 | 253.7 | 30.987 | 0.58 | 0.82 |
| 1035 | 259.6 | 31.014 | 0.61 | 0.36 |
| 1074 | 283.5 | 32.118 | 0.52 | 0.85 |
| 1114 | 274.9 | 32.889 | 0.33 | 1.22 |
| 1154 | 292.0 | 32.997 | 0.16 | 1.60 |
| 1194 | 335.0 | 32.617 | 0.31 | 0.16 |
| 1234 | 336.9 | 32.840 | 0.43 | 1.37 |
| 1273 | 350.5 | 32.227 | 0.56 | 0.87 |
| 1313 | 354.6 | 32.662 | 0.46 | 1.05 |
| 1353 | 351.4 | 33.774 | 0.34 | 0.64 |
| 1393 | 368.1 | 33.924 | 0.25 | 1.10 |
| 1433 | 390.1 | 34.561 | 0.09 | 1.13 |
| 1472 | 446.4 | 35.020 | 0.10 | 1.60 |
| 1512 | 484.8 | 35.084 | 0.07 | 4.00 |
| 1552 | 506.8 | 36.290 | 0.05 | 4.55 |
| 1592 | 517.8 | 36.744 | 0.01 | 6.22 |
| 1631 | 542.8 | 37.298 | 0.03 | 6.96 |

Another run, with the order's mean over the atoms, and the least move among the elements:

| T (K) | Enthalpy (meV/atom) | V (Å³/atom) | Mean order | Move |
| --- | --- | --- | --- | --- |
| 120 | 0.0 | 27.730 | 0.94 | 0.00 |
| 160 | 7.6 | 27.477 | 0.91 | 0.08 |
| 199 | 19.6 | 27.750 | 0.94 | 0.01 |
| 239 | 28.8 | 28.158 | 0.86 | 0.20 |
| 279 | 40.8 | 28.122 | 0.92 | 0.02 |
| 319 | 54.0 | 28.177 | 0.79 | 0.32 |
| 358 | 61.8 | 27.972 | 0.90 | 0.01 |
| 398 | 68.9 | 28.068 | 0.84 | 0.34 |
| 438 | 81.1 | 28.191 | 0.90 | 0.00 |
| 478 | 98.3 | 28.310 | 0.86 | 0.22 |
| 518 | 102.2 | 28.417 | 0.88 | 0.02 |
| 557 | 113.1 | 28.455 | 0.86 | 0.13 |
| 597 | 129.2 | 29.264 | 0.83 | 0.10 |
| 637 | 137.9 | 29.518 | 0.79 | 0.17 |
| 677 | 148.6 | 29.011 | 0.83 | 0.13 |
| 716 | 159.4 | 29.896 | 0.74 | 0.33 |
| 756 | 170.9 | 29.652 | 0.79 | 0.06 |
| 796 | 183.9 | 30.220 | 0.68 | 0.37 |
| 836 | 208.7 | 31.386 | 0.75 | 0.03 |
| 876 | 204.2 | 30.734 | 0.81 | 0.20 |
| 915 | 220.9 | 29.872 | 0.75 | 0.18 |
| 955 | 217.9 | 29.917 | 0.75 | 0.08 |
| 995 | 243.9 | 30.223 | 0.59 | 0.38 |
| 1035 | 256.3 | 30.237 | 0.65 | 0.06 |
| 1074 | 272.3 | 30.343 | 0.51 | 1.01 |
| 1114 | 295.4 | 29.903 | 0.64 | 0.08 |
| 1154 | 277.8 | 30.491 | 0.69 | 0.64 |
| 1194 | 313.0 | 30.884 | 0.61 | 0.25 |
| 1234 | 340.7 | 30.743 | 0.63 | 0.33 |
| 1273 | 345.7 | 30.313 | 0.64 | 0.26 |
| 1313 | 352.5 | 30.404 | 0.57 | 0.23 |
| 1353 | 355.3 | 29.849 | 0.62 | 0.14 |
| 1393 | 386.6 | 31.216 | 0.53 | 0.31 |
| 1433 | 434.5 | 32.821 | 0.43 | 0.60 |
| 1472 | 477.5 | 33.430 | 0.22 | 2.19 |
| 1512 | 525.5 | 34.979 | 0.12 | 2.52 |
| 1552 | 553.9 | 36.152 | 0.04 | 4.56 |
| 1592 | 560.0 | 38.477 | 0.05 | 6.67 |
| 1631 | 574.3 | 38.515 | 0.03 | 6.32 |
| 1671 | 601.1 | 38.375 | 0.01 | 8.66 |
| 1711 | 627.7 | 38.845 | 0.04 | 9.30 |

Read in the same way, the runs give:

| Run | Order lost (K) | Flows (K) |
| --- | --- | --- |
| 1 | 1433 | 1433 |
| 2 | 1393 | 1472 |
| 3 | 1472 | 1472 |

Over 3 independent heating runs the order was lost at 1433 ± 23 K. That error is the runs' scatter, and leaves out the potential's own. It is the standard error of the mean, or half the step between rows if that is larger.

The crystal was to be compared with its melt at 1030 K, but by itself it had lost most of its order at 950 K, so those runs are set aside. So there is no melting point, and the heating gives only an upper bound on where this structure survives.

### Runs at fixed temperatures

Independent runs began from the crystal at rest. Each settled for 5 ps and was measured for 10 ps at zero pressure, and then ran for 10 ps in its mean cell with a weak thermostat, so that the vibrations are undisturbed. The temperatures were chosen from the runs above. The enthalpy is measured from the crystal at rest, and errors are from five blocks, taken 1.5 times since blocks so short are correlated.

| T set (K) | T found (K) | Enthalpy (meV/atom) | V (Å³/atom) | a (Å) | b (Å) | c (Å) | α (°) | β (°) | γ (°) |
| --- | --- | --- | --- | --- | --- | --- | --- | --- | --- |
| 300 | 307 | 81.2 ± 1.5 | 28.017 ± 0.219 | 3.883 ± 0.002 | 10.229 ± 0.039 | 11.273 ± 0.075 | 63.87 ± 0.27 | 79.81 ± 0.28 | 78.90 ± 0.26 |
| 500 | 502 | 133.6 ± 1.8 | 28.124 ± 0.138 | 3.900 ± 0.011 | 10.176 ± 0.060 | 11.240 ± 0.034 | 64.41 ± 0.15 | 80.64 ± 0.33 | 79.52 ± 0.16 |
| 725 | 741 | 201.1 ± 4.0 | 29.467 ± 0.160 | 3.926 ± 0.010 | 10.498 ± 0.055 | 11.394 ± 0.044 | 63.35 ± 0.26 | 81.31 ± 0.66 | 80.80 ± 0.57 |
| 950 | 947 | 259.9 ± 2.0 | 30.366 ± 0.203 | 3.928 ± 0.015 | 10.668 ± 0.094 | 11.517 ± 0.018 | 63.51 ± 0.71 | 81.89 ± 0.48 | 81.03 ± 0.35 |
| 1150 | 1121 | 320.9 ± 8.5 | 30.721 ± 0.211 | 3.933 ± 0.019 | 10.740 ± 0.109 | 11.468 ± 0.060 | 65.28 ± 0.90 | 80.45 ± 0.39 | 79.41 ± 0.85 |

A run that is still changing shows a drift. These are successive tenths of each measured stretch, as the enthalpy in meV per atom and V in Å³ per atom.

| Tenth | 300 K | 500 K | 725 K | 950 K | 1150 K |
| --- | --- | --- | --- | --- | --- |
| 1 | 82.4, 27.763 | 134.3, 28.523 | 208.4, 29.264 | 256.6, 30.709 | 330.1, 30.980 |
| 2 | 81.9, 27.689 | 136.5, 28.215 | 204.7, 29.224 | 267.1, 30.198 | 333.4, 30.612 |
| 3 | 78.6, 27.847 | 131.1, 28.377 | 200.3, 29.379 | 267.5, 30.596 | 338.1, 30.263 |
| 4 | 77.7, 28.051 | 133.9, 28.133 | 190.6, 29.224 | 255.9, 30.876 | 329.1, 30.122 |
| 5 | 82.3, 28.451 | 135.9, 27.868 | 194.7, 29.364 | 252.7, 30.708 | 332.4, 30.902 |
| 6 | 85.2, 28.484 | 133.3, 27.722 | 192.8, 29.299 | 257.5, 30.336 | 319.5, 30.602 |
| 7 | 82.9, 28.473 | 138.3, 28.006 | 199.8, 29.384 | 259.7, 30.058 | 305.9, 31.057 |
| 8 | 81.0, 28.038 | 134.1, 28.159 | 208.8, 29.983 | 264.5, 29.892 | 309.5, 31.101 |
| 9 | 80.0, 27.591 | 131.5, 28.236 | 209.7, 29.764 | 258.3, 29.780 | 311.3, 30.819 |
| 10 | 79.5, 27.812 | 127.3, 28.029 | 202.2, 29.700 | 258.8, 30.649 | 302.6, 30.792 |

Straight lines were put through the runs at 300, 500 and 725 K. They take the two coldest runs, and further ones for as long as the framework stands, no element diffuses and the relaxed frame stays within 3 meV per atom of the coldest's (below). A line's slope is Σ (T − T̄) y / Σ (T − T̄)², where T is the temperature found and Σ (T − T̄)² = 94501 K². With y = ln V, the volume's expansion is 11.264/94501 = 119 ± 50 × 10⁻⁶/K. The same for a, b and c gives 26 ± 6, 62 ± 45 and 26 ± 21 × 10⁻⁶/K. With y the enthalpy in meV, the heat capacity is 26142/94501 = 0.2766 meV/K per atom, or 3.21 ± 0.12 k. The errors are from the blocks' errors, or from the points' scatter about the line where that is larger. These are means over that range with classical nuclei, and a classical harmonic crystal has exactly 3 k.

### Whether it survives

The last frame of each run was relaxed at 0 K, cell and all. A crystal that only vibrated returns to its starting energy, one that gathered defects ends above it, and an end below it is a lower structure or distortion that this box can hold. The framework counts as standing if the order's mean over the atoms is over 0.2 and some element's is over 0.3.

| T (K) | P order | Cl order | Np order | Mean order | Relaxed energy (meV/atom) | Relaxed V (Å³/atom) | Atoms off their sites |
| --- | --- | --- | --- | --- | --- | --- | --- |
| 300 | 0.94 | 0.90 | 0.91 | 0.91 | 0.1 | 27.545 | 0 |
| 500 | 0.92 | 0.83 | 0.89 | 0.87 | 0.1 | 27.513 | 0 |
| 725 | 0.88 | 0.74 | 0.83 | 0.79 | 0.1 | 27.550 | 0 |
| 950 | 0.02 | 0.09 | 0.18 | 0.10 | 0.1 | 27.430 | 36 P, 84 Cl, 48 Np |
| 1150 | 0.13 | 0.03 | 0.23 | 0.11 | 0.5 | 27.810 | 36 P, 84 Cl, 48 Np |

The framework stood for 25 ps at 300, 500 and 725 K. It lost most or all of its order at 950 and 1150 K, whether by melting, by groups that turn or slide, or by a change of structure. Relaxed at 0 K, the last frame from 300, 500 and 725 K returned to the starting structure. That from 1150 K ended 0.5 meV per atom above the starting structure, with 168 atoms more than 0.7 Å from any starting site of their element. That from 950 K ended level with the starting structure, with 168 atoms more than 0.7 Å from any starting site of their element. No element's own diffusion was resolved while the framework stood.

Lost order needn't be melting: an element whose atoms stay, or that keeps a reflection well above chance (2/√atoms), is still ordered, as when groups turn or layers or chains slide. Its size is the Bragg amplitude per atom, at most 1, over three frames from the last fifth of the run, and only reflections over chance or 0.5 at rest are searched.

| T (K) | element | atoms | beyond 2 Å | beyond 6 Å | its strongest reflection | at rest | at the end | chance can give |
| --- | --- | --- | --- | --- | --- | --- | --- | --- |
| 950 | P | 36 | 36 | 36 | 0 1 1 | 0.86 | 0.85 | 0.33 |
| 950 | Cl | 84 | 84 | 84 | 0 1 -3 | 0.86 | 0.65 | 0.22 |
| 950 | Np | 48 | 48 | 48 | 0 1 -2 | 0.95 | 0.81 | 0.29 |
| 1150 | P | 36 | 36 | 9 | 0 1 1 | 0.86 | 0.85 | 0.33 |
| 1150 | Cl | 84 | 84 | 22 | 0 2 3 | 0.80 | 0.66 | 0.22 |
| 1150 | Np | 48 | 48 | 12 | 0 2 3 | 0.97 | 0.79 | 0.29 |

### Thermal motion

The atoms' paths were followed over the last 20 ps of each run.

The mean squared displacement of P, in Å²:

| Time (ps) | 300 K | 500 K | 725 K | 950 K | 1150 K |
| --- | --- | --- | --- | --- | --- |
| 0.05 | 0.039 | 0.062 | 0.095 | 0.136 | 0.165 |
| 0.10 | 0.052 | 0.082 | 0.137 | 0.207 | 0.264 |
| 0.15 | 0.034 | 0.052 | 0.102 | 0.171 | 0.240 |
| 0.20 | 0.059 | 0.084 | 0.135 | 0.209 | 0.285 |
| 0.31 | 0.069 | 0.098 | 0.172 | 0.280 | 0.381 |
| 0.51 | 0.097 | 0.130 | 0.214 | 0.393 | 0.537 |
| 0.82 | 0.136 | 0.160 | 0.281 | 0.618 | 0.794 |
| 1.27 | 0.194 | 0.215 | 0.396 | 1.059 | 1.191 |
| 1.99 | 0.251 | 0.266 | 0.484 | 1.905 | 1.708 |
| 3.01 | 0.264 | 0.303 | 0.430 | 3.678 | 2.535 |
| 3.98 | 0.216 | 0.261 | 0.360 | 6.121 | 3.585 |
| 5.00 | 0.103 | 0.172 | 0.356 | 9.529 | 4.871 |
| 6.02 | 0.091 | 0.146 | 0.321 | 13.892 | 6.691 |
| 6.99 | 0.233 | 0.176 | 0.300 | 18.744 | 8.747 |
| 8.01 | 0.244 | 0.231 | 0.379 | 24.613 | 11.375 |

The mean squared displacement of Cl, in Å²:

| Time (ps) | 300 K | 500 K | 725 K | 950 K | 1150 K |
| --- | --- | --- | --- | --- | --- |
| 0.05 | 0.046 | 0.076 | 0.112 | 0.157 | 0.185 |
| 0.10 | 0.105 | 0.173 | 0.262 | 0.370 | 0.445 |
| 0.15 | 0.115 | 0.191 | 0.303 | 0.446 | 0.565 |
| 0.20 | 0.124 | 0.197 | 0.321 | 0.488 | 0.641 |
| 0.31 | 0.139 | 0.214 | 0.353 | 0.554 | 0.743 |
| 0.51 | 0.157 | 0.237 | 0.378 | 0.648 | 0.851 |
| 0.82 | 0.186 | 0.242 | 0.430 | 0.884 | 1.113 |
| 1.27 | 0.262 | 0.326 | 0.592 | 1.404 | 1.523 |
| 1.99 | 0.301 | 0.369 | 0.662 | 2.264 | 2.072 |
| 3.01 | 0.331 | 0.414 | 0.594 | 3.917 | 2.854 |
| 3.98 | 0.275 | 0.362 | 0.548 | 6.398 | 3.947 |
| 5.00 | 0.169 | 0.273 | 0.522 | 9.801 | 5.268 |
| 6.02 | 0.162 | 0.251 | 0.519 | 14.175 | 6.961 |
| 6.99 | 0.278 | 0.265 | 0.497 | 19.008 | 9.107 |
| 8.01 | 0.313 | 0.345 | 0.536 | 24.765 | 11.876 |

The mean squared displacement of Np, in Å²:

| Time (ps) | 300 K | 500 K | 725 K | 950 K | 1150 K |
| --- | --- | --- | --- | --- | --- |
| 0.05 | 0.010 | 0.014 | 0.021 | 0.038 | 0.048 |
| 0.10 | 0.031 | 0.044 | 0.069 | 0.110 | 0.138 |
| 0.15 | 0.055 | 0.081 | 0.128 | 0.191 | 0.243 |
| 0.20 | 0.079 | 0.114 | 0.185 | 0.272 | 0.349 |
| 0.31 | 0.104 | 0.151 | 0.254 | 0.387 | 0.508 |
| 0.51 | 0.114 | 0.164 | 0.273 | 0.499 | 0.682 |
| 0.82 | 0.144 | 0.170 | 0.304 | 0.696 | 0.917 |
| 1.27 | 0.215 | 0.246 | 0.447 | 1.181 | 1.292 |
| 1.99 | 0.257 | 0.286 | 0.510 | 2.016 | 1.850 |
| 3.01 | 0.280 | 0.329 | 0.467 | 3.722 | 2.643 |
| 3.98 | 0.230 | 0.283 | 0.415 | 6.191 | 3.727 |
| 5.00 | 0.123 | 0.193 | 0.388 | 9.584 | 5.023 |
| 6.02 | 0.112 | 0.168 | 0.371 | 13.990 | 6.825 |
| 6.99 | 0.238 | 0.199 | 0.353 | 18.827 | 8.835 |
| 8.01 | 0.271 | 0.268 | 0.417 | 24.632 | 11.542 |

U is the variance of an atom's position along one direction, for the atoms that kept to one site, with their mean position over each picosecond within 1 Å of it, and B = 8π²U is the thermal factor that diffraction would measure. Their errors are from the scatter among copies of one site, and from how far the run was off its temperature, and are doubled, since the copies don't move independently. The counts and the furthest move compare an atom's mean position in the last picosecond with that in the first, so they leave out vibration and fast turning. D is a sixth of the slope of the mean squared displacement, between a tenth and four tenths of the run. It is resolved if it's over three times its error, from resampling the atoms, and ten atoms went beyond 2 Å, or if it's over twice its error and five went beyond 6 Å. The element then diffuses if two went beyond 6 Å, and otherwise D is an upper limit. Short of that, it changes place if any atom went beyond 2 Å, and strays if over a quarter of its atoms didn't keep to one site. Otherwise it vibrates, off its site if half its atoms ended over 0.5 Å from any. The box counts as shifted if a fifth of every element went beyond 2 Å, or lay off its sites once relaxed (half, if that changed the energy by over 1.5 meV per atom). U and B are then upper limits, and only an element that went half as far again as any other gets a D. A run that lost its order gets no D, which would not be this crystal's.

| T (K) | Element | Atoms | Kept one site | Median from a site (Å) | U (Å²) | B (Å²) | Over 2 Å | Over 6 Å | Furthest (Å) | D (cm²/s) | Verdict |
| --- | --- | --- | --- | --- | --- | --- | --- | --- | --- | --- | --- |
| 300 | P | 36 | 36 | 0.18 | 0.0299 ± 0.0016 | 2.36 ± 0.13 | 0 | 0 | 0.4 | not resolved | vibrates |
| 300 | Cl | 84 | 84 | 0.21 | 0.0399 ± 0.0019 | 3.15 ± 0.15 | 0 | 0 | 0.4 | not resolved | vibrates |
| 300 | Np | 48 | 48 | 0.18 | 0.0324 ± 0.0016 | 2.56 ± 0.13 | 0 | 0 | 0.4 | not resolved | vibrates |
| 500 | P | 36 | 36 | 0.27 | 0.0369 ± 0.0006 | 2.92 ± 0.04 | 0 | 0 | 0.4 | not resolved | vibrates |
| 500 | Cl | 84 | 84 | 0.29 | 0.0541 ± 0.0010 | 4.27 ± 0.08 | 0 | 0 | 0.7 | not resolved | vibrates |
| 500 | Np | 48 | 48 | 0.28 | 0.0408 ± 0.0010 | 3.22 ± 0.08 | 0 | 0 | 0.5 | not resolved | vibrates |
| 725 | P | 36 | 36 | 0.18 | 0.0609 ± 0.0033 | 4.81 ± 0.26 | 0 | 0 | 0.6 | not resolved | vibrates |
| 725 | Cl | 84 | 82 | 0.23 | 0.0891 ± 0.0044 | 7.03 ± 0.35 | 0 | 0 | 0.8 | not resolved | vibrates |
| 725 | Np | 48 | 48 | 0.20 | 0.0669 ± 0.0035 | 5.28 ± 0.28 | 0 | 0 | 0.7 | not resolved | vibrates |
| 950 | P | 36 | 0 | 1.74 | none | none | 36 | 36 | 10.7 | not given | order lost |
| 950 | Cl | 84 | 0 | 1.77 | none | none | 84 | 84 | 10.8 | not given | order lost |
| 950 | Np | 48 | 0 | 1.73 | none | none | 48 | 48 | 10.7 | not given | order lost |
| 1150 | P | 36 | 0 | 1.87 | none | none | 36 | 9 | 6.4 | not given | order lost |
| 1150 | Cl | 84 | 0 | 1.89 | none | none | 84 | 22 | 6.4 | not given | order lost |
| 1150 | Np | 48 | 0 | 1.91 | none | none | 48 | 12 | 6.3 | not given | order lost |

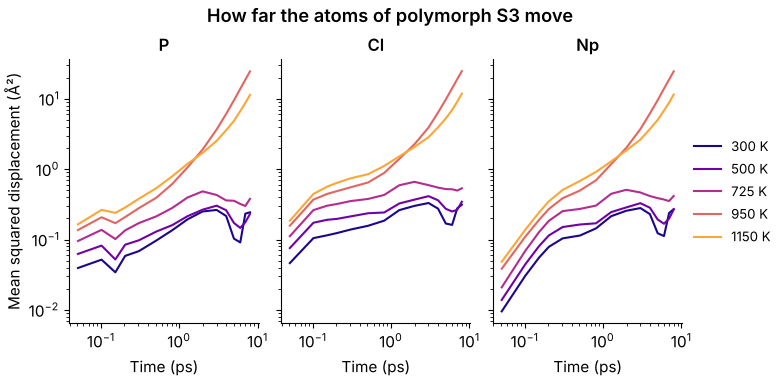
Each element's mean squared displacement against time in polymorph S3, with no defects put in. A level line is bounded motion, such as vibration or a group's turning, and one that keeps rising is hopping, diffusion or the sliding of layers or chains, or, in a run that lost its order, flow.

### Radial distributions

g(r) is the density of one element's atoms at a distance r from another's, over their mean density. It was gathered in the mean cell in steps of 0.05 Å, and is printed in steps of 0.1 Å from the first that isn't empty.

At 300 K:

| r (Å) | P–P | P–Cl | P–Np | Cl–Cl | Cl–Np | Np–Np |
| --- | --- | --- | --- | --- | --- | --- |
| 2.05 | 0.32 | 0 | 0 | 0 | 0 | 0 |
| 2.15 | 12.60 | 0 | 0 | 0 | 0 | 0 |
| 2.25 | 13.90 | 0 | 0 | 0 | 0 | 0 |
| 2.35 | 1.53 | 0 | 0 | 0 | 0 | 0 |
| 2.45 | 0.04 | 0 | 0 | 0 | 0.01 | 0 |
| 2.55 | 0 | 0 | 0.01 | 0 | 0.28 | 0 |
| 2.65 | 0 | 0 | 0.83 | 0 | 3.15 | 0 |
| 2.75 | 0 | 0 | 7.47 | 0 | 7.67 | 0 |
| 2.85 | 0 | 0 | 16.35 | 0 | 6.54 | 0 |
| 2.95 | 0 | 0 | 12.17 | 0.03 | 3.27 | 0 |
| 3.05 | 0 | 0.03 | 5.54 | 0.15 | 1.67 | 0 |
| 3.15 | 0 | 0.25 | 2.44 | 0.43 | 0.96 | 0 |
| 3.25 | 0 | 1.03 | 1.01 | 0.70 | 0.39 | 0 |
| 3.35 | 0.06 | 1.92 | 0.23 | 1.15 | 0.28 | 0 |
| 3.45 | 0.58 | 2.69 | 0.01 | 1.82 | 0.15 | 0.01 |
| 3.55 | 1.89 | 2.36 | 0.01 | 2.47 | 0.07 | 0.24 |
| 3.65 | 3.00 | 1.98 | 0 | 3.15 | 0.04 | 0.95 |
| 3.75 | 2.91 | 1.63 | 0 | 3.47 | 0.05 | 3.79 |
| 3.85 | 4.76 | 1.49 | 0 | 3.39 | 0.03 | 6.41 |
| 3.95 | 3.87 | 1.29 | 0 | 2.65 | 0.02 | 5.01 |
| 4.05 | 1.63 | 0.84 | 0 | 1.80 | 0.02 | 1.56 |
| 4.15 | 0.64 | 0.44 | 0 | 1.18 | 0.03 | 0.28 |
| 4.25 | 1.10 | 0.48 | 0 | 0.93 | 0.05 | 0.04 |
| 4.35 | 2.99 | 0.52 | 0 | 0.74 | 0.06 | 0.27 |
| 4.45 | 4.24 | 0.39 | 0.08 | 0.59 | 0.18 | 0.93 |
| 4.55 | 3.69 | 0.35 | 0.57 | 0.57 | 0.36 | 1.44 |
| 4.65 | 1.32 | 0.42 | 1.70 | 0.43 | 0.81 | 2.26 |
| 4.75 | 0.32 | 0.68 | 2.27 | 0.43 | 1.29 | 1.99 |
| 4.85 | 0.06 | 1.10 | 1.43 | 0.51 | 1.68 | 1.60 |
| 4.95 | 0.04 | 1.18 | 0.93 | 0.55 | 1.72 | 1.00 |
| 5.05 | 0.20 | 1.31 | 0.69 | 0.67 | 1.23 | 0.50 |
| 5.15 | 0.76 | 1.42 | 0.47 | 0.72 | 0.93 | 0.40 |
| 5.25 | 1.39 | 1.55 | 0.32 | 0.73 | 0.70 | 0.66 |
| 5.35 | 1.56 | 1.62 | 0.25 | 0.87 | 0.50 | 1.85 |
| 5.45 | 0.73 | 1.84 | 0.13 | 1.06 | 0.51 | 2.52 |
| 5.55 | 0.23 | 1.68 | 0.08 | 0.97 | 0.52 | 1.87 |

At 500 K:

| r (Å) | P–P | P–Cl | P–Np | Cl–Cl | Cl–Np | Np–Np |
| --- | --- | --- | --- | --- | --- | --- |
| 2.05 | 0.81 | 0 | 0 | 0 | 0 | 0 |
| 2.15 | 11.50 | 0 | 0 | 0 | 0 | 0 |
| 2.25 | 12.76 | 0 | 0 | 0 | 0 | 0 |
| 2.35 | 2.82 | 0 | 0 | 0 | 0 | 0 |
| 2.45 | 0.43 | 0 | 0 | 0 | 0.01 | 0 |
| 2.55 | 0 | 0 | 0.04 | 0 | 0.81 | 0 |
| 2.65 | 0 | 0 | 1.75 | 0 | 3.64 | 0 |
| 2.75 | 0 | 0 | 8.13 | 0 | 6.39 | 0 |
| 2.85 | 0 | 0 | 13.38 | 0.01 | 5.70 | 0 |
| 2.95 | 0 | 0.02 | 11.82 | 0.05 | 3.46 | 0 |
| 3.05 | 0 | 0.11 | 6.23 | 0.16 | 1.99 | 0 |
| 3.15 | 0 | 0.43 | 3.01 | 0.48 | 1.00 | 0 |
| 3.25 | 0.02 | 1.00 | 1.20 | 0.79 | 0.59 | 0 |
| 3.35 | 0.14 | 1.76 | 0.37 | 1.27 | 0.30 | 0 |
| 3.45 | 0.66 | 2.27 | 0.09 | 1.94 | 0.20 | 0.04 |
| 3.55 | 1.64 | 2.31 | 0.04 | 2.28 | 0.10 | 0.27 |
| 3.65 | 2.69 | 2.11 | 0.01 | 2.82 | 0.06 | 1.33 |
| 3.75 | 3.71 | 1.68 | 0 | 3.22 | 0.05 | 3.51 |
| 3.85 | 3.43 | 1.63 | 0 | 2.93 | 0.05 | 5.47 |
| 3.95 | 3.28 | 1.21 | 0 | 2.67 | 0.04 | 4.76 |
| 4.05 | 2.58 | 0.90 | 0 | 1.91 | 0.04 | 2.20 |
| 4.15 | 1.11 | 0.58 | 0 | 1.50 | 0.04 | 0.61 |
| 4.25 | 1.39 | 0.52 | 0 | 1.04 | 0.06 | 0.27 |
| 4.35 | 2.52 | 0.47 | 0.07 | 0.93 | 0.12 | 0.41 |
| 4.45 | 3.54 | 0.38 | 0.21 | 0.72 | 0.24 | 0.80 |
| 4.55 | 3.33 | 0.39 | 0.69 | 0.59 | 0.51 | 1.38 |
| 4.65 | 2.07 | 0.39 | 1.51 | 0.58 | 0.79 | 1.73 |
| 4.75 | 0.66 | 0.63 | 1.82 | 0.54 | 1.13 | 1.76 |
| 4.85 | 0.17 | 1.00 | 1.53 | 0.48 | 1.38 | 1.31 |
| 4.95 | 0.06 | 1.12 | 0.98 | 0.55 | 1.41 | 1.12 |
| 5.05 | 0.18 | 1.32 | 0.63 | 0.64 | 1.29 | 0.76 |
| 5.15 | 0.75 | 1.37 | 0.53 | 0.66 | 1.02 | 0.63 |
| 5.25 | 1.26 | 1.56 | 0.40 | 0.71 | 0.83 | 0.84 |
| 5.35 | 1.23 | 1.59 | 0.26 | 0.81 | 0.67 | 1.87 |
| 5.45 | 0.90 | 1.72 | 0.15 | 0.92 | 0.64 | 2.33 |
| 5.55 | 0.41 | 1.64 | 0.10 | 0.85 | 0.71 | 1.77 |
| 5.65 | 0.11 | 1.21 | 0.13 | 0.69 | 0.86 | 0.91 |

At 725 K:

| r (Å) | P–P | P–Cl | P–Np | Cl–Cl | Cl–Np | Np–Np |
| --- | --- | --- | --- | --- | --- | --- |
| 1.95 | 0.12 | 0 | 0 | 0 | 0 | 0 |
| 2.05 | 1.94 | 0 | 0 | 0 | 0 | 0 |
| 2.15 | 11.16 | 0 | 0 | 0 | 0 | 0 |
| 2.25 | 10.59 | 0 | 0 | 0 | 0 | 0 |
| 2.35 | 4.53 | 0 | 0 | 0 | 0 | 0 |
| 2.45 | 0.98 | 0 | 0.04 | 0 | 0.12 | 0 |
| 2.55 | 0.19 | 0 | 0.21 | 0 | 1.16 | 0 |
| 2.65 | 0 | 0 | 2.60 | 0 | 4.02 | 0 |
| 2.75 | 0 | 0 | 7.55 | 0.01 | 5.64 | 0 |
| 2.85 | 0 | 0.03 | 10.94 | 0.04 | 5.38 | 0 |
| 2.95 | 0 | 0.06 | 10.48 | 0.13 | 3.61 | 0 |
| 3.05 | 0 | 0.28 | 7.41 | 0.29 | 2.28 | 0 |
| 3.15 | 0 | 0.47 | 4.31 | 0.66 | 1.07 | 0 |
| 3.25 | 0.18 | 0.98 | 2.22 | 0.99 | 0.73 | 0 |
| 3.35 | 0.41 | 1.54 | 0.96 | 1.29 | 0.47 | 0.01 |
| 3.45 | 0.81 | 1.97 | 0.35 | 1.81 | 0.23 | 0.06 |
| 3.55 | 1.63 | 2.18 | 0.17 | 2.32 | 0.17 | 0.39 |
| 3.65 | 2.53 | 2.09 | 0.07 | 2.51 | 0.11 | 1.46 |
| 3.75 | 3.14 | 1.76 | 0.02 | 2.60 | 0.15 | 2.69 |
| 3.85 | 3.22 | 1.61 | 0.01 | 2.52 | 0.07 | 4.16 |
| 3.95 | 2.93 | 1.39 | 0.01 | 2.26 | 0.05 | 4.12 |
| 4.05 | 2.79 | 0.95 | 0 | 2.07 | 0.04 | 3.47 |
| 4.15 | 1.96 | 0.72 | 0.01 | 1.54 | 0.06 | 1.68 |
| 4.25 | 2.26 | 0.53 | 0.02 | 1.25 | 0.11 | 0.79 |
| 4.35 | 2.16 | 0.42 | 0.08 | 1.03 | 0.16 | 0.55 |
| 4.45 | 2.78 | 0.36 | 0.22 | 0.75 | 0.30 | 0.99 |
| 4.55 | 3.08 | 0.39 | 0.67 | 0.70 | 0.48 | 1.24 |
| 4.65 | 2.13 | 0.52 | 1.29 | 0.64 | 0.67 | 1.34 |
| 4.75 | 1.13 | 0.73 | 1.43 | 0.56 | 1.05 | 1.47 |
| 4.85 | 0.54 | 0.95 | 1.57 | 0.60 | 1.07 | 1.41 |
| 4.95 | 0.44 | 1.06 | 1.23 | 0.61 | 1.24 | 1.21 |
| 5.05 | 0.50 | 1.34 | 0.84 | 0.64 | 1.19 | 0.90 |
| 5.15 | 0.71 | 1.35 | 0.62 | 0.69 | 1.08 | 0.87 |
| 5.25 | 0.86 | 1.60 | 0.47 | 0.81 | 0.95 | 1.03 |
| 5.35 | 1.11 | 1.57 | 0.26 | 0.85 | 0.76 | 1.40 |
| 5.45 | 0.86 | 1.61 | 0.19 | 0.83 | 0.73 | 1.78 |
| 5.55 | 0.63 | 1.60 | 0.16 | 0.83 | 0.67 | 1.70 |
| 5.65 | 0.30 | 1.40 | 0.11 | 0.78 | 0.78 | 1.31 |

At 950 K:

| r (Å) | P–P | P–Cl | P–Np | Cl–Cl | Cl–Np | Np–Np |
| --- | --- | --- | --- | --- | --- | --- |
| 1.95 | 0.32 | 0 | 0 | 0 | 0 | 0 |
| 2.05 | 2.43 | 0 | 0 | 0 | 0 | 0 |
| 2.15 | 9.52 | 0 | 0 | 0 | 0 | 0 |
| 2.25 | 10.75 | 0 | 0 | 0 | 0 | 0 |
| 2.35 | 4.91 | 0 | 0 | 0 | 0.01 | 0 |
| 2.45 | 1.52 | 0 | 0.08 | 0 | 0.29 | 0 |
| 2.55 | 0.43 | 0 | 0.82 | 0 | 1.84 | 0 |
| 2.65 | 0.11 | 0 | 3.09 | 0 | 4.03 | 0 |
| 2.75 | 0.07 | 0.01 | 7.78 | 0.01 | 5.52 | 0 |
| 2.85 | 0.06 | 0.04 | 10.17 | 0.06 | 4.59 | 0 |
| 2.95 | 0 | 0.15 | 9.49 | 0.10 | 3.24 | 0 |
| 3.05 | 0.03 | 0.31 | 7.53 | 0.32 | 2.09 | 0 |
| 3.15 | 0.08 | 0.67 | 4.32 | 0.59 | 1.33 | 0 |
| 3.25 | 0.14 | 1.11 | 2.33 | 0.96 | 0.87 | 0.03 |
| 3.35 | 0.45 | 1.39 | 1.48 | 1.42 | 0.53 | 0.06 |
| 3.45 | 0.78 | 1.73 | 0.71 | 1.99 | 0.38 | 0.24 |
| 3.55 | 2.04 | 1.87 | 0.29 | 2.11 | 0.25 | 0.72 |
| 3.65 | 2.96 | 1.94 | 0.21 | 2.38 | 0.16 | 1.52 |
| 3.75 | 2.75 | 1.84 | 0.09 | 2.44 | 0.13 | 2.56 |
| 3.85 | 2.99 | 1.74 | 0.02 | 2.46 | 0.16 | 3.94 |
| 3.95 | 2.75 | 1.32 | 0.02 | 2.26 | 0.13 | 3.68 |
| 4.05 | 2.86 | 1.16 | 0.03 | 1.78 | 0.08 | 3.23 |
| 4.15 | 2.46 | 0.78 | 0.01 | 1.62 | 0.13 | 2.08 |
| 4.25 | 2.27 | 0.66 | 0.07 | 1.36 | 0.19 | 1.15 |
| 4.35 | 2.69 | 0.54 | 0.17 | 1.01 | 0.25 | 0.84 |
| 4.45 | 2.41 | 0.45 | 0.32 | 0.86 | 0.36 | 0.78 |
| 4.55 | 2.42 | 0.37 | 0.67 | 0.76 | 0.46 | 1.00 |
| 4.65 | 2.04 | 0.55 | 1.15 | 0.67 | 0.63 | 1.08 |
| 4.75 | 1.48 | 0.62 | 1.33 | 0.55 | 0.76 | 1.17 |
| 4.85 | 0.92 | 0.86 | 1.34 | 0.57 | 0.98 | 1.24 |
| 4.95 | 0.78 | 1.02 | 1.14 | 0.70 | 1.10 | 1.09 |
| 5.05 | 0.48 | 1.12 | 0.81 | 0.67 | 1.08 | 0.89 |
| 5.15 | 0.77 | 1.35 | 0.61 | 0.74 | 1.03 | 0.94 |
| 5.25 | 0.85 | 1.46 | 0.54 | 0.72 | 1.01 | 1.32 |
| 5.35 | 0.87 | 1.62 | 0.40 | 0.84 | 0.90 | 1.74 |
| 5.45 | 0.74 | 1.61 | 0.27 | 0.82 | 0.86 | 1.87 |
| 5.55 | 0.63 | 1.54 | 0.21 | 0.82 | 0.85 | 1.59 |
| 5.65 | 0.43 | 1.35 | 0.16 | 0.86 | 0.95 | 1.40 |
| 5.75 | 0.20 | 1.20 | 0.20 | 0.72 | 1.05 | 0.91 |

At 1150 K:

| r (Å) | P–P | P–Cl | P–Np | Cl–Cl | Cl–Np | Np–Np |
| --- | --- | --- | --- | --- | --- | --- |
| 1.95 | 0.20 | 0 | 0 | 0 | 0 | 0 |
| 2.05 | 2.32 | 0 | 0 | 0 | 0 | 0 |
| 2.15 | 9.04 | 0 | 0 | 0 | 0 | 0 |
| 2.25 | 9.86 | 0 | 0 | 0 | 0 | 0 |
| 2.35 | 5.74 | 0 | 0 | 0 | 0.04 | 0 |
| 2.45 | 1.92 | 0 | 0.09 | 0 | 0.44 | 0 |
| 2.55 | 0.39 | 0 | 1.06 | 0 | 2.03 | 0 |
| 2.65 | 0.47 | 0.01 | 3.94 | 0 | 3.90 | 0 |
| 2.75 | 0.07 | 0.01 | 7.88 | 0.02 | 5.22 | 0 |
| 2.85 | 0.03 | 0.03 | 9.64 | 0.07 | 4.46 | 0 |
| 2.95 | 0.03 | 0.19 | 8.22 | 0.14 | 3.27 | 0 |
| 3.05 | 0.05 | 0.33 | 6.77 | 0.29 | 1.95 | 0.02 |
| 3.15 | 0.08 | 0.66 | 4.22 | 0.73 | 1.25 | 0.03 |
| 3.25 | 0.29 | 0.90 | 2.76 | 1.03 | 0.89 | 0 |
| 3.35 | 0.49 | 1.39 | 1.61 | 1.43 | 0.52 | 0.15 |
| 3.45 | 1.32 | 1.60 | 1.04 | 1.73 | 0.39 | 0.32 |
| 3.55 | 2.03 | 1.86 | 0.56 | 2.07 | 0.34 | 0.83 |
| 3.65 | 2.30 | 1.74 | 0.34 | 2.31 | 0.19 | 1.65 |
| 3.75 | 2.59 | 1.65 | 0.14 | 2.37 | 0.18 | 2.65 |
| 3.85 | 2.92 | 1.69 | 0.08 | 2.06 | 0.13 | 2.95 |
| 3.95 | 2.88 | 1.45 | 0.08 | 2.04 | 0.14 | 3.49 |
| 4.05 | 2.96 | 1.14 | 0.08 | 1.95 | 0.13 | 3.23 |
| 4.15 | 2.50 | 1.01 | 0.07 | 1.68 | 0.15 | 2.15 |
| 4.25 | 2.62 | 0.78 | 0.08 | 1.40 | 0.23 | 1.42 |
| 4.35 | 2.22 | 0.56 | 0.17 | 1.22 | 0.28 | 1.09 |
| 4.45 | 2.37 | 0.48 | 0.39 | 0.91 | 0.36 | 0.97 |
| 4.55 | 2.36 | 0.45 | 0.72 | 0.85 | 0.49 | 0.94 |
| 4.65 | 1.79 | 0.49 | 0.91 | 0.75 | 0.60 | 0.86 |
| 4.75 | 1.64 | 0.78 | 1.18 | 0.69 | 0.68 | 0.92 |
| 4.85 | 1.02 | 0.78 | 1.20 | 0.68 | 0.88 | 0.82 |
| 4.95 | 0.84 | 0.95 | 1.10 | 0.71 | 1.02 | 0.94 |
| 5.05 | 0.71 | 1.02 | 0.84 | 0.67 | 0.93 | 0.96 |
| 5.15 | 0.72 | 1.20 | 0.56 | 0.75 | 1.02 | 1.11 |
| 5.25 | 0.79 | 1.39 | 0.51 | 0.79 | 1.02 | 1.39 |
| 5.35 | 0.78 | 1.52 | 0.38 | 0.88 | 0.94 | 1.72 |
| 5.45 | 0.77 | 1.57 | 0.30 | 0.90 | 0.98 | 1.67 |
| 5.55 | 0.61 | 1.44 | 0.22 | 0.86 | 0.97 | 1.64 |
| 5.65 | 0.43 | 1.45 | 0.31 | 0.79 | 1.11 | 1.29 |

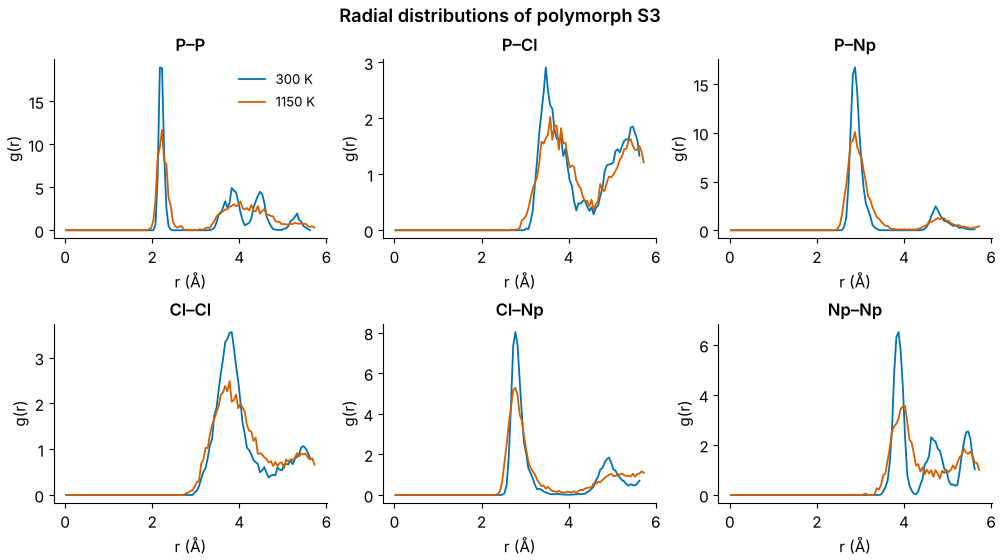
The radial distribution of each pair of elements in polymorph S3, at 300 and 1150 K.

The number of neighbours is the integral of 4πr²ρ g(r) out to the minimum after the first peak, on the finer steps. A peak under 0.8 doesn't count, and a pair is left out unless g(r), smoothed, then falls to under 1 and under 0.6 of the peak within the range gathered.

| T (K) | Pair | Peak (Å) | Height | Minimum (Å) | Of the second round the first | Of the first round the second |
| --- | --- | --- | --- | --- | --- | --- |
| 300 | P–P | 2.18 | 19.0 | 2.60 | 1.33 | 1.33 |
| 500 | P–P | 2.23 | 15.8 | 2.65 | 1.33 | 1.33 |
| 725 | P–P | 2.18 | 13.3 | 2.75 | 1.33 | 1.33 |
| 950 | P–P | 2.23 | 13.3 | 3.00 | 1.33 | 1.33 |
| 1150 | P–P | 2.23 | 11.7 | 2.95 | 1.33 | 1.33 |
| 300 | P–Cl | 3.48 | 2.9 | 4.60 | 5.46 | 2.34 |
| 500 | P–Cl | 3.53 | 2.5 | 4.55 | 5.39 | 2.31 |
| 725 | P–Cl | 3.62 | 2.2 | 4.50 | 5.06 | 2.17 |
| 950 | P–Cl | 3.68 | 2.0 | 4.55 | 5.13 | 2.20 |
| 1150 | P–Cl | 3.58 | 2.0 | 4.60 | 5.17 | 2.22 |
| 300 | P–Np | 2.88 | 16.7 | 3.70 | 5.00 | 3.75 |
| 500 | P–Np | 2.88 | 13.4 | 3.80 | 5.00 | 3.75 |
| 725 | P–Np | 2.93 | 11.3 | 4.05 | 5.00 | 3.75 |
| 950 | P–Np | 2.88 | 10.8 | 4.15 | 5.00 | 3.75 |
| 1150 | P–Np | 2.88 | 10.1 | 4.20 | 4.99 | 3.74 |
| 300 | Cl–Cl | 3.83 | 3.6 | 4.75 | 8.52 | 8.52 |
| 500 | Cl–Cl | 3.78 | 3.3 | 4.85 | 8.92 | 8.92 |
| 725 | Cl–Cl | 3.78 | 2.7 | 4.80 | 8.26 | 8.26 |
| 950 | Cl–Cl | 3.73 | 2.6 | 4.80 | 7.95 | 7.95 |
| 1150 | Cl–Cl | 3.78 | 2.5 | 4.90 | 8.26 | 8.26 |
| 300 | Cl–Np | 2.78 | 8.0 | 4.05 | 2.57 | 4.50 |
| 500 | Cl–Np | 2.78 | 6.7 | 4.10 | 2.56 | 4.48 |
| 725 | Cl–Np | 2.78 | 5.7 | 4.05 | 2.55 | 4.47 |
| 950 | Cl–Np | 2.78 | 5.5 | 4.05 | 2.52 | 4.42 |
| 1150 | Cl–Np | 2.78 | 5.3 | 3.95 | 2.45 | 4.30 |
| 300 | Np–Np | 3.88 | 6.5 | 4.30 | 3.51 | 3.51 |
| 500 | Np–Np | 3.88 | 5.8 | 4.30 | 3.54 | 3.54 |
| 725 | Np–Np | 3.93 | 4.3 | 4.35 | 3.60 | 3.60 |
| 950 | Np–Np | 3.83 | 4.0 | 4.45 | 3.77 | 3.77 |
| 1150 | Np–Np | 4.03 | 3.6 | 4.85 | 4.62 | 4.62 |

### Vibrational spectra

Each element's spectrum is the power of the Fourier transform of its velocities, in overlapping windows of 4 ps, with the frequencies corrected for the time step. For comparison the 504 harmonic modes of the same box were found at 0 K by finite displacements, up to 13.4 THz, and none is imaginary beyond 0.3i THz. The difference between the two is from expansion and anharmonic motion.

The spectrum of P in 1/THz, smoothed by a Gaussian of σ = 0.15 THz, up to 15.4 THz and without the empty rows:

| THz | Harmonic | 300 K | 500 K | 725 K | 950 K | 1150 K |
| --- | --- | --- | --- | --- | --- | --- |
| 0.12 | 0.008 | 0.008 | 0.006 | 0.006 | 0.015 | 0.014 |
| 0.38 | 0.009 | 0.009 | 0.007 | 0.008 | 0.013 | 0.017 |
| 0.62 | 0.009 | 0.008 | 0.008 | 0.009 | 0.010 | 0.014 |
| 0.88 | 0.007 | 0.008 | 0.010 | 0.012 | 0.012 | 0.012 |
| 1.12 | 0.011 | 0.010 | 0.015 | 0.016 | 0.015 | 0.016 |
| 1.38 | 0.017 | 0.013 | 0.017 | 0.018 | 0.017 | 0.021 |
| 1.62 | 0.015 | 0.018 | 0.016 | 0.020 | 0.019 | 0.023 |
| 1.88 | 0.017 | 0.023 | 0.017 | 0.020 | 0.020 | 0.023 |
| 2.12 | 0.015 | 0.020 | 0.016 | 0.019 | 0.019 | 0.021 |
| 2.38 | 0.013 | 0.015 | 0.014 | 0.018 | 0.017 | 0.021 |
| 2.62 | 0.012 | 0.011 | 0.011 | 0.015 | 0.015 | 0.021 |
| 2.88 | 0.005 | 0.007 | 0.007 | 0.015 | 0.019 | 0.025 |
| 3.12 | 0.002 | 0.006 | 0.009 | 0.020 | 0.028 | 0.033 |
| 3.38 | 0.004 | 0.009 | 0.013 | 0.027 | 0.036 | 0.041 |
| 3.62 | 0.002 | 0.011 | 0.016 | 0.036 | 0.047 | 0.053 |
| 3.88 | 0.003 | 0.019 | 0.022 | 0.051 | 0.066 | 0.071 |
| 4.12 | 0.003 | 0.038 | 0.038 | 0.076 | 0.088 | 0.095 |
| 4.38 | 0.011 | 0.071 | 0.064 | 0.104 | 0.115 | 0.124 |
| 4.62 | 0.052 | 0.118 | 0.101 | 0.129 | 0.137 | 0.144 |
| 4.88 | 0.142 | 0.138 | 0.127 | 0.139 | 0.147 | 0.156 |
| 5.12 | 0.181 | 0.106 | 0.112 | 0.129 | 0.154 | 0.164 |
| 5.38 | 0.075 | 0.070 | 0.094 | 0.126 | 0.163 | 0.166 |
| 5.62 | 0.017 | 0.093 | 0.133 | 0.162 | 0.182 | 0.169 |
| 5.88 | 0.029 | 0.203 | 0.216 | 0.217 | 0.208 | 0.186 |
| 6.12 | 0.200 | 0.291 | 0.287 | 0.255 | 0.227 | 0.204 |
| 6.38 | 0.393 | 0.354 | 0.386 | 0.262 | 0.221 | 0.199 |
| 6.62 | 0.329 | 0.429 | 0.401 | 0.228 | 0.198 | 0.182 |
| 6.88 | 0.499 | 0.369 | 0.278 | 0.180 | 0.170 | 0.170 |
| 7.12 | 0.462 | 0.221 | 0.185 | 0.162 | 0.142 | 0.157 |
| 7.38 | 0.254 | 0.139 | 0.168 | 0.158 | 0.119 | 0.142 |
| 7.62 | 0.112 | 0.123 | 0.146 | 0.127 | 0.103 | 0.119 |
| 7.88 | 0.175 | 0.092 | 0.092 | 0.078 | 0.084 | 0.091 |
| 8.12 | 0.027 | 0.050 | 0.054 | 0.047 | 0.060 | 0.070 |
| 8.38 | 0.000 | 0.035 | 0.038 | 0.035 | 0.045 | 0.050 |
| 8.62 | 0.000 | 0.026 | 0.026 | 0.031 | 0.038 | 0.040 |
| 8.88 | 0.000 | 0.017 | 0.018 | 0.027 | 0.033 | 0.038 |
| 9.12 | 0.000 | 0.012 | 0.014 | 0.022 | 0.030 | 0.037 |
| 9.38 | 0.000 | 0.009 | 0.012 | 0.018 | 0.032 | 0.035 |
| 9.62 | 0.000 | 0.007 | 0.010 | 0.018 | 0.035 | 0.035 |
| 9.88 | 0.000 | 0.006 | 0.010 | 0.021 | 0.037 | 0.035 |
| 10.12 | 0.000 | 0.007 | 0.010 | 0.025 | 0.042 | 0.036 |
| 10.38 | 0.000 | 0.008 | 0.013 | 0.033 | 0.047 | 0.038 |
| 10.62 | 0.000 | 0.012 | 0.019 | 0.047 | 0.049 | 0.040 |
| 10.88 | 0.000 | 0.023 | 0.031 | 0.072 | 0.049 | 0.042 |
| 11.12 | 0.000 | 0.055 | 0.059 | 0.087 | 0.052 | 0.048 |
| 11.38 | 0.000 | 0.113 | 0.085 | 0.076 | 0.051 | 0.054 |
| 11.62 | 0.009 | 0.116 | 0.074 | 0.057 | 0.050 | 0.057 |
| 11.88 | 0.182 | 0.057 | 0.040 | 0.045 | 0.053 | 0.057 |
| 12.12 | 0.231 | 0.019 | 0.023 | 0.057 | 0.064 | 0.058 |
| 12.38 | 0.018 | 0.013 | 0.027 | 0.081 | 0.078 | 0.061 |
| 12.62 | 0.000 | 0.031 | 0.057 | 0.093 | 0.078 | 0.057 |
| 12.88 | 0.001 | 0.090 | 0.112 | 0.078 | 0.060 | 0.045 |
| 13.12 | 0.059 | 0.116 | 0.106 | 0.052 | 0.038 | 0.032 |
| 13.38 | 0.291 | 0.063 | 0.049 | 0.033 | 0.024 | 0.024 |
| 13.62 | 0.090 | 0.019 | 0.020 | 0.021 | 0.018 | 0.018 |
| 13.88 | 0.002 | 0.009 | 0.012 | 0.014 | 0.014 | 0.013 |
| 14.12 | 0.000 | 0.006 | 0.008 | 0.009 | 0.012 | 0.010 |
| 14.38 | 0.000 | 0.004 | 0.005 | 0.007 | 0.010 | 0.008 |
| 14.62 | 0.000 | 0.002 | 0.004 | 0.006 | 0.008 | 0.007 |
| 14.88 | 0.000 | 0.002 | 0.004 | 0.005 | 0.006 | 0.005 |
| 15.12 | 0.000 | 0.002 | 0.003 | 0.004 | 0.004 | 0.004 |
| 15.38 | 0.000 | 0.002 | 0.002 | 0.003 | 0.003 | 0.003 |

The spectrum of Cl in 1/THz, smoothed by a Gaussian of σ = 0.15 THz, up to 15.4 THz and without the empty rows:

| THz | Harmonic | 300 K | 500 K | 725 K | 950 K | 1150 K |
| --- | --- | --- | --- | --- | --- | --- |
| 0.12 | 0.010 | 0.011 | 0.007 | 0.008 | 0.023 | 0.018 |
| 0.38 | 0.011 | 0.014 | 0.010 | 0.012 | 0.022 | 0.023 |
| 0.62 | 0.010 | 0.016 | 0.014 | 0.016 | 0.023 | 0.029 |
| 0.88 | 0.014 | 0.022 | 0.028 | 0.029 | 0.037 | 0.039 |
| 1.12 | 0.032 | 0.034 | 0.044 | 0.044 | 0.051 | 0.053 |
| 1.38 | 0.039 | 0.037 | 0.041 | 0.047 | 0.056 | 0.069 |
| 1.62 | 0.032 | 0.048 | 0.043 | 0.058 | 0.076 | 0.096 |
| 1.88 | 0.043 | 0.091 | 0.074 | 0.098 | 0.119 | 0.133 |
| 2.12 | 0.108 | 0.141 | 0.121 | 0.152 | 0.166 | 0.168 |
| 2.38 | 0.158 | 0.177 | 0.168 | 0.186 | 0.183 | 0.176 |
| 2.62 | 0.169 | 0.172 | 0.177 | 0.168 | 0.161 | 0.151 |
| 2.88 | 0.153 | 0.113 | 0.131 | 0.127 | 0.133 | 0.130 |
| 3.12 | 0.093 | 0.090 | 0.112 | 0.124 | 0.127 | 0.134 |
| 3.38 | 0.077 | 0.121 | 0.136 | 0.143 | 0.135 | 0.147 |
| 3.62 | 0.052 | 0.127 | 0.131 | 0.146 | 0.142 | 0.157 |
| 3.88 | 0.116 | 0.126 | 0.135 | 0.155 | 0.160 | 0.164 |
| 4.12 | 0.110 | 0.171 | 0.179 | 0.181 | 0.181 | 0.175 |
| 4.38 | 0.164 | 0.223 | 0.220 | 0.211 | 0.199 | 0.190 |
| 4.62 | 0.323 | 0.243 | 0.246 | 0.232 | 0.206 | 0.197 |
| 4.88 | 0.313 | 0.257 | 0.256 | 0.239 | 0.213 | 0.199 |
| 5.12 | 0.306 | 0.256 | 0.250 | 0.234 | 0.218 | 0.204 |
| 5.38 | 0.306 | 0.229 | 0.239 | 0.219 | 0.201 | 0.195 |
| 5.62 | 0.221 | 0.207 | 0.213 | 0.206 | 0.181 | 0.174 |
| 5.88 | 0.216 | 0.204 | 0.195 | 0.194 | 0.173 | 0.166 |
| 6.12 | 0.194 | 0.218 | 0.216 | 0.181 | 0.177 | 0.156 |
| 6.38 | 0.208 | 0.206 | 0.203 | 0.160 | 0.157 | 0.134 |
| 6.62 | 0.225 | 0.160 | 0.139 | 0.116 | 0.115 | 0.113 |
| 6.88 | 0.182 | 0.110 | 0.083 | 0.073 | 0.079 | 0.087 |
| 7.12 | 0.080 | 0.062 | 0.049 | 0.050 | 0.053 | 0.061 |
| 7.38 | 0.021 | 0.030 | 0.028 | 0.035 | 0.038 | 0.043 |
| 7.62 | 0.005 | 0.015 | 0.017 | 0.024 | 0.028 | 0.031 |
| 7.88 | 0.003 | 0.009 | 0.011 | 0.017 | 0.021 | 0.024 |
| 8.12 | 0.000 | 0.006 | 0.008 | 0.014 | 0.017 | 0.020 |
| 8.38 | 0.000 | 0.005 | 0.007 | 0.011 | 0.015 | 0.018 |
| 8.62 | 0.000 | 0.004 | 0.006 | 0.010 | 0.013 | 0.015 |
| 8.88 | 0.000 | 0.004 | 0.006 | 0.009 | 0.011 | 0.013 |
| 9.12 | 0.000 | 0.004 | 0.006 | 0.008 | 0.009 | 0.011 |
| 9.38 | 0.000 | 0.004 | 0.005 | 0.007 | 0.008 | 0.009 |
| 9.62 | 0.000 | 0.003 | 0.004 | 0.006 | 0.007 | 0.008 |
| 9.88 | 0.000 | 0.002 | 0.004 | 0.006 | 0.006 | 0.007 |
| 10.12 | 0.000 | 0.002 | 0.004 | 0.005 | 0.006 | 0.006 |
| 10.38 | 0.000 | 0.002 | 0.003 | 0.004 | 0.005 | 0.006 |
| 10.62 | 0.000 | 0.002 | 0.003 | 0.004 | 0.004 | 0.005 |
| 10.88 | 0.000 | 0.002 | 0.003 | 0.003 | 0.004 | 0.004 |
| 11.12 | 0.000 | 0.002 | 0.002 | 0.003 | 0.003 | 0.003 |
| 11.38 | 0.000 | 0.002 | 0.002 | 0.002 | 0.003 | 0.003 |
| 11.62 | 0.000 | 0.001 | 0.002 | 0.002 | 0.002 | 0.002 |
| 11.88 | 0.000 | 0.001 | 0.001 | 0.002 | 0.002 | 0.002 |
| 12.12 | 0.000 | 0.001 | 0.001 | 0.001 | 0.002 | 0.002 |
| 12.38 | 0.000 | 0.001 | 0.001 | 0.001 | 0.001 | 0.002 |
| 12.62 | 0.000 | 0.000 | 0.001 | 0.001 | 0.001 | 0.001 |
| 12.88 | 0.000 | 0.000 | 0.001 | 0.001 | 0.001 | 0.001 |
| 13.12 | 0.000 | 0.000 | 0.000 | 0.001 | 0.001 | 0.001 |
| 13.38 | 0.000 | 0.000 | 0.000 | 0.001 | 0.001 | 0.001 |
| 13.62 | 0.000 | 0.000 | 0.000 | 0.001 | 0.001 | 0.001 |
| 13.88 | 0.000 | 0.000 | 0.000 | 0.000 | 0.001 | 0.001 |
| 14.12 | 0.000 | 0.000 | 0.000 | 0.000 | 0.000 | 0.001 |
| 14.38 | 0.000 | 0.000 | 0.000 | 0.000 | 0.000 | 0.001 |
| 14.62 | 0.000 | 0.000 | 0.000 | 0.000 | 0.000 | 0.001 |

The spectrum of Np in 1/THz, smoothed by a Gaussian of σ = 0.15 THz, up to 15.4 THz and without the empty rows:

| THz | Harmonic | 300 K | 500 K | 725 K | 950 K | 1150 K |
| --- | --- | --- | --- | --- | --- | --- |
| 0.12 | 0.064 | 0.063 | 0.045 | 0.051 | 0.137 | 0.116 |
| 0.38 | 0.073 | 0.082 | 0.065 | 0.080 | 0.136 | 0.166 |
| 0.62 | 0.074 | 0.098 | 0.112 | 0.127 | 0.170 | 0.227 |
| 0.88 | 0.125 | 0.163 | 0.253 | 0.259 | 0.290 | 0.302 |
| 1.12 | 0.321 | 0.285 | 0.412 | 0.383 | 0.374 | 0.354 |
| 1.38 | 0.408 | 0.324 | 0.394 | 0.387 | 0.371 | 0.377 |
| 1.62 | 0.344 | 0.355 | 0.338 | 0.396 | 0.407 | 0.404 |
| 1.88 | 0.350 | 0.504 | 0.414 | 0.452 | 0.440 | 0.411 |
| 2.12 | 0.483 | 0.551 | 0.466 | 0.473 | 0.414 | 0.393 |
| 2.38 | 0.441 | 0.477 | 0.420 | 0.412 | 0.332 | 0.317 |
| 2.62 | 0.440 | 0.352 | 0.294 | 0.242 | 0.188 | 0.181 |
| 2.88 | 0.248 | 0.157 | 0.131 | 0.091 | 0.084 | 0.085 |
| 3.12 | 0.052 | 0.042 | 0.044 | 0.046 | 0.048 | 0.052 |
| 3.38 | 0.022 | 0.025 | 0.030 | 0.037 | 0.034 | 0.039 |
| 3.62 | 0.009 | 0.020 | 0.024 | 0.032 | 0.028 | 0.033 |
| 3.88 | 0.008 | 0.018 | 0.024 | 0.030 | 0.027 | 0.032 |
| 4.12 | 0.010 | 0.025 | 0.031 | 0.031 | 0.028 | 0.032 |
| 4.38 | 0.026 | 0.031 | 0.034 | 0.036 | 0.029 | 0.032 |
| 4.62 | 0.043 | 0.033 | 0.037 | 0.039 | 0.030 | 0.032 |
| 4.88 | 0.045 | 0.037 | 0.041 | 0.039 | 0.032 | 0.032 |
| 5.12 | 0.050 | 0.037 | 0.041 | 0.036 | 0.032 | 0.031 |
| 5.38 | 0.043 | 0.031 | 0.036 | 0.033 | 0.031 | 0.031 |
| 5.62 | 0.031 | 0.026 | 0.033 | 0.033 | 0.029 | 0.030 |
| 5.88 | 0.032 | 0.030 | 0.035 | 0.037 | 0.030 | 0.032 |
| 6.12 | 0.035 | 0.038 | 0.046 | 0.040 | 0.035 | 0.033 |
| 6.38 | 0.049 | 0.041 | 0.050 | 0.037 | 0.034 | 0.029 |
| 6.62 | 0.050 | 0.039 | 0.038 | 0.028 | 0.027 | 0.024 |
| 6.88 | 0.043 | 0.029 | 0.022 | 0.017 | 0.019 | 0.020 |
| 7.12 | 0.028 | 0.015 | 0.013 | 0.013 | 0.013 | 0.016 |
| 7.38 | 0.009 | 0.008 | 0.009 | 0.011 | 0.010 | 0.012 |
| 7.62 | 0.004 | 0.006 | 0.007 | 0.008 | 0.008 | 0.010 |
| 7.88 | 0.006 | 0.004 | 0.005 | 0.006 | 0.006 | 0.007 |
| 8.12 | 0.001 | 0.003 | 0.004 | 0.004 | 0.005 | 0.006 |
| 8.38 | 0.000 | 0.002 | 0.003 | 0.003 | 0.004 | 0.005 |
| 8.62 | 0.000 | 0.002 | 0.002 | 0.003 | 0.004 | 0.004 |
| 8.88 | 0.000 | 0.001 | 0.002 | 0.003 | 0.003 | 0.004 |
| 9.12 | 0.000 | 0.001 | 0.002 | 0.002 | 0.003 | 0.003 |
| 9.38 | 0.000 | 0.001 | 0.002 | 0.002 | 0.002 | 0.003 |
| 9.62 | 0.000 | 0.001 | 0.001 | 0.002 | 0.002 | 0.002 |
| 9.88 | 0.000 | 0.001 | 0.001 | 0.002 | 0.002 | 0.002 |
| 10.12 | 0.000 | 0.001 | 0.001 | 0.001 | 0.002 | 0.002 |
| 10.38 | 0.000 | 0.001 | 0.001 | 0.001 | 0.002 | 0.002 |
| 10.62 | 0.000 | 0.001 | 0.001 | 0.001 | 0.001 | 0.001 |
| 10.88 | 0.000 | 0.001 | 0.001 | 0.001 | 0.001 | 0.001 |
| 11.12 | 0.000 | 0.001 | 0.001 | 0.001 | 0.001 | 0.001 |
| 11.38 | 0.000 | 0.001 | 0.001 | 0.001 | 0.001 | 0.001 |
| 11.62 | 0.000 | 0.001 | 0.001 | 0.001 | 0.001 | 0.001 |
| 11.88 | 0.000 | 0.000 | 0.000 | 0.001 | 0.001 | 0.001 |
| 12.12 | 0.001 | 0.000 | 0.000 | 0.001 | 0.001 | 0.001 |
| 12.38 | 0.000 | 0.000 | 0.000 | 0.001 | 0.001 | 0.001 |
| 12.62 | 0.000 | 0.000 | 0.000 | 0.001 | 0.001 | 0.001 |
| 12.88 | 0.000 | 0.000 | 0.000 | 0.001 | 0.001 | 0.001 |
| 13.38 | 0.001 | 0.000 | 0.000 | 0.000 | 0.000 | 0.000 |

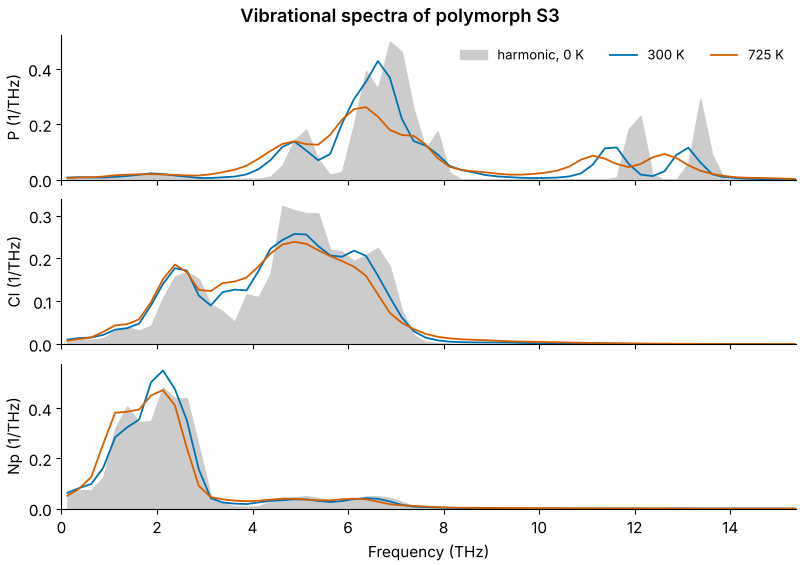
Each element's vibrational spectrum in polymorph S3, from its velocities at 300 and 725 K, over the harmonic spectrum of the same box at 0 K (grey). Each curve has an area of 1.

Each element's mean frequency is the first moment of its spectrum before smoothing, from 0.2 THz to a quarter above the highest harmonic mode. Broad tails count in it, so it can rise while the peaks fall. The table has it in THz, with the error from the scatter between parts of the run, as a root mean square over the temperatures, and its change from the harmonic one.

| Element | Harmonic | 300 K | 500 K | 725 K | 950 K | 1150 K |
| --- | --- | --- | --- | --- | --- | --- |
| P | 7.76 | 7.35 ± 0.11 (−5.4%) | 7.36 ± 0.11 (−5.2%) | 7.34 ± 0.11 (−5.4%) | 7.18 ± 0.11 (−7.5%) | 7.00 ± 0.11 (−9.9%) |
| Cl | 4.72 | 4.58 ± 0.03 (−3.0%) | 4.58 ± 0.03 (−3.1%) | 4.50 ± 0.03 (−4.8%) | 4.44 ± 0.03 (−6.1%) | 4.41 ± 0.03 (−6.7%) |
| Np | 2.38 | 2.33 ± 0.04 (−1.9%) | 2.32 ± 0.04 (−2.4%) | 2.27 ± 0.04 (−4.3%) | 2.17 ± 0.04 (−8.7%) | 2.16 ± 0.04 (−9.1%) |

## Field gradients and hyperfine fields at the nuclei of Np4P3Cl7, polymorph S3

A nucleus with a spin above 1/2 isn't spherical, so its energy depends on its direction in the gradient of the electric field at its site. That gradient is a traceless tensor, zero at a cubic site, and comes mostly from the atom's own p and d electrons close to the nucleus. It is therefore a sensitive mark of how a site is bonded. Its principal values are ordered so that |Vxx| ≤ |Vyy| ≤ |Vzz|, and it is described by Vzz and the asymmetry η = |Vxx − Vyy|/|Vzz|. The sign of Vzz means little where η is near 1.

VASP finds the tensor from the all-electron density that the PAW method rebuilds inside each atom. The structures are held as they were relaxed in r²SCAN+rVV10, and the dispersion term, which hardly touches the density, is left out here. Each run is made in r²SCAN+U and again in LAK, a meta-GGA of another design, and the difference is the error bar. Each functional has its own zero of total energy, so the two energies can't be compared. The bar shows how far a value hangs on the functional, and leaves out the error of the structure, vibrations and spin–orbit coupling. Like atoms' values are averaged. A gradient under 0.005×10²¹ V/m² is within the numerical noise, and gets no η or coupling.

The coupling C_Q = eQVzz/h sets the levels of H = h C_Q [3Iz² − I(I + 1) + η(Ix² − Iy²)]/(4I(2I − 1)), whose transitions in no magnetic field are the lines of quadrupole resonance. Nuclear constants, which are inputs: ³⁵Cl, spin 3/2, Q = -81.7 mb. The usual NMR nuclei of P have no quadrupole moment, so their gradients split no NMR line.

In a magnet, the spin density at and around a nucleus gives it a field. The contact part has a share from the valence electrons and one from the core, which their exchange polarises. VASP estimates the core's share afterwards, and in PBE whatever the valence's functional. The field at an ion with a large moment also hangs strongly on how exchange is treated, so it is far less sure than the change between two meta-GGAs says. The core here is only what the PAW file freezes, so a semicore s shell that the file treats as valence counts in the valence share. The two shares have opposite signs at an ion with a large moment. The dipolar part, from the spin density round the nucleus, is a traceless tensor, of which the principal value of largest size is given. The orbital part is left out.

Polymorph S3 has the space group Pc and 28 atoms in its cell. Taken as metals: NpP2.

Spins in S3 are collinear and opposed, the lowest order found in this cell; in NpCl3 are parallel (ferromagnetic), as relaxed, which need not be the lowest order; in NpP2 are parallel (ferromagnetic), as relaxed, which need not be the lowest order, though one or more runs here ended with 12.3 μB in the cell, where the relaxation had 11.7; in Np3P4 are parallel (ferromagnetic), as relaxed, which need not be the lowest order. The atoms of S3 stay where they were relaxed with parallel spins, and ± leaves out relaxing them again. U − J is 2.2 eV on Np (set by linear response), in r²SCAN and LAK alike. The orbitals' filling isn't controlled, so a shell that can be filled in several ways need not be in the lowest, or in the same one in every run. There is no Hubbard U in NpP2, since metals and phases without spin get none, so a comparison between a phase with it and one without mixes two methods, which ± leaves out.

For reference, NpCl3, NpP2 and Np3P4 are relaxed in the same way and put through the same calculation, but for the U. They made up the lowest mixture of competing phases at 0 K in the learned potential of the structure search. DFT may favour another mixture, so a sample that split could hold other phases, with other spectra.

Values at Np are in VASP's tables but aren't used, since they hang on shells that this calculation treats poorly.

### Np4P3Cl7, polymorph S3

Within 0.02 Å its space group is Pc, and its cell of 28 atoms has these vectors in Å, which fix x, y and z: a₁ = (3.9997, 0.0000, 0.0051); a₂ = (-0.0004, 11.0876, -0.0552); a₃ = (-0.0199, -2.7354, 15.7332). Each atom's number in VASP's tables for this cell (a supercell has its own), its site and its fractional coordinates are:

```
  1 P1    0.00166 0.38268 0.64838
  2 P2    0.05761 0.20776 0.68908
  3 P3    0.00718 0.06015 0.58175
  4 P1    0.54150 0.88237 0.14841
  5 P2    0.48735 0.70728 0.18900
  6 P3    0.53597 0.55942 0.08181
  7 Cl1   0.02908 0.48552 0.89172
  8 Cl2   0.51511 0.50705 0.50327
  9 Cl3   0.53129 0.76391 0.92343
 10 Cl4   0.51619 0.62269 0.73178
 11 Cl5   0.02802 0.87524 0.75998
 12 Cl6   0.53350 0.17769 0.86715
 13 Cl7   0.51840 0.80089 0.57460
 14 Cl1   0.51528 0.98612 0.39158
 15 Cl2   0.02871 0.00687 0.00316
 16 Cl3   0.01170 0.26453 0.42321
 17 Cl4   0.02790 0.12254 0.23161
 18 Cl5   0.51598 0.37493 0.25980
 19 Cl6   0.01113 0.67704 0.36707
 20 Cl7   0.02554 0.30061 0.07460
 21 Np1   0.01743 0.63012 0.60925
 22 Np2   0.51400 0.23500 0.53540
 23 Np3   0.53120 0.37748 0.78110
 24 Np4   0.53435 0.02104 0.70744
 25 Np1   0.52673 0.13007 0.10896
 26 Np2   0.02867 0.73423 0.03565
 27 Np3   0.01306 0.87713 0.28115
 28 Np4   0.00985 0.52067 0.20737
```

| Site | Atoms in the cell | Neighbours (within 1.2 times either atom's nearest, as they are or scaled by covalent radii, with no atom but hydrogen between; a cation among anions lists only those) |
| --- | --- | --- |
| P1 | 2 | 1 P at 2.16 Å; 5 Np at 2.84–3.02 Å |
| P2 | 2 | 2 P at 2.16 Å; 6 Np at 2.87–3.33 Å |
| P3 | 2 | 1 P at 2.16 Å; 4 Np at 2.85–2.99 Å |
| Cl1 | 2 | 2 Np at 2.79–2.80 Å; 1 Np at 3.26 Å |
| Cl2 | 2 | 3 Np at 2.81–3.15 Å; 1 Cl at 3.26 Å |
| Cl3 | 2 | 2 Np at 2.74–2.75 Å; 1 Cl at 3.18 Å |
| Cl4 | 2 | 3 Np at 2.81–2.96 Å; 1 Cl at 3.18 Å |
| Cl5 | 2 | 2 Np at 2.77–2.81 Å; 1 Np at 3.30 Å |
| Cl6 | 2 | 2 Np at 2.81–2.82 Å |
| Cl7 | 2 | 3 Np at 2.87–2.94 Å; 1 Cl at 3.26 Å |
| Np1 | 2 | 6 Cl at 2.81–2.88 Å; 1 P at 2.92 Å; 1 Cl at 3.30 Å |
| Np2 | 2 | 2 Cl at 2.74–2.75 Å; 6 P at 2.95–3.33 Å; 2 Cl at 3.15–3.26 Å |
| Np3 | 2 | 4 Cl at 2.79–2.96 Å; 4 P at 2.84–3.03 Å |
| Np4 | 2 | 4 Cl at 2.77–2.94 Å; 4 P at 2.85–2.99 Å |

The main run is in r²SCAN+U, on a 6×2×2 mesh of k-points. Its settings, its last cycles and its gradients are:

```
ENCUT = 600
LASPH = True
EDIFF = 8.4e-06
ISMEAR = 0
SIGMA = 0.03
ISPIN = 2
LDAU = True
LDAUL = -1 -1 3
LDAUU = 0.0 0.0 2.2
METAGGA = R2SCAN
LEFG = True

       N       E                     dE             d eps       ncg     rms          rms(c)
DAV: 101    -0.854111306551E+03   -0.75907E-04   -0.57612E-05 12792   0.574E-02    0.379E-02
DAV: 102    -0.854111330841E+03   -0.24290E-04   -0.49652E-05 12528   0.336E-02    0.374E-02
DAV: 103    -0.854111327340E+03    0.35014E-05   -0.12144E-05  8384   0.202E-02
   1 F= -.85411133E+03 E0= -.85411133E+03  d E =-.370701E-41  mag=     0.0003

Electric field gradients (V/A^2)
---------------------------------------------------------------------
 ion       V_xx      V_yy      V_zz      V_xy      V_xz      V_yz
---------------------------------------------------------------------
   1     -32.741    66.180   -33.440   -11.883    12.413   -35.038
   2     -52.182    61.949    -9.767    -9.667    15.823    -2.318
   3     -46.385    10.826    35.559    -0.700    14.345    77.032
   4     -32.766    66.551   -33.785    11.423   -11.896   -34.633
   5     -52.116    61.892    -9.776     9.478   -15.667    -2.223
   6     -46.235    11.397    34.838     0.598   -13.833    77.127
   7       7.943   -18.557    10.614     2.566    -0.835    45.632
   8      16.558    -7.336    -9.222    -0.982     0.465    18.683
   9      28.496   -37.905     9.410     1.234    -2.944   -18.702
  10      14.248   -19.575     5.327     1.507     0.853   -36.617
  11       1.675    19.337   -21.012     0.756    -0.037     9.299
  12     -60.892    27.126    33.767    -0.216    -1.563    -1.325
  13      15.681    19.236   -34.916     1.230     1.611     6.961
  14       8.022   -18.175    10.154    -2.702     0.862    45.988
  15      16.788    -7.598    -9.190     1.030    -0.394    18.687
  16      28.441   -37.936     9.494    -1.175     2.985   -18.622
  17      14.284   -19.609     5.325    -1.395    -0.847   -36.690
  18       1.723    19.199   -20.922    -0.795     0.060     9.501
  19     -60.774    27.237    33.537     0.223     1.293    -1.310
  20      16.017    19.076   -35.094    -1.243    -1.502     7.196
  21    -258.815   109.294   149.520    10.213     0.250   -14.925
  22    -219.299   148.548    70.751   -10.139     2.621   104.871
  23       8.784    26.328   -35.113   -13.949    28.979    -7.106
  24      -9.172   -11.176    20.348     4.142    21.223    21.969
  25    -261.114   110.044   151.070   -10.207    -0.329   -15.897
  26    -219.828   148.926    70.902     9.410    -2.596   104.167
  27       8.621    24.977   -33.599    13.517   -27.223    -9.060
  28     -10.609    -9.975    20.584    -4.402   -20.281    21.813
```

For an error bar it is repeated in LAK+U, on a 6×2×2 mesh of k-points. Its settings, its last cycles and its gradients are:

```
ENCUT = 600
LASPH = True
EDIFF = 8.4e-06
ISMEAR = 0
SIGMA = 0.03
ISPIN = 2
LDAU = True
LDAUL = -1 -1 3
LDAUU = 0.0 0.0 2.2
METAGGA = LAK
LEFG = True

       N       E                     dE             d eps       ncg     rms          rms(c)
DAV:   3     0.307660683274E+03    0.73044E-06   -0.14469E-06  8512   0.119E-02    0.289E-03
DAV:   4     0.307660682794E+03   -0.47995E-06   -0.29978E-06  8880   0.763E-03    0.267E-03
DAV:   5     0.307660682604E+03   -0.19004E-06   -0.19084E-06  7048   0.648E-03
   1 F= 0.30766068E+03 E0= 0.30766068E+03  d E =-.122907E-38  mag=     0.0000

Electric field gradients (V/A^2)
---------------------------------------------------------------------
 ion       V_xx      V_yy      V_zz      V_xy      V_xz      V_yz
---------------------------------------------------------------------
   1     -34.837    69.323   -34.486   -11.270    14.043   -37.218
   2     -57.003    67.800   -10.797   -11.025    16.587    -2.396
   3     -53.882    15.190    38.692    -1.292    15.479    82.081
   4     -34.830    69.647   -34.817    10.756   -13.594   -36.775
   5     -57.016    67.805   -10.789    10.790   -16.505    -2.352
   6     -53.740    15.734    38.006     1.307   -14.920    82.137
   7       8.107   -15.814     7.707     2.623    -0.953    40.683
   8      18.686   -11.139    -7.548    -1.249     0.994    15.160
   9      30.281   -34.726     4.445    -0.561    -4.867   -20.424
  10      20.007   -18.763    -1.244     2.160     1.727   -33.418
  11       1.550    16.567   -18.117     0.572     0.084    10.623
  12     -56.738    27.507    29.231     0.455    -2.263     0.064
  13      16.158    17.391   -33.549    -0.276     2.824     2.147
  14       8.008   -15.395     7.387    -2.825     0.928    40.862
  15      18.949   -11.427    -7.522     1.347    -0.869    15.133
  16      30.224   -34.747     4.523     0.623     4.932   -20.307
  17      20.122   -18.800    -1.323    -2.055    -1.561   -33.408
  18       1.491    16.482   -17.973    -0.636    -0.070    10.796
  19     -56.496    27.626    28.871    -0.444     2.032     0.083
  20      16.593    17.194   -33.787     0.303    -2.696     2.321
  21    -270.483   131.122   139.361     6.809     1.593    -9.022
  22    -234.207   167.117    67.090    -5.837     2.399   117.152
  23      11.584    24.923   -36.507   -20.946    29.650    -2.903
  24     -10.802    -7.002    17.804     6.925    12.184    21.242
  25    -272.924   131.943   140.981    -6.874    -1.706   -10.746
  26    -235.028   167.822    67.207     5.071    -2.437   116.635
  27       9.954    24.733   -34.686    19.339   -28.123    -5.001
  28     -11.973    -5.859    17.833    -7.027   -11.629    20.773
```

VASP's hyperfine couplings need a net moment, so for those the cell is run in r²SCAN with its spins parallel, as a strong field would leave them.

```
       N       E                     dE             d eps       ncg     rms          rms(c)
DAV: 122    -0.854194994668E+03   -0.84226E-03   -0.14073E-03 18072   0.171E-01    0.434E-02
DAV: 123    -0.854194854876E+03    0.13979E-03   -0.23254E-04 13824   0.603E-02    0.445E-02
DAV: 124    -0.854194857625E+03   -0.27496E-05   -0.30094E-05  9344   0.156E-02
   1 F= -.85419486E+03 E0= -.85419486E+03  d E =-.244573E-34  mag=    31.9997
```

In r²SCAN, every nucleus was given a gyromagnetic ratio of 1 MHz/T, so a coupling in MHz, times half of the cell's moment of 32.000 μB, is a field in tesla.

```
Fermi contact (isotropic) hyperfine coupling parameter (MHz)
 -------------------------------------------------------------
  ion      A_pw      A_1PS     A_1AE     A_1c      A_tot
 -------------------------------------------------------------
   1       0.001     0.001    -0.289     0.003    -0.289
   2       0.001     0.001    -0.262     0.002    -0.262
   3       0.001     0.001    -0.218     0.005    -0.218
   4       0.001     0.001    -0.287     0.003    -0.287
   5       0.001     0.001    -0.258     0.002    -0.258
   6       0.001     0.001    -0.218     0.005    -0.218
   7       0.004     0.004    -0.000     0.006     0.000
   8       0.004     0.004    -0.022     0.006    -0.022
   9       0.004     0.004    -0.037     0.006    -0.037
  10       0.004     0.004    -0.030     0.006    -0.029
  11       0.004     0.004    -0.031     0.006    -0.031
  12       0.003     0.003    -0.037     0.005    -0.036
  13       0.003     0.003    -0.026     0.005    -0.025
  14       0.004     0.004    -0.000     0.006     0.000
  15       0.004     0.004    -0.019     0.006    -0.018
  16       0.004     0.004    -0.037     0.006    -0.037
  17       0.004     0.004    -0.029     0.005    -0.028
  18       0.004     0.004    -0.030     0.006    -0.029
  19       0.003     0.003    -0.036     0.005    -0.036
  20       0.003     0.003    -0.023     0.005    -0.023
  21       1.675     1.567   119.060   -39.174   119.168
  22       1.652     1.541   117.578   -38.464   117.689
  23       1.649     1.539   116.389   -38.488   116.499
  24       1.647     1.536   116.823   -38.358   116.934
  25       1.675     1.567   119.018   -39.174   119.126
  26       1.652     1.541   117.793   -38.454   117.904
  27       1.650     1.540   116.445   -38.493   116.555
  28       1.647     1.536   116.920   -38.339   117.032

Dipolar hyperfine coupling parameters (MHz)
 ---------------------------------------------------------------------
  ion      A_xx      A_yy      A_zz      A_xy      A_xz      A_yz
 ---------------------------------------------------------------------
   1      -0.042     0.071    -0.029    -0.004     0.003    -0.027
   2      -0.032     0.036    -0.005    -0.006     0.012     0.014
   3      -0.062     0.028     0.034    -0.003     0.010     0.046
   4      -0.043     0.071    -0.028     0.003    -0.003    -0.028
   5      -0.031     0.036    -0.005     0.006    -0.012     0.014
   6      -0.063     0.029     0.034     0.003    -0.010     0.045
   7      -0.013    -0.003     0.015    -0.005    -0.001    -0.003
   8      -0.011     0.001     0.010     0.000     0.000    -0.023
   9      -0.018     0.027    -0.009    -0.002     0.001    -0.003
  10      -0.002     0.007    -0.005    -0.001    -0.000     0.015
  11      -0.008    -0.005     0.013     0.003     0.003    -0.002
  12       0.025    -0.026     0.001    -0.001     0.004    -0.006
  13      -0.023     0.007     0.016     0.002    -0.000    -0.007
  14      -0.013    -0.003     0.016     0.005     0.001    -0.003
  15      -0.011     0.001     0.010    -0.001    -0.001    -0.022
  16      -0.018     0.027    -0.009     0.002    -0.001    -0.003
  17      -0.003     0.008    -0.006     0.001     0.001     0.015
  18      -0.008    -0.006     0.014    -0.003    -0.004    -0.002
  19       0.025    -0.026     0.001     0.001    -0.004    -0.006
  20      -0.023     0.007     0.016    -0.001    -0.000    -0.007
  21      -0.011     0.071    -0.060     0.000     0.002    -0.032
  22       0.032    -0.046     0.014    -0.018    -0.006     0.001
  23       0.021    -0.015    -0.005     0.008    -0.008     0.064
  24       0.022     0.027    -0.049     0.005     0.001    -0.011
  25      -0.007     0.063    -0.056     0.000    -0.005    -0.029
  26       0.032    -0.046     0.014     0.018     0.006    -0.000
  27       0.027    -0.013    -0.013    -0.010     0.011     0.060
  28       0.021     0.026    -0.048    -0.005    -0.001    -0.012
```

VASP's hyperfine couplings need a net moment, so for those the cell is run in LAK with its spins parallel, as a strong field would leave them.

```
       N       E                     dE             d eps       ncg     rms          rms(c)
DAV: 108     0.307630885843E+03   -0.22666E-02   -0.16636E-03 19440   0.178E-01    0.116E-01
DAV: 109     0.307631107243E+03    0.22140E-03   -0.16872E-04 14178   0.462E-02    0.118E-01
DAV: 110     0.307631108979E+03    0.17365E-05   -0.15962E-05 10032   0.124E-02
   1 F= 0.30763111E+03 E0= 0.30763111E+03  d E =-.643238E-35  mag=    32.0017
```

In LAK, every nucleus was given a gyromagnetic ratio of 1 MHz/T, so a coupling in MHz, times half of the cell's moment of 32.002 μB, is a field in tesla.

```
Fermi contact (isotropic) hyperfine coupling parameter (MHz)
 -------------------------------------------------------------
  ion      A_pw      A_1PS     A_1AE     A_1c      A_tot
 -------------------------------------------------------------
   1       0.001     0.001    -0.339     0.002    -0.339
   2       0.001     0.001    -0.328     0.001    -0.328
   3       0.001     0.001    -0.275     0.004    -0.275
   4       0.001     0.001    -0.338     0.002    -0.338
   5       0.001     0.001    -0.326     0.001    -0.326
   6       0.001     0.001    -0.276     0.004    -0.276
   7       0.004     0.003    -0.013     0.005    -0.012
   8       0.003     0.003    -0.023     0.005    -0.023
   9       0.004     0.004    -0.056     0.005    -0.056
  10       0.003     0.003    -0.032     0.005    -0.031
  11       0.004     0.004    -0.038     0.005    -0.038
  12       0.003     0.003    -0.040     0.004    -0.040
  13       0.003     0.003    -0.021     0.004    -0.021
  14       0.004     0.003    -0.016     0.005    -0.015
  15       0.004     0.003    -0.040     0.005    -0.039
  16       0.004     0.004    -0.052     0.005    -0.052
  17       0.003     0.003    -0.042     0.005    -0.041
  18       0.004     0.004    -0.052     0.006    -0.051
  19       0.003     0.003    -0.044     0.004    -0.044
  20       0.003     0.002    -0.030     0.004    -0.030
  21       1.608     1.545    96.923   -39.372    96.987
  22       1.589     1.521    97.012   -38.694    97.080
  23       1.585     1.519    94.787   -38.724    94.854
  24       1.583     1.516    95.126   -38.611    95.193
  25       1.606     1.543    96.091   -39.357    96.154
  26       1.589     1.521    96.923   -38.695    96.991
  27       1.585     1.519    94.695   -38.733    94.762
  28       1.583     1.515    95.082   -38.610    95.149

Dipolar hyperfine coupling parameters (MHz)
 ---------------------------------------------------------------------
  ion      A_xx      A_yy      A_zz      A_xy      A_xz      A_yz
 ---------------------------------------------------------------------
   1      -0.045     0.071    -0.026    -0.003    -0.001    -0.027
   2      -0.038     0.038     0.000    -0.008     0.013     0.013
   3      -0.062     0.029     0.033     0.003     0.011     0.043
   4      -0.044     0.069    -0.026     0.007    -0.001    -0.026
   5      -0.039     0.038     0.001     0.006    -0.012     0.013
   6      -0.063     0.030     0.033    -0.002    -0.011     0.042
   7      -0.012    -0.002     0.014    -0.005    -0.002    -0.001
   8      -0.013     0.007     0.005     0.003     0.004    -0.014
   9      -0.013     0.021    -0.007    -0.002     0.002    -0.002
  10      -0.003     0.011    -0.008    -0.003    -0.005     0.005
  11      -0.007    -0.005     0.012     0.004     0.004     0.001
  12       0.017    -0.021     0.003    -0.002     0.006    -0.006
  13      -0.013     0.000     0.013    -0.002     0.000    -0.003
  14      -0.011    -0.002     0.014     0.005     0.002    -0.001
  15      -0.009     0.002     0.007    -0.001    -0.000    -0.018
  16      -0.012     0.020    -0.008     0.002    -0.002    -0.002
  17      -0.003     0.008    -0.005     0.004     0.000     0.010
  18      -0.006    -0.005     0.011    -0.003    -0.002    -0.001
  19       0.018    -0.021     0.003     0.003    -0.006    -0.006
  20      -0.017     0.006     0.011    -0.003     0.001    -0.004
  21      -0.162     0.129     0.033     0.041    -0.026    -0.016
  22      -0.075     0.020     0.055    -0.024     0.005    -0.062
  23       0.057     0.039    -0.096     0.011    -0.035     0.056
  24       0.022    -0.045     0.023    -0.001    -0.059    -0.027
  25      -0.120     0.120     0.001    -0.021     0.053    -0.019
  26      -0.077     0.023     0.054     0.027    -0.004    -0.065
  27       0.054     0.026    -0.080    -0.008     0.043     0.065
  28       0.021    -0.047     0.026    -0.000     0.060    -0.027
```

At Cl6, atom 12 of the table, the tensor's principal values are 26.93, 33.93 and -60.86 V/Å². As 1 V/Å² is 10²⁰ V/m², Vzz = -6.086×10²¹ V/m², and η = |2.693 − (3.393)|/6.086 = 0.12. Its coupling is C_Q = eQVzz/h = 0.02418 × (-81.7) × (-6.086) = 12.022 MHz.

| Site | Atoms | Vzz (10²¹ V/m²) | η |
| --- | --- | --- | --- |
| P1 | 2 | +7.926 ± 0.387 | 0.24 ± 0.02 |
| P2 | 2 | +6.290 ± 0.604 | 0.84 ± 0.01 |
| P3 | 2 | +10.189 ± 0.861 | 0.20 ± 0.01 |
| Cl1 | 2 | -5.212 ± 0.557 | 0.69 ± 0.04 |
| Cl2 | 2 | -2.706 ± 0.234 | 0.24 ± 0.29 |
| Cl3 | 2 | -4.439 ± 0.091 | 0.32 ± 0.12 |
| Cl4 | 2 | -4.589 ± 0.121 | 0.38 ± 0.28 |
| Cl5 | 2 | -2.306 ± 0.196 | 0.85 ± <0.01 |
| Cl6 | 2 | -6.086 ± 0.418 | 0.12 ± 0.09 |
| Cl7 | 2 | -3.595 ± 0.203 | 0.14 ± 0.11 |

| Site | Nucleus | C_Q (MHz) | Lines with no applied or hyperfine field (MHz) |
| --- | --- | --- | --- |
| Cl1 | ³⁵Cl | +10.30 ± 1.10 | 5.54 |
| Cl2 | ³⁵Cl | +5.35 ± 0.46 | 2.70 |
| Cl3 | ³⁵Cl | +8.77 ± 0.18 | 4.46 |
| Cl4 | ³⁵Cl | +9.07 ± 0.24 | 4.64 |
| Cl5 | ³⁵Cl | +4.55 ± 0.39 | 2.54 |
| Cl6 | ³⁵Cl | +12.02 ± 0.83 | 6.02 |
| Cl7 | ³⁵Cl | +7.10 ± 0.40 | 3.56 |

A contact field is the valence coupling A_tot and the core's A_1c together. The table's values are r²SCAN's, but for its last column. At P3 the field is (-0.218 + (0.005)) × 16.000 = -3.41 T. A negative field opposes the cell's net magnetic moment. Moments are those inside a sphere round each atom.

| Site | Moment (μB) | Valence part (T) | Core part (T) | Contact field (T) | Largest dipolar part (T) | Contact field in LAK (T) |
| --- | --- | --- | --- | --- | --- | --- |
| P1 | -0.039 | -4.61 | +0.05 | -4.56 ± 0.82 | +1.25 | -5.38 |
| P2 | -0.027 | -4.16 | +0.03 | -4.13 ± 1.09 | +0.65 | -5.22 |
| P3 | -0.044 | -3.49 | +0.08 | -3.41 ± 0.94 | +1.23 | -4.34 |
| Cl1 | -0.018 | +0.00 | +0.10 | +0.10 ± 0.23 | +0.26 | -0.14 |
| Cl2 | -0.020 | -0.32 | +0.10 | -0.22 ± 0.19 | +0.46 | -0.42 |
| Cl3 | -0.018 | -0.59 | +0.10 | -0.50 ± 0.29 | +0.44 | -0.78 |
| Cl4 | -0.017 | -0.46 | +0.09 | -0.37 ± 0.13 | +0.28 | -0.50 |
| Cl5 | -0.020 | -0.48 | +0.10 | -0.38 ± 0.24 | +0.23 | -0.62 |
| Cl6 | -0.016 | -0.58 | +0.08 | -0.50 ± 0.11 | -0.44 | -0.61 |
| Cl7 | -0.013 | -0.38 | +0.08 | -0.30 ± 0.04 | -0.37 | -0.34 |

### NpCl3, a competing phase

Within 0.02 Å its space group is P63/m, and its cell of 8 atoms has these vectors in Å, which fix x, y and z: a₁ = (0.0000, 0.0000, 4.2941); a₂ = (7.3522, 0.0000, 0.0000); a₃ = (-3.6761, 6.3672, 0.0000). Each atom's number in VASP's tables for this cell (a supercell has its own), its site and its fractional coordinates are:

```
  1 Cl1   0.25000 0.61332 0.91435
  2 Cl1   0.75000 0.91435 0.30104
  3 Cl1   0.75000 0.38668 0.08565
  4 Cl1   0.25000 0.08565 0.69897
  5 Cl1   0.25000 0.30104 0.38668
  6 Cl1   0.75000 0.69897 0.61332
  7 Np1   0.25000 0.66667 0.33333
  8 Np1   0.75000 0.33333 0.66667
```

| Site | Atoms in the cell | Neighbours (within 1.2 times either atom's nearest, as they are or scaled by covalent radii, with no atom but hydrogen between; a cation among anions lists only those) |
| --- | --- | --- |
| Cl1 | 6 | 3 Np at 2.90 Å; 8 Cl at 3.33–3.38 Å |
| Np1 | 2 | 9 Cl at 2.90 Å |

The main run is in r²SCAN+U, on a 6×4×4 mesh of k-points. Its settings, its last cycles and its gradients are:

```
ENCUT = 600
LASPH = True
EDIFF = 1.6e-06
ISMEAR = 0
SIGMA = 0.03
ISPIN = 2
LDAU = True
LDAUL = -1 3
LDAUU = 0.0 2.2
METAGGA = R2SCAN
LEFG = True
LHYPERFINE = True
NGYROMAG = 1 1

       N       E                     dE             d eps       ncg     rms          rms(c)
DAV:  23    -0.221276343246E+03   -0.32364E-04   -0.56357E-05  4610   0.642E-02    0.326E-03
DAV:  24    -0.221276354214E+03   -0.10968E-04   -0.47446E-05  4432   0.434E-02    0.188E-03
DAV:  25    -0.221276355526E+03   -0.13118E-05   -0.50253E-06  3350   0.166E-02
   1 F= -.22127636E+03 E0= -.22127636E+03  d E =-.282980E-22  mag=     8.0000

Electric field gradients (V/A^2)
---------------------------------------------------------------------
 ion       V_xx      V_yy      V_zz      V_xy      V_xz      V_yz
---------------------------------------------------------------------
   1     -41.632    31.989     9.643     9.369    -0.000    -0.000
   2      21.699   -31.341     9.642    27.195    -0.000     0.000
   3     -41.632    31.989     9.643     9.369     0.000     0.000
   4      21.699   -31.341     9.642    27.195     0.000    -0.000
   5       5.471   -15.113     9.642   -36.564     0.000    -0.000
   6       5.471   -15.113     9.642   -36.564    -0.000     0.000
   7      28.229    28.230   -56.460     0.000    -0.000    -0.000
   8      28.229    28.230   -56.460     0.000     0.000     0.000
```

For an error bar it is repeated in LAK+U, on a 6×4×4 mesh of k-points. Its settings, its last cycles and its gradients are:

```
ENCUT = 600
LASPH = True
EDIFF = 1.6e-06
ISMEAR = 0
SIGMA = 0.03
ISPIN = 2
LDAU = True
LDAUL = -1 3
LDAUU = 0.0 2.2
METAGGA = LAK
LEFG = True
LHYPERFINE = True
NGYROMAG = 1 1

       N       E                     dE             d eps       ncg     rms          rms(c)
DAV:  29     0.780559347601E+02   -0.38819E-05   -0.12242E-05  3880   0.423E-02    0.103E-03
DAV:  30     0.780559332189E+02   -0.15412E-05   -0.16054E-05  3466   0.165E-02    0.893E-04
DAV:  31     0.780559330724E+02   -0.14649E-06   -0.86586E-07  2588   0.122E-02
   1 F= 0.78055933E+02 E0= 0.78055933E+02  d E =-.176801E-42  mag=     8.0000

Electric field gradients (V/A^2)
---------------------------------------------------------------------
 ion       V_xx      V_yy      V_zz      V_xy      V_xz      V_yz
---------------------------------------------------------------------
   1     -38.294    28.796     9.498     8.813    -0.000    -0.000
   2      19.657   -29.154     9.497    24.645    -0.000     0.000
   3     -38.294    28.796     9.498     8.813     0.000     0.000
   4      19.657   -29.154     9.497    24.645     0.000    -0.000
   5       4.392   -13.889     9.497   -33.458     0.000    -0.000
   6       4.392   -13.889     9.497   -33.458    -0.000     0.000
   7      76.880    76.881  -153.760     0.000    -0.000    -0.000
   8      76.880    76.881  -153.760     0.000     0.000     0.000
```

In r²SCAN, every nucleus was given a gyromagnetic ratio of 1 MHz/T, so a coupling in MHz, times half of the cell's moment of 8.000 μB, is a field in tesla.

```
Fermi contact (isotropic) hyperfine coupling parameter (MHz)
 -------------------------------------------------------------
  ion      A_pw      A_1PS     A_1AE     A_1c      A_tot
 -------------------------------------------------------------
   1       0.016     0.015    -0.118     0.023    -0.116
   2       0.016     0.015    -0.118     0.023    -0.116
   3       0.016     0.015    -0.118     0.023    -0.116
   4       0.016     0.015    -0.118     0.023    -0.116
   5       0.016     0.015    -0.118     0.023    -0.116
   6       0.016     0.015    -0.118     0.023    -0.116
   7       6.678     6.258   466.113  -157.102   466.533
   8       6.678     6.258   466.113  -157.102   466.533

Dipolar hyperfine coupling parameters (MHz)
 ---------------------------------------------------------------------
  ion      A_xx      A_yy      A_zz      A_xy      A_xz      A_yz
 ---------------------------------------------------------------------
   1       0.033    -0.023    -0.010    -0.030    -0.000    -0.000
   2      -0.035     0.045    -0.010    -0.009     0.000     0.000
   3       0.033    -0.023    -0.010    -0.030     0.000     0.000
   4      -0.035     0.045    -0.010    -0.009     0.000     0.000
   5       0.017    -0.007    -0.010     0.039    -0.000    -0.000
   6       0.017    -0.007    -0.010     0.039    -0.000     0.000
   7       0.951     0.951    -1.902    -0.000    -0.000     0.000
   8       0.951     0.951    -1.902    -0.000    -0.000     0.000
```

In LAK, every nucleus was given a gyromagnetic ratio of 1 MHz/T, so a coupling in MHz, times half of the cell's moment of 8.000 μB, is a field in tesla.

```
Fermi contact (isotropic) hyperfine coupling parameter (MHz)
 -------------------------------------------------------------
  ion      A_pw      A_1PS     A_1AE     A_1c      A_tot
 -------------------------------------------------------------
   1       0.015     0.014    -0.187     0.021    -0.186
   2       0.015     0.014    -0.187     0.021    -0.186
   3       0.015     0.014    -0.187     0.021    -0.186
   4       0.015     0.014    -0.187     0.021    -0.186
   5       0.015     0.014    -0.187     0.021    -0.186
   6       0.015     0.014    -0.187     0.021    -0.186
   7       6.426     6.178   385.184  -157.799   385.432
   8       6.426     6.178   385.184  -157.799   385.432

Dipolar hyperfine coupling parameters (MHz)
 ---------------------------------------------------------------------
  ion      A_xx      A_yy      A_zz      A_xy      A_xz      A_yz
 ---------------------------------------------------------------------
   1       0.014    -0.014    -0.001    -0.026    -0.000    -0.000
   2      -0.029     0.030    -0.001     0.001     0.000     0.000
   3       0.014    -0.014    -0.001    -0.026     0.000     0.000
   4      -0.029     0.030    -0.001     0.001     0.000     0.000
   5       0.016    -0.015    -0.001     0.025    -0.000    -0.000
   6       0.016    -0.015    -0.001     0.025    -0.000     0.000
   7       0.178     0.178    -0.356    -0.000    -0.000     0.000
   8       0.178     0.178    -0.356    -0.000    -0.000     0.000
```

At Cl1, atom 1 of the table, the tensor's principal values are 9.64, 33.16 and -42.81 V/Å². As 1 V/Å² is 10²⁰ V/m², Vzz = -4.281×10²¹ V/m², and η = |0.964 − (3.316)|/4.281 = 0.55. Its coupling is C_Q = eQVzz/h = 0.02418 × (-81.7) × (-4.281) = 8.456 MHz.

| Site | Atoms | Vzz (10²¹ V/m²) | η |
| --- | --- | --- | --- |
| Cl1 | 6 | -4.281 ± 0.337 | 0.55 ± 0.03 |

| Site | Nucleus | C_Q (MHz) | Lines with no applied or hyperfine field (MHz) |
| --- | --- | --- | --- |
| Cl1 | ³⁵Cl | +8.46 ± 0.67 | 4.44 |

A contact field is the valence coupling A_tot and the core's A_1c together. The table's values are r²SCAN's, but for its last column. At Cl1 the field is (-0.116 + (0.023)) × 4.000 = -0.37 T. A negative field opposes the cell's net magnetic moment. Moments are those inside a sphere round each atom.

| Site | Moment (μB) | Valence part (T) | Core part (T) | Contact field (T) | Largest dipolar part (T) | Contact field in LAK (T) |
| --- | --- | --- | --- | --- | --- | --- |
| Cl1 | -0.018 | -0.46 | +0.09 | -0.37 ± 0.29 | +0.18 | -0.66 |

### NpP2, a competing phase

Within 0.02 Å its space group is I4mm, and its cell of 12 atoms has these vectors in Å, which fix x, y and z: a₁ = (0.0000, -5.4460, 0.0000); a₂ = (-5.4460, 0.0000, 0.0000); a₃ = (2.7230, -2.7230, -7.8482). Each atom's number in VASP's tables for this cell (a supercell has its own), its site and its fractional coordinates are:

```
  1 P1    0.95414 0.04586 0.09173
  2 P2    0.81860 0.68140 0.36279
  3 P3    0.35373 0.64627 0.71887
  4 P3    0.92740 0.64627 0.71887
  5 P3    0.35373 0.07260 0.71887
  6 P3    0.92740 0.07260 0.71887
  7 P4    0.46528 0.53472 0.06945
  8 P2    0.31860 0.18139 0.36279
  9 Np1   0.29050 0.70950 0.41901
 10 Np2   0.77230 0.22770 0.45539
 11 Np3   0.99703 0.50297 0.00593
 12 Np3   0.49703 0.00297 0.00593
```

| Site | Atoms in the cell | Neighbours (within 1.2 times either atom's nearest, as they are or scaled by covalent radii, with no atom but hydrogen between; a cation among anions lists only those) |
| --- | --- | --- |
| P1 | 1 | 5 Np at 2.80–2.85 Å; 4 P at 3.36 Å |
| P2 | 2 | 5 Np at 2.76–2.82 Å |
| P3 | 4 | 2 P at 2.32 Å; 4 Np at 2.87–3.03 Å; 1 P at 3.36 Å |
| P4 | 1 | 5 Np at 2.74–2.77 Å |
| Np1 | 1 | 9 P at 2.74–2.87 Å |
| Np2 | 1 | 9 P at 2.82–3.03 Å |
| Np3 | 2 | 9 P at 2.77–2.98 Å |

The main run is in r²SCAN, on a 8×8×5 mesh of k-points. Its settings, its last cycles and its gradients are:

```
ENCUT = 600
LASPH = True
EDIFF = 2.4e-06
ISMEAR = 0
SIGMA = 0.1
ISPIN = 2
METAGGA = R2SCAN
LEFG = True
LHYPERFINE = True
NGYROMAG = 1 1

       N       E                     dE             d eps       ncg     rms          rms(c)
DAV:  30    -0.416082953053E+03    0.33573E-05   -0.27647E-05 38960   0.311E-02    0.284E-02
DAV:  31    -0.416082950371E+03    0.26821E-05   -0.55160E-06 27899   0.133E-02    0.172E-02
DAV:  32    -0.416082949077E+03    0.12942E-05   -0.28843E-06 18992   0.112E-02
   1 F= -.41608295E+03 E0= -.41606880E+03  d E =-.282890E-01  mag=    11.8708

Electric field gradients (V/A^2)
---------------------------------------------------------------------
 ion       V_xx      V_yy      V_zz      V_xy      V_xz      V_yz
---------------------------------------------------------------------
   1     -16.251   -16.251    32.503    -0.000     0.000    -0.000
   2      -7.374   -23.013    30.388     0.000     0.000    -0.000
   3      47.925    47.925   -95.851    22.129     6.085    -6.085
   4      47.926    47.925   -95.851   -22.129     6.085     6.085
   5      47.925    47.926   -95.851   -22.129    -6.085    -6.085
   6      47.925    47.925   -95.851    22.129    -6.085     6.085
   7     -10.246   -10.246    20.492     0.000    -0.000     0.000
   8     -23.013    -7.374    30.388     0.000     0.000    -0.000
   9     -35.201   -35.201    70.401    -0.000    -0.000     0.000
  10    -122.558  -122.558   245.116     0.000    -0.000     0.000
  11     -78.832   -72.914   151.746    -0.000    -0.000     0.000
  12     -72.914   -78.832   151.746    -0.000    -0.000     0.000
```

For an error bar it is repeated in LAK, on a 8×8×5 mesh of k-points. Its settings, its last cycles and its gradients are:

```
ENCUT = 600
LASPH = True
EDIFF = 2.4e-06
ISMEAR = 0
SIGMA = 0.1
ISPIN = 2
METAGGA = LAK
LEFG = True
LHYPERFINE = True
NGYROMAG = 1 1

       N       E                     dE             d eps       ncg     rms          rms(c)
DAV:  27     0.147461208972E+03   -0.11195E-04   -0.28859E-05 41608   0.264E-02    0.118E-02
DAV:  28     0.147461205220E+03   -0.37522E-05   -0.87942E-06 27575   0.148E-02    0.723E-03
DAV:  29     0.147461203638E+03   -0.15823E-05   -0.27071E-06 20307   0.933E-03
   1 F= 0.14746120E+03 E0= 0.14748157E+03  d E =-.407241E-01  mag=    12.3157

Electric field gradients (V/A^2)
---------------------------------------------------------------------
 ion       V_xx      V_yy      V_zz      V_xy      V_xz      V_yz
---------------------------------------------------------------------
   1     -21.290   -21.290    42.580    -0.000     0.000    -0.000
   2     -11.598   -27.419    39.017     0.000     0.000    -0.000
   3      51.792    51.792  -103.583    25.782     6.824    -6.824
   4      51.792    51.791  -103.583   -25.782     6.824     6.825
   5      51.791    51.792  -103.583   -25.782    -6.825    -6.824
   6      51.792    51.792  -103.583    25.782    -6.825     6.825
   7     -10.387   -10.387    20.774     0.000    -0.000     0.000
   8     -27.419   -11.598    39.017     0.000     0.000    -0.000
   9     -26.451   -26.451    52.903    -0.000     0.000    -0.000
  10    -129.803  -129.803   259.605    -0.000    -0.000     0.000
  11     -89.002   -72.305   161.306    -0.000    -0.000     0.000
  12     -72.305   -89.002   161.306    -0.000    -0.000     0.000
```

In r²SCAN, every nucleus was given a gyromagnetic ratio of 1 MHz/T, so a coupling in MHz, times half of the cell's moment of 11.871 μB, is a field in tesla.

```
Fermi contact (isotropic) hyperfine coupling parameter (MHz)
 -------------------------------------------------------------
  ion      A_pw      A_1PS     A_1AE     A_1c      A_tot
 -------------------------------------------------------------
   1       0.007     0.006    -1.271     0.028    -1.271
   2       0.007     0.006    -1.283     0.026    -1.282
   3       0.003     0.003    -0.810     0.002    -0.810
   4       0.003     0.003    -0.810     0.002    -0.810
   5       0.003     0.003    -0.810     0.002    -0.810
   6       0.003     0.003    -0.810     0.002    -0.810
   7       0.007     0.007    -1.332     0.029    -1.332
   8       0.007     0.006    -1.283     0.026    -1.282
   9       3.466     3.180   252.927   -78.845   253.213
  10       3.674     3.390   264.743   -84.274   265.026
  11       3.614     3.328   260.379   -82.687   260.664
  12       3.614     3.328   260.379   -82.687   260.664

Dipolar hyperfine coupling parameters (MHz)
 ---------------------------------------------------------------------
  ion      A_xx      A_yy      A_zz      A_xy      A_xz      A_yz
 ---------------------------------------------------------------------
   1      -0.034    -0.034     0.067     0.000    -0.000    -0.000
   2      -0.050     0.063    -0.013    -0.000    -0.000     0.000
   3       0.069     0.069    -0.137     0.033     0.023    -0.023
   4       0.069     0.069    -0.137    -0.033     0.023     0.023
   5       0.069     0.069    -0.137    -0.033    -0.023    -0.023
   6       0.069     0.069    -0.137     0.033    -0.023     0.023
   7       0.063     0.063    -0.126     0.000    -0.000    -0.000
   8       0.063    -0.050    -0.013    -0.000    -0.000     0.000
   9       0.598     0.598    -1.197     0.000    -0.000    -0.000
  10       0.048     0.048    -0.095     0.000     0.000    -0.000
  11       0.389     0.049    -0.437     0.000     0.000    -0.000
  12       0.049     0.389    -0.437     0.000     0.000    -0.000
```

In LAK, every nucleus was given a gyromagnetic ratio of 1 MHz/T, so a coupling in MHz, times half of the cell's moment of 12.316 μB, is a field in tesla.

```
Fermi contact (isotropic) hyperfine coupling parameter (MHz)
 -------------------------------------------------------------
  ion      A_pw      A_1PS     A_1AE     A_1c      A_tot
 -------------------------------------------------------------
   1       0.007     0.007    -1.818     0.028    -1.818
   2       0.007     0.007    -1.831     0.030    -1.831
   3       0.003     0.003    -1.058    -0.003    -1.058
   4       0.003     0.003    -1.058    -0.003    -1.058
   5       0.003     0.003    -1.058    -0.003    -1.058
   6       0.003     0.003    -1.058    -0.003    -1.058
   7       0.008     0.008    -1.891     0.032    -1.891
   8       0.007     0.007    -1.831     0.030    -1.831
   9       3.458     3.154   271.924   -77.984   272.228
  10       3.643     3.372   271.814   -84.107   272.086
  11       3.633     3.354   272.029   -83.552   272.308
  12       3.633     3.354   272.029   -83.552   272.308

Dipolar hyperfine coupling parameters (MHz)
 ---------------------------------------------------------------------
  ion      A_xx      A_yy      A_zz      A_xy      A_xz      A_yz
 ---------------------------------------------------------------------
   1       0.013     0.014    -0.027     0.000    -0.000    -0.000
   2      -0.026     0.109    -0.083     0.000    -0.000     0.000
   3       0.092     0.092    -0.183     0.045     0.030    -0.030
   4       0.092     0.092    -0.183    -0.045     0.030     0.030
   5       0.092     0.092    -0.183    -0.045    -0.030    -0.030
   6       0.092     0.092    -0.183     0.045    -0.030     0.030
   7       0.075     0.075    -0.149     0.000    -0.000    -0.000
   8       0.109    -0.026    -0.083     0.000    -0.000     0.000
   9       0.632     0.632    -1.265     0.000    -0.000    -0.000
  10       0.006     0.006    -0.013     0.000     0.000    -0.000
  11       0.011     0.150    -0.161     0.000     0.000    -0.000
  12       0.150     0.011    -0.161     0.000     0.000    -0.000
```

At P3, atom 3 of the table, the tensor's principal values are 26.40, 70.05 and -96.46 V/Å². As 1 V/Å² is 10²⁰ V/m², Vzz = -9.646×10²¹ V/m², and η = |2.640 − (7.005)|/9.646 = 0.45.

| Site | Atoms | Vzz (10²¹ V/m²) | η |
| --- | --- | --- | --- |
| P1 | 1 | +3.250 ± 1.008 | 0.00 ± <0.01 |
| P2 | 2 | +3.039 ± 0.863 | 0.51 ± 0.11 |
| P3 | 4 | -9.646 ± 0.784 | 0.45 ± 0.03 |
| P4 | 1 | +2.049 ± 0.028 | 0.00 ± <0.01 |

A contact field is the valence coupling A_tot and the core's A_1c together. The table's values are r²SCAN's, but for its last column. At P4 the field is (-1.332 + (0.029)) × 5.935 = -7.73 T. A negative field opposes the cell's net magnetic moment. Moments are those inside a sphere round each atom.

| Site | Moment (μB) | Valence part (T) | Core part (T) | Contact field (T) | Largest dipolar part (T) | Contact field in LAK (T) |
| --- | --- | --- | --- | --- | --- | --- |
| P1 | -0.106 | -7.54 | +0.17 | -7.38 ± 3.64 | +0.40 | -11.02 |
| P2 | -0.103 | -7.61 | +0.15 | -7.45 ± 3.64 | +0.37 | -11.09 |
| P3 | -0.032 | -4.81 | +0.01 | -4.80 ± 1.74 | -0.85 | -6.53 |
| P4 | -0.111 | -7.91 | +0.17 | -7.73 ± 3.71 | -0.75 | -11.45 |

### Np3P4, a competing phase

Within 0.02 Å its space group is I-43d, and its cell of 14 atoms has these vectors in Å, which fix x, y and z: a₁ = (-4.1326, 4.1326, 4.1326); a₂ = (4.1326, -4.1326, 4.1326); a₃ = (4.1326, 4.1326, -4.1326). Each atom's number in VASP's tables for this cell (a supercell has its own), its site and its fractional coordinates are:

```
  1 P1    0.65965 0.50000 0.00000
  2 P1    0.00000 0.15965 0.50000
  3 P1    0.34035 0.34035 0.34035
  4 P1    0.50000 0.00000 0.15965
  5 P1    0.84035 0.84035 0.84035
  6 P1    0.50000 0.00000 0.65965
  7 P1    0.15965 0.50000 0.00000
  8 P1    0.00000 0.65965 0.50000
  9 Np1   0.12500 0.87500 0.25000
 10 Np1   0.25000 0.12500 0.87500
 11 Np1   0.75000 0.37500 0.62500
 12 Np1   0.87500 0.25000 0.12500
 13 Np1   0.62500 0.75000 0.37500
 14 Np1   0.37500 0.62500 0.75000
```

| Site | Atoms in the cell | Neighbours (within 1.2 times either atom's nearest, as they are or scaled by covalent radii, with no atom but hydrogen between; a cation among anions lists only those) |
| --- | --- | --- |
| P1 | 8 | 6 Np at 2.83–2.89 Å; 3 P at 3.11 Å |
| Np1 | 6 | 8 P at 2.83–2.89 Å |

The main run is in r²SCAN+U, on a 4×4×4 mesh of k-points. Its settings, its last cycles and its gradients are:

```
ENCUT = 600
LASPH = True
EDIFF = 2.8e-06
ISMEAR = 0
SIGMA = 0.03
ISPIN = 2
LDAU = True
LDAUL = -1 3
LDAUU = 0.0 2.2
METAGGA = R2SCAN
LEFG = True
LHYPERFINE = True
NGYROMAG = 1 1

       N       E                     dE             d eps       ncg     rms          rms(c)
DAV:  39    -0.582037484600E+03   -0.62319E-05   -0.27113E-05  3432   0.366E-02    0.470E-03
DAV:  40    -0.582037490729E+03   -0.61288E-05   -0.27605E-05  3866   0.372E-02    0.210E-03
DAV:  41    -0.582037492786E+03   -0.20574E-05   -0.24024E-05  3260   0.283E-02
   1 F= -.58203749E+03 E0= -.58203749E+03  d E =-.110762E-14  mag=    18.0000

Electric field gradients (V/A^2)
---------------------------------------------------------------------
 ion       V_xx      V_yy      V_zz      V_xy      V_xz      V_yz
---------------------------------------------------------------------
   1      -0.000     0.000    -0.000     4.727     4.727    -4.727
   2       0.000    -0.000    -0.000     4.727    -4.727     4.727
   3       0.000     0.000    -0.000    -4.727    -4.727    -4.727
   4      -0.000     0.000    -0.000    -4.727     4.727     4.727
   5       0.000     0.000    -0.000    -4.727    -4.727    -4.727
   6       0.000    -0.000    -0.000    -4.727     4.727     4.727
   7       0.000    -0.000     0.000     4.727     4.727    -4.727
   8      -0.000     0.000     0.000     4.727    -4.727     4.727
   9       0.830     0.830    -1.660    -0.000     0.000     0.000
  10      -1.660     0.830     0.830     0.000     0.000    -0.000
  11      -1.660     0.830     0.830     0.000     0.000    -0.000
  12       0.830    -1.660     0.830     0.000    -0.000     0.000
  13       0.830    -1.660     0.830     0.000    -0.000     0.000
  14       0.830     0.830    -1.660    -0.000     0.000     0.000
```

For an error bar it is repeated in LAK+U, on a 4×4×4 mesh of k-points. Its settings, its last cycles and its gradients are:

```
ENCUT = 600
LASPH = True
EDIFF = 4.2e-06
ISMEAR = 0
SIGMA = 0.03
ISPIN = 2
LDAU = True
LDAUL = -1 3
LDAUU = 0.0 2.2
METAGGA = LAK
LEFG = True
LHYPERFINE = True
NGYROMAG = 1 1

       N       E                     dE             d eps       ncg     rms          rms(c)
DAV:  78     0.241750404215E+03   -0.56584E-04   -0.28034E-05  3818   0.769E-02    0.376E-02
DAV:  79     0.241750347309E+03   -0.56906E-04   -0.48789E-05  4658   0.551E-02    0.222E-02
DAV:  80     0.241750350650E+03    0.33410E-05   -0.22327E-05  3668   0.347E-02
   1 F= 0.24175035E+03 E0= 0.24175035E+03  d E =-.147599E-13  mag=    17.9999

Electric field gradients (V/A^2)
---------------------------------------------------------------------
 ion       V_xx      V_yy      V_zz      V_xy      V_xz      V_yz
---------------------------------------------------------------------
   1      -0.000     0.000     0.000     4.961     4.961    -4.961
   2       0.000    -0.000     0.000     4.961    -4.961     4.961
   3      -0.000     0.000    -0.000    -4.961    -4.961    -4.961
   4       0.000     0.000    -0.000    -4.961     4.961     4.961
   5       0.000    -0.000    -0.000    -4.961    -4.961    -4.961
   6       0.000     0.000    -0.000    -4.961     4.961     4.961
   7      -0.000     0.000     0.000     4.961     4.961    -4.961
   8       0.000    -0.000     0.000     4.961    -4.961     4.961
   9      -8.226    -8.226    16.451    -0.000     0.000    -0.000
  10      16.451    -8.226    -8.226     0.000    -0.000    -0.000
  11      16.451    -8.226    -8.226    -0.000     0.000    -0.000
  12      -8.226    16.451    -8.226    -0.000    -0.000     0.000
  13      -8.226    16.451    -8.226     0.000    -0.000    -0.000
  14      -8.226    -8.226    16.451    -0.000    -0.000     0.000
```

In r²SCAN, every nucleus was given a gyromagnetic ratio of 1 MHz/T, so a coupling in MHz, times half of the cell's moment of 18.000 μB, is a field in tesla.

```
Fermi contact (isotropic) hyperfine coupling parameter (MHz)
 -------------------------------------------------------------
  ion      A_pw      A_1PS     A_1AE     A_1c      A_tot
 -------------------------------------------------------------
   1       0.005     0.005    -0.913     0.021    -0.912
   2       0.005     0.005    -0.913     0.021    -0.912
   3       0.005     0.005    -0.913     0.021    -0.912
   4       0.005     0.005    -0.913     0.021    -0.912
   5       0.005     0.005    -0.913     0.021    -0.912
   6       0.005     0.005    -0.913     0.021    -0.912
   7       0.005     0.005    -0.913     0.021    -0.912
   8       0.005     0.005    -0.913     0.021    -0.912
   9       2.474     2.273   180.680   -56.364   180.882
  10       2.474     2.273   180.680   -56.364   180.882
  11       2.474     2.273   180.680   -56.364   180.882
  12       2.474     2.273   180.680   -56.364   180.882
  13       2.474     2.273   180.680   -56.364   180.882
  14       2.474     2.273   180.680   -56.364   180.882

Dipolar hyperfine coupling parameters (MHz)
 ---------------------------------------------------------------------
  ion      A_xx      A_yy      A_zz      A_xy      A_xz      A_yz
 ---------------------------------------------------------------------
   1       0.000     0.000    -0.000    -0.017    -0.017     0.017
   2       0.000     0.000    -0.000    -0.017     0.017    -0.017
   3      -0.000    -0.000     0.000     0.017     0.017     0.017
   4       0.000     0.000    -0.000     0.017    -0.017    -0.017
   5      -0.000    -0.000     0.000     0.017     0.017     0.017
   6       0.000     0.000    -0.000     0.017    -0.017    -0.017
   7       0.000     0.000    -0.000    -0.017    -0.017     0.017
   8       0.000     0.000    -0.000    -0.017     0.017    -0.017
   9       0.227     0.227    -0.453     0.000     0.000     0.000
  10      -0.453     0.227     0.227    -0.000     0.000     0.000
  11      -0.453     0.227     0.227    -0.000     0.000     0.000
  12       0.227    -0.453     0.227    -0.000     0.000     0.000
  13       0.227    -0.453     0.227    -0.000     0.000     0.000
  14       0.227     0.227    -0.453     0.000     0.000     0.000
```

In LAK, every nucleus was given a gyromagnetic ratio of 1 MHz/T, so a coupling in MHz, times half of the cell's moment of 18.000 μB, is a field in tesla.

```
Fermi contact (isotropic) hyperfine coupling parameter (MHz)
 -------------------------------------------------------------
  ion      A_pw      A_1PS     A_1AE     A_1c      A_tot
 -------------------------------------------------------------
   1       0.005     0.005    -1.339     0.019    -1.339
   2       0.005     0.005    -1.339     0.019    -1.339
   3       0.005     0.005    -1.339     0.019    -1.339
   4       0.005     0.005    -1.339     0.019    -1.339
   5       0.005     0.005    -1.339     0.019    -1.339
   6       0.005     0.005    -1.339     0.019    -1.339
   7       0.005     0.005    -1.339     0.019    -1.339
   8       0.005     0.005    -1.339     0.019    -1.339
   9       2.487     2.300   179.675   -57.641   179.862
  10       2.487     2.300   179.675   -57.641   179.862
  11       2.487     2.300   179.675   -57.641   179.862
  12       2.487     2.300   179.675   -57.641   179.862
  13       2.487     2.300   179.675   -57.641   179.862
  14       2.487     2.300   179.675   -57.641   179.862

Dipolar hyperfine coupling parameters (MHz)
 ---------------------------------------------------------------------
  ion      A_xx      A_yy      A_zz      A_xy      A_xz      A_yz
 ---------------------------------------------------------------------
   1       0.000     0.000    -0.000    -0.027    -0.027     0.027
   2       0.000     0.000    -0.000    -0.027     0.027    -0.027
   3      -0.000    -0.000     0.000     0.027     0.027     0.027
   4       0.000     0.000    -0.000     0.027    -0.027    -0.027
   5      -0.000    -0.000     0.000     0.027     0.027     0.027
   6       0.000     0.000    -0.000     0.027    -0.027    -0.027
   7       0.000     0.000    -0.000    -0.027    -0.027     0.027
   8       0.000     0.000    -0.000    -0.027     0.027    -0.027
   9       0.394     0.394    -0.788     0.000     0.000     0.000
  10      -0.788     0.394     0.394     0.000     0.000     0.000
  11      -0.788     0.394     0.394     0.000     0.000     0.000
  12       0.394    -0.788     0.394     0.000     0.000     0.000
  13       0.394    -0.788     0.394     0.000     0.000     0.000
  14       0.394     0.394    -0.788     0.000     0.000     0.000
```

At P1, atom 1 of the table, the tensor's principal values are 4.73, 4.73 and -9.45 V/Å². As 1 V/Å² is 10²⁰ V/m², Vzz = -0.945×10²¹ V/m², and η = |0.473 − (0.473)|/0.945 = 0.00.

| Site | Atoms | Vzz (10²¹ V/m²) | η |
| --- | --- | --- | --- |
| P1 | 8 | -0.945 ± 0.047 | 0.00 ± <0.01 |

A contact field is the valence coupling A_tot and the core's A_1c together. The table's values are r²SCAN's, but for its last column. At P1 the field is (-0.912 + (0.021)) × 9.000 = -8.02 T. A negative field opposes the cell's net magnetic moment. Moments are those inside a sphere round each atom.

| Site | Moment (μB) | Valence part (T) | Core part (T) | Contact field (T) | Largest dipolar part (T) | Contact field in LAK (T) |
| --- | --- | --- | --- | --- | --- | --- |
| P1 | -0.158 | -8.21 | +0.19 | -8.02 ± 3.86 | +0.31 | -11.88 |

### Pictures

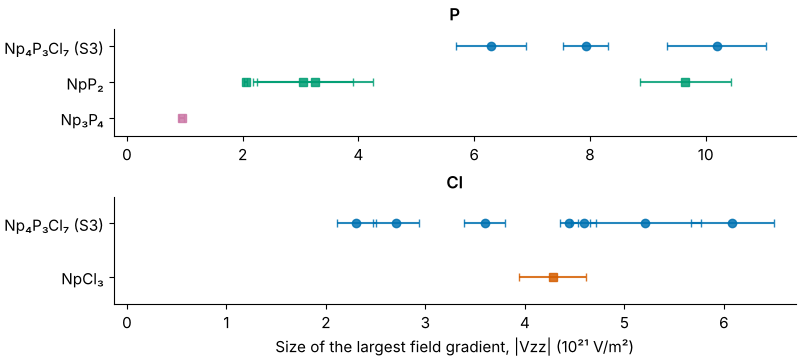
The size of the largest principal field gradient, |Vzz|, at each site of Np4P3Cl7 (S3), as circles, and of its competing phases, as squares, in VASP's r²SCAN+U (with no U in NpP2). A bar is the change to LAK. Each element has its own scale.


Each is the whole time from the start to the converged result. Like runs can differ several times over from one machine to another.

```
```

## Valence photoemission of Np4P3Cl7, polymorph S3

An X-ray ejects a valence electron from close to a nucleus, where its orbital is much as in the free atom. So the spectrum is the density of filled states, with each element's s, p, d and f parts weighted by that atomic shell's cross-section: I(E) = Σ (σ/s) × D(E), with s the share that is explained below. The weights fall at different rates as the photons harden, so two photon energies tell the orbitals apart.

The states are from r²SCAN+U, at a cutoff of 500 eV, on the structure that r²SCAN+rVV10 relaxed, and are repeated in LAK, a meta-GGA of another design, for an error bar. Their energies are Kohn–Sham levels, which put localised bands at too small a binding energy. Spin–orbit splitting, satellites, lifetimes and the angle of emission are left out. Spectra are broadened to 0.6 eV at half height.

A cross-section is for a whole electron, while D(E) counts only the part of each state that lies inside the atoms' spheres. So each cross-section is divided by the share of the free atom's orbital that lies inside the same sphere. That is rough where the share is small, as for a cation's empty outer shells.

Nothing bound by more than 34 eV is shown, nor these shells, which lie near that limit or are frozen in the core: Np 6s.

Polymorph S3 has the space group Pc and 28 atoms in its cell. Taken as metals: NpP2.

Spins in S3 are collinear and opposed, the lowest order found in this cell; in NpCl3 are parallel (ferromagnetic), as relaxed, which need not be the lowest order; in NpP2 are parallel (ferromagnetic), as relaxed, which need not be the lowest order; in Np3P4 are parallel (ferromagnetic), as relaxed, which need not be the lowest order. The atoms of S3 stay where they were relaxed with parallel spins, and ± leaves out relaxing them again. U − J is 2.2 eV on Np (set by linear response), in r²SCAN and LAK alike. The orbitals' filling isn't controlled, so a shell that can be filled in several ways need not be in the lowest, or in the same one in every run. There is no Hubbard U in NpP2, since metals and phases without spin get none, so a comparison between a phase with it and one without mixes two methods, which ± leaves out.

For reference, NpCl3, NpP2 and Np3P4 are relaxed in the same way and put through the same calculation, but for the U. They made up the lowest mixture of competing phases at 0 K in the learned potential of the structure search. DFT may favour another mixture, so a sample that split could hold other phases, with other spectra.

The cross-sections are calculated for free atoms in their ground configurations, in the Hartree–Fock–Slater model, without relativity. For each electron of a shell l they are σ = (4π²αω/3)[l R(l − 1)² + (l + 1) R(l + 1)²]/(2l + 1), with R the radial dipole integral to the continuum. Each orbital is given the cross-section of the element's outermost shell of that kind. Where the filled s or p shell beneath is in the valence too, states within 6 eV of that deep band's peak are given the deep shell's cross-section instead. A d or f part with no such shell in the valence is mostly the neighbours' tails, and gets no weight.

| Shell | Level in the free atom (eV) | Barns per electron at 1.5 keV | Barns per electron at 6 keV | Radius set for the sphere (Å) | Share inside it |
| --- | --- | --- | --- | --- | --- |
| P 3s | -17.1 | 743 | 24.1 | 1.1 | 0.687 |
| P 3p | -8.4 | 162 | 1.45 | 1.1 | 0.496 |
| Cl 3s | -24.7 | 1230 | 44.4 | 1.1 | 0.851 |
| Cl 3p | -12.3 | 378 | 3.89 | 1.1 | 0.719 |
| Np 7s | -4.9 | 166 | 12.8 | 1.45 | 0.0921 |
| Np 7p | -2.8 | 73 | 5.62 | 1.45 | 0.0288 |
| Np 6p | -26.8 | 1400 | 108 | 1.45 | 0.927 |
| Np 6d | -6.2 | 767 | 38.5 | 1.45 | 0.607 |
| Np 5f | -17.6 | 4780 | 63.1 | 1.45 | 0.989 |

### Np4P3Cl7, polymorph S3

In r²SCAN+U, on a 7×3×2 mesh, the highest filled level is at 6.2372 eV. The settings and the last cycles are below, and then, as a sample of VASP's projections, those of the highest filled band of spin up at the first k-point. The atoms are 6 P, 14 Cl, 8 Np, in that order.

```
ENCUT = 500
ISMEAR = 0
SIGMA = 0.03
ISPIN = 2
LDAU = True
LDAUL = -1 -1 3
LDAUU = 0.0 0.0 2.2
METAGGA = R2SCAN
LORBIT = 1
RWIGS = 1.1 1.1 1.45

       N       E                     dE             d eps       ncg     rms          rms(c)
DAV:  92    -0.853616516619E+03    0.14378E-02   -0.74921E-04 24544   0.178E-01    0.668E-01
DAV:  93    -0.853616502454E+03    0.14165E-04   -0.58683E-05 12992   0.260E-02
   1 F= -.85361650E+03 E0= -.85361650E+03  d E =-.651526E-15  mag=     0.0000

band   124 # energy    6.22642887 # occ.  1.00000000
ion      s     py     pz     px    dxy    dyz    dz2    dxz  x2-y2  fy3x2   fxyz   fyz2    fz3   fxz2   fzx2    fx3    tot
    1  0.000  0.004  0.001  0.011  0.000  0.000  0.001  0.000  0.000  0.000  0.000  0.000  0.000  0.000  0.000  0.000  0.018
    2  0.000  0.001  0.001  0.007  0.000  0.000  0.002  0.001  0.008  0.000  0.000  0.000  0.000  0.000  0.000  0.000  0.020
    3  0.000  0.007  0.000  0.067  0.000  0.001  0.001  0.000  0.002  0.000  0.000  0.000  0.000  0.000  0.000  0.000  0.079
    4  0.000  0.000  0.000  0.001  0.000  0.000  0.000  0.000  0.000  0.000  0.000  0.000  0.000  0.000  0.000  0.000  0.001
    5  0.000  0.000  0.000  0.003  0.000  0.000  0.000  0.000  0.000  0.000  0.000  0.000  0.000  0.000  0.000  0.000  0.003
    6  0.000  0.000  0.000  0.003  0.000  0.000  0.000  0.000  0.000  0.000  0.000  0.000  0.000  0.000  0.000  0.000  0.003
    7  0.000  0.000  0.000  0.000  0.000  0.000  0.000  0.000  0.000  0.000  0.000  0.000  0.000  0.000  0.000  0.000  0.001
    8  0.000  0.000  0.000  0.000  0.000  0.000  0.000  0.000  0.000  0.000  0.000  0.000  0.000  0.000  0.000  0.000  0.001
    9  0.000  0.000  0.000  0.000  0.000  0.000  0.000  0.000  0.000  0.000  0.000  0.000  0.000  0.000  0.000  0.000  0.000
   10  0.000  0.001  0.000  0.001  0.000  0.000  0.000  0.000  0.000  0.000  0.000  0.000  0.000  0.000  0.000  0.000  0.003
   11  0.000  0.005  0.002  0.004  0.000  0.000  0.000  0.000  0.001  0.000  0.000  0.000  0.000  0.000  0.000  0.000  0.013
   12  0.000  0.000  0.000  0.004  0.000  0.000  0.000  0.000  0.000  0.000  0.000  0.000  0.000  0.000  0.000  0.000  0.004
   13  0.000  0.000  0.000  0.001  0.000  0.000  0.000  0.000  0.000  0.000  0.000  0.000  0.000  0.000  0.000  0.000  0.002
   14  0.000  0.000  0.001  0.001  0.000  0.000  0.000  0.000  0.000  0.000  0.000  0.000  0.000  0.000  0.000  0.000  0.002
   15  0.000  0.000  0.000  0.000  0.000  0.000  0.000  0.000  0.000  0.000  0.000  0.000  0.000  0.000  0.000  0.000  0.000
   16  0.000  0.003  0.012  0.008  0.000  0.000  0.001  0.000  0.000  0.000  0.000  0.000  0.000  0.000  0.000  0.000  0.024
   17  0.000  0.000  0.000  0.000  0.000  0.000  0.000  0.000  0.000  0.000  0.000  0.000  0.000  0.000  0.000  0.000  0.000
   18  0.000  0.000  0.000  0.000  0.000  0.000  0.000  0.000  0.000  0.000  0.000  0.000  0.000  0.000  0.000  0.000  0.000
   19  0.000  0.000  0.000  0.001  0.000  0.000  0.000  0.000  0.000  0.000  0.000  0.000  0.000  0.000  0.000  0.000  0.001
   20  0.000  0.000  0.000  0.000  0.000  0.000  0.000  0.000  0.000  0.000  0.000  0.000  0.000  0.000  0.000  0.000  0.000
   21  0.000  0.000  0.000  0.000  0.001  0.001  0.000  0.000  0.000  0.000  0.000  0.001  0.000  0.001  0.001  0.000  0.005
   22  0.001  0.000  0.000  0.002  0.006  0.007  0.028  0.000  0.012  0.007  0.029  0.003  0.001  0.016  0.018  0.072  0.203
   23  0.000  0.000  0.001  0.000  0.001  0.004  0.009  0.000  0.006  0.001  0.002  0.001  0.000  0.001  0.001  0.000  0.027
   24  0.002  0.000  0.001  0.001  0.000  0.013  0.003  0.014  0.032  0.016  0.018  0.006  0.001  0.018  0.003  0.038  0.166
   25  0.000  0.000  0.000  0.000  0.000  0.000  0.000  0.000  0.000  0.000  0.000  0.000  0.000  0.000  0.000  0.000  0.000
   26  0.000  0.000  0.000  0.000  0.000  0.000  0.000  0.000  0.000  0.000  0.000  0.000  0.000  0.000  0.000  0.000  0.001
   27  0.000  0.000  0.000  0.000  0.000  0.000  0.000  0.000  0.000  0.000  0.000  0.001  0.000  0.001  0.000  0.001  0.004
   28  0.000  0.000  0.000  0.000  0.000  0.000  0.000  0.000  0.000  0.000  0.000  0.000  0.000  0.000  0.000  0.000  0.002
tot    0.005  0.024  0.019  0.114  0.010  0.026  0.045  0.017  0.064  0.025  0.049  0.011  0.002  0.036  0.022  0.112  0.582
```

In LAK+U, on a 7×3×2 mesh, the highest filled level is at 6.2734 eV. The settings and the last cycles are below, and then, as a sample of VASP's projections, those of the highest filled band of spin up at the first k-point. The atoms are 6 P, 14 Cl, 8 Np, in that order.

```
ENCUT = 500
ISMEAR = 0
SIGMA = 0.03
ISPIN = 2
LDAU = True
LDAUL = -1 -1 3
LDAUU = 0.0 0.0 2.2
METAGGA = LAK
LORBIT = 1
RWIGS = 1.1 1.1 1.45

       N       E                     dE             d eps       ncg     rms          rms(c)
DAV:  46     0.307768029245E+03   -0.35552E-03   -0.65493E-04 17664   0.895E-02    0.528E-02
DAV:  47     0.307768011229E+03   -0.18017E-04   -0.93339E-05 12936   0.356E-02
   1 F= 0.30776801E+03 E0= 0.30776801E+03  d E =-.137409E-24  mag=     0.0035

band   124 # energy    6.26474572 # occ.  1.00000000
ion      s     py     pz     px    dxy    dyz    dz2    dxz  x2-y2  fy3x2   fxyz   fyz2    fz3   fxz2   fzx2    fx3    tot
    1  0.000  0.004  0.001  0.015  0.000  0.000  0.001  0.000  0.000  0.000  0.000  0.000  0.000  0.000  0.000  0.000  0.023
    2  0.000  0.001  0.001  0.015  0.000  0.000  0.002  0.001  0.008  0.000  0.000  0.000  0.000  0.000  0.000  0.000  0.029
    3  0.000  0.006  0.000  0.074  0.000  0.001  0.001  0.000  0.002  0.000  0.000  0.000  0.000  0.000  0.000  0.000  0.084
    4  0.000  0.000  0.000  0.003  0.000  0.000  0.000  0.000  0.000  0.000  0.000  0.000  0.000  0.000  0.000  0.000  0.003
    5  0.000  0.000  0.000  0.005  0.000  0.000  0.000  0.000  0.000  0.000  0.000  0.000  0.000  0.000  0.000  0.000  0.006
    6  0.000  0.000  0.000  0.007  0.000  0.000  0.000  0.000  0.000  0.000  0.000  0.000  0.000  0.000  0.000  0.000  0.007
    7  0.000  0.000  0.000  0.000  0.000  0.000  0.000  0.000  0.000  0.000  0.000  0.000  0.000  0.000  0.000  0.000  0.001
    8  0.000  0.000  0.000  0.000  0.000  0.000  0.000  0.000  0.000  0.000  0.000  0.000  0.000  0.000  0.000  0.000  0.001
    9  0.000  0.000  0.000  0.000  0.000  0.000  0.000  0.000  0.000  0.000  0.000  0.000  0.000  0.000  0.000  0.000  0.000
   10  0.000  0.001  0.001  0.001  0.000  0.000  0.000  0.000  0.000  0.000  0.000  0.000  0.000  0.000  0.000  0.000  0.003
   11  0.000  0.003  0.001  0.003  0.000  0.000  0.000  0.000  0.001  0.000  0.000  0.000  0.000  0.000  0.000  0.000  0.009
   12  0.000  0.000  0.000  0.005  0.000  0.000  0.000  0.000  0.000  0.000  0.000  0.000  0.000  0.000  0.000  0.000  0.005
   13  0.000  0.000  0.000  0.001  0.000  0.000  0.000  0.000  0.000  0.000  0.000  0.000  0.000  0.000  0.000  0.000  0.002
   14  0.000  0.000  0.001  0.001  0.000  0.000  0.000  0.000  0.000  0.000  0.000  0.000  0.000  0.000  0.000  0.000  0.002
   15  0.000  0.000  0.000  0.000  0.000  0.000  0.000  0.000  0.000  0.000  0.000  0.000  0.000  0.000  0.000  0.000  0.000
   16  0.000  0.003  0.008  0.005  0.000  0.000  0.000  0.000  0.000  0.000  0.000  0.000  0.000  0.000  0.000  0.000  0.017
   17  0.000  0.000  0.000  0.000  0.000  0.000  0.000  0.000  0.000  0.000  0.000  0.000  0.000  0.000  0.000  0.000  0.001
   18  0.000  0.000  0.000  0.000  0.000  0.000  0.000  0.000  0.000  0.000  0.000  0.000  0.000  0.000  0.000  0.000  0.000
   19  0.000  0.000  0.000  0.001  0.000  0.000  0.000  0.000  0.000  0.000  0.000  0.000  0.000  0.000  0.000  0.000  0.001
   20  0.000  0.000  0.000  0.000  0.000  0.000  0.000  0.000  0.000  0.000  0.000  0.000  0.000  0.000  0.000  0.000  0.000
   21  0.000  0.000  0.000  0.000  0.001  0.000  0.000  0.000  0.000  0.000  0.000  0.000  0.001  0.000  0.000  0.001  0.004
   22  0.001  0.000  0.001  0.002  0.006  0.007  0.026  0.001  0.011  0.015  0.015  0.006  0.003  0.003  0.009  0.052  0.155
   23  0.001  0.000  0.001  0.000  0.002  0.003  0.008  0.000  0.005  0.001  0.003  0.001  0.000  0.001  0.001  0.001  0.029
   24  0.002  0.000  0.001  0.001  0.001  0.013  0.003  0.015  0.030  0.007  0.014  0.007  0.003  0.013  0.003  0.038  0.150
   25  0.000  0.000  0.000  0.000  0.000  0.000  0.000  0.000  0.000  0.000  0.000  0.000  0.000  0.000  0.000  0.000  0.000
   26  0.000  0.000  0.000  0.000  0.000  0.000  0.001  0.000  0.000  0.000  0.000  0.000  0.000  0.000  0.000  0.000  0.002
   27  0.000  0.000  0.000  0.000  0.001  0.000  0.001  0.000  0.000  0.000  0.000  0.001  0.000  0.001  0.000  0.003  0.007
   28  0.000  0.000  0.000  0.000  0.000  0.000  0.000  0.001  0.001  0.000  0.000  0.000  0.000  0.001  0.000  0.001  0.004
tot    0.004  0.021  0.017  0.140  0.012  0.025  0.044  0.019  0.060  0.023  0.032  0.015  0.007  0.019  0.014  0.094  0.547
```

The filled states of r²SCAN+U, per eV and atom, summed from VASP's projections with a Gaussian of standard deviation 0.15 eV, and the two spectra in barns per eV and atom, are below. Rows with next to no filled states are left out.

| Binding energy (eV) | P s | P p | P d | Cl s | Cl p | Np s | Np p | Np d | Np f | At 1.5 keV | At 6 keV |
| --- | --- | --- | --- | --- | --- | --- | --- | --- | --- | --- | --- |
| -0.4 | 0.000 | 0.000 | 0.000 | 0.000 | 0.000 | 0.000 | 0.000 | 0.000 | 0.000 | 18.5 | 0.329 |
| -0.2 | 0.000 | 0.004 | 0.000 | 0.000 | 0.001 | 0.000 | 0.000 | 0.003 | 0.007 | 56.5 | 1.01 |
| 0.0 | 0.000 | 0.017 | 0.001 | 0.000 | 0.004 | 0.000 | 0.001 | 0.011 | 0.022 | 113 | 1.99 |
| 0.2 | 0.000 | 0.024 | 0.001 | 0.000 | 0.005 | 0.000 | 0.001 | 0.013 | 0.023 | 202 | 3.32 |
| 0.4 | 0.000 | 0.026 | 0.001 | 0.000 | 0.006 | 0.000 | 0.001 | 0.011 | 0.048 | 437 | 6.52 |
| 0.6 | 0.001 | 0.036 | 0.002 | 0.000 | 0.013 | 0.000 | 0.001 | 0.013 | 0.137 | 1020 | 14.5 |
| 0.8 | 0.001 | 0.062 | 0.003 | 0.000 | 0.030 | 0.001 | 0.002 | 0.021 | 0.351 | 2140 | 29.5 |
| 1.0 | 0.001 | 0.077 | 0.003 | 0.001 | 0.045 | 0.001 | 0.003 | 0.024 | 0.752 | 3610 | 49.3 |
| 1.2 | 0.002 | 0.071 | 0.003 | 0.001 | 0.052 | 0.001 | 0.004 | 0.022 | 1.174 | 4620 | 62.7 |
| 1.4 | 0.002 | 0.084 | 0.003 | 0.001 | 0.056 | 0.001 | 0.004 | 0.024 | 0.991 | 4400 | 60 |
| 1.6 | 0.003 | 0.114 | 0.004 | 0.001 | 0.061 | 0.001 | 0.005 | 0.028 | 0.629 | 3320 | 45.7 |
| 1.8 | 0.002 | 0.106 | 0.004 | 0.001 | 0.046 | 0.001 | 0.005 | 0.024 | 0.387 | 2190 | 30.7 |
| 2.0 | 0.001 | 0.078 | 0.003 | 0.000 | 0.029 | 0.001 | 0.005 | 0.019 | 0.223 | 1390 | 20.1 |
| 2.2 | 0.001 | 0.063 | 0.003 | 0.000 | 0.027 | 0.001 | 0.006 | 0.016 | 0.165 | 935 | 13.8 |
| 2.4 | 0.000 | 0.033 | 0.001 | 0.000 | 0.020 | 0.001 | 0.004 | 0.009 | 0.127 | 652 | 9.69 |
| 2.6 | 0.000 | 0.012 | 0.000 | 0.000 | 0.051 | 0.000 | 0.002 | 0.003 | 0.067 | 452 | 6.71 |
| 2.8 | 0.001 | 0.019 | 0.001 | 0.001 | 0.224 | 0.000 | 0.003 | 0.006 | 0.029 | 370 | 5.76 |
| 3.0 | 0.003 | 0.049 | 0.002 | 0.001 | 0.376 | 0.000 | 0.009 | 0.012 | 0.030 | 406 | 6.9 |
| 3.2 | 0.005 | 0.069 | 0.003 | 0.001 | 0.421 | 0.001 | 0.015 | 0.014 | 0.036 | 495 | 8.92 |
| 3.4 | 0.007 | 0.067 | 0.002 | 0.002 | 0.577 | 0.001 | 0.018 | 0.019 | 0.041 | 593 | 11 |
| 3.6 | 0.009 | 0.072 | 0.002 | 0.003 | 0.711 | 0.002 | 0.020 | 0.025 | 0.042 | 668 | 12.5 |
| 3.8 | 0.011 | 0.078 | 0.002 | 0.003 | 0.728 | 0.002 | 0.020 | 0.033 | 0.043 | 687 | 13 |
| 4.0 | 0.009 | 0.062 | 0.002 | 0.003 | 0.668 | 0.003 | 0.017 | 0.035 | 0.037 | 653 | 12.5 |
| 4.2 | 0.007 | 0.050 | 0.002 | 0.003 | 0.614 | 0.004 | 0.015 | 0.035 | 0.027 | 610 | 12 |
| 4.4 | 0.008 | 0.050 | 0.001 | 0.003 | 0.678 | 0.005 | 0.016 | 0.040 | 0.025 | 587 | 11.8 |
| 4.6 | 0.007 | 0.044 | 0.001 | 0.003 | 0.664 | 0.005 | 0.017 | 0.040 | 0.023 | 551 | 11.4 |
| 4.8 | 0.006 | 0.038 | 0.001 | 0.002 | 0.542 | 0.006 | 0.015 | 0.032 | 0.017 | 480 | 10.2 |
| 5.0 | 0.005 | 0.039 | 0.001 | 0.002 | 0.436 | 0.006 | 0.013 | 0.027 | 0.012 | 398 | 8.74 |
| 5.2 | 0.005 | 0.037 | 0.001 | 0.002 | 0.366 | 0.006 | 0.011 | 0.024 | 0.009 | 329 | 7.41 |
| 5.4 | 0.004 | 0.032 | 0.001 | 0.002 | 0.309 | 0.006 | 0.007 | 0.021 | 0.005 | 277 | 6.35 |
| 5.6 | 0.003 | 0.033 | 0.001 | 0.003 | 0.301 | 0.010 | 0.005 | 0.020 | 0.004 | 233 | 5.43 |
| 5.8 | 0.002 | 0.026 | 0.000 | 0.003 | 0.232 | 0.011 | 0.003 | 0.013 | 0.003 | 176 | 4.16 |
| 6.0 | 0.001 | 0.009 | 0.000 | 0.002 | 0.106 | 0.005 | 0.001 | 0.006 | 0.001 | 103 | 2.48 |
| 6.2 | 0.000 | 0.001 | 0.000 | 0.001 | 0.027 | 0.001 | 0.000 | 0.002 | 0.000 | 43.4 | 1.06 |
| 6.4 | 0.000 | 0.000 | 0.000 | 0.000 | 0.003 | 0.000 | 0.000 | 0.000 | 0.000 | 12.6 | 0.309 |
| 7.6 | 0.010 | 0.001 | 0.000 | 0.000 | 0.000 | 0.000 | 0.000 | 0.000 | 0.000 | 42.8 | 1.49 |
| 7.8 | 0.077 | 0.007 | 0.000 | 0.000 | 0.003 | 0.001 | 0.003 | 0.003 | 0.001 | 98.7 | 3.44 |
| 8.0 | 0.148 | 0.013 | 0.001 | 0.001 | 0.005 | 0.001 | 0.005 | 0.006 | 0.002 | 130 | 4.58 |
| 8.2 | 0.077 | 0.007 | 0.001 | 0.000 | 0.003 | 0.001 | 0.003 | 0.003 | 0.001 | 99.1 | 3.5 |
| 8.4 | 0.010 | 0.001 | 0.000 | 0.000 | 0.000 | 0.000 | 0.000 | 0.000 | 0.000 | 43.3 | 1.53 |
| 10.2 | 0.007 | 0.001 | 0.000 | 0.000 | 0.000 | 0.000 | 0.001 | 0.000 | 0.000 | 48.7 | 1.87 |
| 10.4 | 0.085 | 0.014 | 0.001 | 0.000 | 0.000 | 0.001 | 0.007 | 0.003 | 0.001 | 114 | 4.39 |
| 10.6 | 0.169 | 0.028 | 0.003 | 0.001 | 0.001 | 0.001 | 0.014 | 0.005 | 0.001 | 145 | 5.58 |
| 10.8 | 0.058 | 0.009 | 0.001 | 0.000 | 0.000 | 0.001 | 0.005 | 0.002 | 0.000 | 99.8 | 3.84 |
| 11.0 | 0.003 | 0.001 | 0.000 | 0.000 | 0.000 | 0.000 | 0.000 | 0.000 | 0.000 | 37.1 | 1.43 |
| 12.6 | 0.002 | 0.000 | 0.000 | 0.000 | 0.000 | 0.000 | 0.000 | 0.000 | 0.000 | 26.9 | 1.21 |
| 12.8 | 0.030 | 0.003 | 0.000 | 0.001 | 0.000 | 0.000 | 0.006 | 0.001 | 0.000 | 84.8 | 3.81 |
| 13.0 | 0.127 | 0.011 | 0.002 | 0.003 | 0.000 | 0.001 | 0.023 | 0.002 | 0.000 | 153 | 6.86 |
| 13.2 | 0.139 | 0.012 | 0.002 | 0.003 | 0.000 | 0.001 | 0.025 | 0.002 | 0.000 | 157 | 7.03 |
| 13.4 | 0.035 | 0.003 | 0.000 | 0.001 | 0.000 | 0.000 | 0.006 | 0.000 | 0.000 | 91.1 | 4.08 |
| 13.6 | 0.002 | 0.000 | 0.000 | 0.000 | 0.000 | 0.000 | 0.000 | 0.000 | 0.000 | 29.8 | 1.33 |
| 15.0 | 0.000 | 0.000 | 0.000 | 0.002 | 0.000 | 0.000 | 0.000 | 0.000 | 0.000 | 67.9 | 2.79 |
| 15.2 | 0.000 | 0.000 | 0.000 | 0.065 | 0.000 | 0.000 | 0.010 | 0.000 | 0.000 | 235 | 9.63 |
| 15.4 | 0.001 | 0.000 | 0.000 | 0.365 | 0.000 | 0.001 | 0.048 | 0.002 | 0.000 | 463 | 19 |
| 15.6 | 0.001 | 0.000 | 0.000 | 0.440 | 0.000 | 0.001 | 0.054 | 0.002 | 0.001 | 574 | 23.6 |
| 15.8 | 0.001 | 0.000 | 0.000 | 0.209 | 0.000 | 0.000 | 0.033 | 0.001 | 0.000 | 619 | 25.7 |
| 16.0 | 0.001 | 0.000 | 0.000 | 0.460 | 0.000 | 0.001 | 0.079 | 0.002 | 0.000 | 797 | 33.1 |
| 16.2 | 0.002 | 0.000 | 0.000 | 0.749 | 0.000 | 0.001 | 0.099 | 0.003 | 0.001 | 954 | 39.1 |
| 16.4 | 0.001 | 0.000 | 0.000 | 0.570 | 0.000 | 0.001 | 0.059 | 0.003 | 0.001 | 850 | 34.4 |
| 16.6 | 0.000 | 0.000 | 0.000 | 0.329 | 0.000 | 0.001 | 0.030 | 0.002 | 0.000 | 573 | 22.9 |
| 16.8 | 0.000 | 0.000 | 0.000 | 0.162 | 0.000 | 0.001 | 0.014 | 0.001 | 0.000 | 310 | 12.3 |
| 17.0 | 0.000 | 0.000 | 0.000 | 0.054 | 0.000 | 0.000 | 0.004 | 0.000 | 0.000 | 135 | 5.34 |
| 17.2 | 0.000 | 0.000 | 0.000 | 0.008 | 0.000 | 0.000 | 0.001 | 0.000 | 0.000 | 44 | 1.74 |
| 17.8 | 0.000 | 0.000 | 0.000 | 0.000 | 0.000 | 0.000 | 0.013 | 0.000 | 0.000 | 97.1 | 7.43 |
| 18.0 | 0.000 | 0.000 | 0.000 | 0.001 | 0.000 | 0.000 | 0.130 | 0.000 | 0.000 | 291 | 22.3 |
| 18.2 | 0.001 | 0.001 | 0.000 | 0.005 | 0.001 | 0.000 | 0.399 | 0.000 | 0.000 | 583 | 44.3 |
| 18.4 | 0.002 | 0.001 | 0.000 | 0.020 | 0.002 | 0.000 | 0.609 | 0.000 | 0.000 | 834 | 62.9 |
| 18.6 | 0.003 | 0.001 | 0.000 | 0.039 | 0.003 | 0.000 | 0.662 | 0.000 | 0.000 | 904 | 67.6 |
| 18.8 | 0.003 | 0.001 | 0.000 | 0.040 | 0.002 | 0.000 | 0.465 | 0.000 | 0.000 | 804 | 59.6 |
| 19.0 | 0.003 | 0.001 | 0.000 | 0.032 | 0.002 | 0.000 | 0.399 | 0.000 | 0.000 | 661 | 48.9 |
| 19.2 | 0.002 | 0.000 | 0.000 | 0.027 | 0.002 | 0.000 | 0.337 | 0.000 | 0.000 | 532 | 39.3 |
| 19.4 | 0.000 | 0.000 | 0.000 | 0.020 | 0.001 | 0.000 | 0.205 | 0.000 | 0.000 | 459 | 34.1 |
| 19.6 | 0.000 | 0.000 | 0.000 | 0.011 | 0.001 | 0.000 | 0.248 | 0.000 | 0.000 | 556 | 41.9 |
| 19.8 | 0.001 | 0.001 | 0.000 | 0.013 | 0.002 | 0.000 | 0.548 | 0.000 | 0.000 | 826 | 62.7 |
| 20.0 | 0.002 | 0.001 | 0.000 | 0.021 | 0.003 | 0.000 | 0.825 | 0.000 | 0.000 | 1050 | 79.5 |
| 20.2 | 0.004 | 0.001 | 0.000 | 0.022 | 0.002 | 0.000 | 0.736 | 0.000 | 0.000 | 1010 | 76.7 |
| 20.4 | 0.003 | 0.001 | 0.000 | 0.014 | 0.001 | 0.000 | 0.439 | 0.000 | 0.000 | 802 | 60.8 |
| 20.6 | 0.001 | 0.000 | 0.000 | 0.010 | 0.001 | 0.000 | 0.396 | 0.000 | 0.000 | 610 | 46.3 |
| 20.8 | 0.000 | 0.000 | 0.000 | 0.010 | 0.001 | 0.000 | 0.315 | 0.000 | 0.000 | 443 | 33.5 |
| 21.0 | 0.000 | 0.000 | 0.000 | 0.007 | 0.001 | 0.000 | 0.134 | 0.000 | 0.000 | 265 | 20 |
| 21.2 | 0.000 | 0.000 | 0.000 | 0.004 | 0.000 | 0.000 | 0.058 | 0.000 | 0.000 | 126 | 9.43 |
| 21.4 | 0.000 | 0.000 | 0.000 | 0.001 | 0.000 | 0.000 | 0.014 | 0.000 | 0.000 | 47.3 | 3.52 |
| 21.6 | 0.000 | 0.000 | 0.000 | 0.000 | 0.000 | 0.000 | 0.001 | 0.000 | 0.000 | 12.9 | 0.955 |

The peaks at 1.5 keV are below. A peak's place in LAK is the energy that has the same share of the electrons above it.

| Phase | Binding energy (eV) | In LAK (eV) | Height (b/eV per atom) | Made of |
| --- | --- | --- | --- | --- |
| S3 | 1.3 ± 0.1 | 1.4 | 4670 | Np f 98% |
| S3 | 3.8 ± <0.1 | 3.8 | 687 | Cl p 53%, Np f 28% |
| S3 | 8.0 ± 0.1 | 8.1 | 130 | P s 79% |
| S3 | 10.6 ± 0.1 | 10.7 | 145 | P s 75%, Np p 14% |
| S3 | 13.1 ± 0.1 | 13.2 | 166 | P s 65%, Np p 28% |
| S3 | 16.2 ± 0.2 | 16.4 | 954 | Cl s 87%, Np p 12% |
| S3 | 18.6 ± 0.2 | 18.4 | 904 | Np p 94% |
| S3 | 20.1 ± 0.1 | 20.0 | 1060 | Np p 97% |

### NpCl3, a competing phase

In r²SCAN+U, on a 6×4×4 mesh, the highest filled level is at 4.6287 eV. The settings and the last cycles are below, and then, as a sample of VASP's projections, those of the highest filled band of spin up at the first k-point. The atoms are 6 Cl, 2 Np, in that order.

```
ENCUT = 500
ISMEAR = 0
SIGMA = 0.03
ISPIN = 2
LDAU = True
LDAUL = -1 3
LDAUU = 0.0 2.2
METAGGA = R2SCAN
LORBIT = 1
RWIGS = 1.1 1.45

       N       E                     dE             d eps       ncg     rms          rms(c)
DAV:  24    -0.221260561639E+03   -0.15619E-04   -0.69484E-05  3772   0.445E-02    0.290E-03
DAV:  25    -0.221260564617E+03   -0.29788E-05   -0.69366E-06  2792   0.162E-02
   1 F= -.22126056E+03 E0= -.22126056E+03  d E =-.211203E-25  mag=     8.0000

band    40 # energy    4.52786228 # occ.  1.00000000
ion      s     py     pz     px    dxy    dyz    dz2    dxz  x2-y2  fy3x2   fxyz   fyz2    fz3   fxz2   fzx2    fx3    tot
    1  0.000  0.000  0.002  0.000  0.000  0.000  0.000  0.000  0.000  0.000  0.000  0.000  0.000  0.000  0.000  0.000  0.003
    2  0.000  0.000  0.004  0.000  0.000  0.000  0.000  0.000  0.000  0.000  0.000  0.000  0.000  0.000  0.000  0.000  0.004
    3  0.000  0.000  0.002  0.000  0.000  0.000  0.000  0.000  0.000  0.000  0.000  0.000  0.000  0.000  0.000  0.000  0.003
    4  0.000  0.000  0.004  0.000  0.000  0.000  0.000  0.000  0.000  0.000  0.000  0.000  0.000  0.000  0.000  0.000  0.004
    5  0.000  0.000  0.012  0.000  0.000  0.000  0.000  0.000  0.000  0.000  0.000  0.000  0.000  0.000  0.000  0.000  0.012
    6  0.000  0.000  0.012  0.000  0.000  0.000  0.000  0.000  0.000  0.000  0.000  0.000  0.000  0.000  0.000  0.000  0.012
    7  0.000  0.000  0.000  0.000  0.000  0.005  0.000  0.000  0.000  0.000  0.098  0.000  0.000  0.000  0.347  0.000  0.451
    8  0.000  0.000  0.000  0.000  0.000  0.005  0.000  0.000  0.000  0.000  0.098  0.000  0.000  0.000  0.346  0.000  0.450
tot    0.000  0.000  0.037  0.000  0.000  0.011  0.000  0.001  0.000  0.000  0.197  0.000  0.000  0.000  0.693  0.000  0.939
```

In LAK+U, on a 6×4×4 mesh, the highest filled level is at 4.5984 eV. The settings and the last cycles are below, and then, as a sample of VASP's projections, those of the highest filled band of spin up at the first k-point. The atoms are 6 Cl, 2 Np, in that order.

```
ENCUT = 500
ISMEAR = 0
SIGMA = 0.03
ISPIN = 2
LDAU = True
LDAUL = -1 3
LDAUU = 0.0 2.2
METAGGA = LAK
LORBIT = 1
RWIGS = 1.1 1.45

       N       E                     dE             d eps       ncg     rms          rms(c)
DAV:  19     0.780797051874E+02   -0.26261E-04   -0.13708E-05  3288   0.343E-02    0.926E-03
DAV:  20     0.780796974321E+02   -0.77553E-05   -0.16652E-05  2686   0.183E-02
   1 F= 0.78079697E+02 E0= 0.78079697E+02  d E =-.229599E-42  mag=     8.0000

band    40 # energy    4.49770647 # occ.  1.00000000
ion      s     py     pz     px    dxy    dyz    dz2    dxz  x2-y2  fy3x2   fxyz   fyz2    fz3   fxz2   fzx2    fx3    tot
    1  0.000  0.000  0.004  0.000  0.000  0.000  0.000  0.000  0.000  0.000  0.000  0.000  0.000  0.000  0.000  0.000  0.004
    2  0.000  0.000  0.003  0.000  0.000  0.000  0.000  0.000  0.000  0.000  0.000  0.000  0.000  0.000  0.000  0.000  0.003
    3  0.000  0.000  0.004  0.000  0.000  0.000  0.000  0.000  0.000  0.000  0.000  0.000  0.000  0.000  0.000  0.000  0.004
    4  0.000  0.000  0.003  0.000  0.000  0.000  0.000  0.000  0.000  0.000  0.000  0.000  0.000  0.000  0.000  0.000  0.003
    5  0.000  0.000  0.013  0.000  0.000  0.000  0.000  0.000  0.000  0.000  0.000  0.000  0.000  0.000  0.000  0.000  0.013
    6  0.000  0.000  0.013  0.000  0.000  0.000  0.000  0.000  0.000  0.000  0.000  0.000  0.000  0.000  0.000  0.000  0.013
    7  0.000  0.000  0.000  0.000  0.000  0.005  0.000  0.000  0.000  0.000  0.140  0.000  0.000  0.000  0.306  0.000  0.451
    8  0.000  0.000  0.000  0.000  0.000  0.005  0.000  0.000  0.000  0.000  0.140  0.000  0.000  0.000  0.306  0.000  0.451
tot    0.000  0.000  0.038  0.000  0.000  0.010  0.000  0.001  0.000  0.000  0.281  0.000  0.000  0.000  0.611  0.000  0.941
```

The filled states of r²SCAN+U, per eV and atom, summed from VASP's projections with a Gaussian of standard deviation 0.15 eV, and the two spectra in barns per eV and atom, are below. Rows with next to no filled states are left out.

| Binding energy (eV) | Cl s | Cl p | Np s | Np p | Np d | Np f | At 1.5 keV | At 6 keV |
| --- | --- | --- | --- | --- | --- | --- | --- | --- |
| -0.4 | 0.000 | 0.000 | 0.000 | 0.000 | 0.000 | 0.003 | 303 | 4.04 |
| -0.2 | 0.000 | 0.005 | 0.000 | 0.000 | 0.001 | 0.082 | 1190 | 15.8 |
| 0.0 | 0.000 | 0.033 | 0.000 | 0.000 | 0.005 | 0.601 | 2690 | 35.8 |
| 0.2 | 0.001 | 0.052 | 0.000 | 0.001 | 0.007 | 1.055 | 3740 | 49.7 |
| 0.4 | 0.000 | 0.026 | 0.000 | 0.000 | 0.003 | 0.696 | 3660 | 48.5 |
| 0.6 | 0.000 | 0.018 | 0.000 | 0.000 | 0.001 | 0.669 | 3090 | 40.9 |
| 0.8 | 0.000 | 0.016 | 0.000 | 0.000 | 0.000 | 0.458 | 2590 | 34.3 |
| 1.0 | 0.000 | 0.025 | 0.000 | 0.000 | 0.000 | 0.531 | 2140 | 28.4 |
| 1.2 | 0.000 | 0.016 | 0.000 | 0.000 | 0.000 | 0.321 | 1450 | 19.3 |
| 1.4 | 0.000 | 0.035 | 0.000 | 0.001 | 0.000 | 0.047 | 718 | 9.66 |
| 1.6 | 0.001 | 0.268 | 0.000 | 0.004 | 0.003 | 0.007 | 410 | 5.84 |
| 1.8 | 0.002 | 0.725 | 0.000 | 0.009 | 0.009 | 0.020 | 491 | 7.23 |
| 2.0 | 0.003 | 0.993 | 0.001 | 0.010 | 0.017 | 0.033 | 640 | 9.49 |
| 2.2 | 0.004 | 0.933 | 0.001 | 0.009 | 0.020 | 0.034 | 706 | 10.6 |
| 2.4 | 0.005 | 0.949 | 0.001 | 0.010 | 0.023 | 0.034 | 716 | 11 |
| 2.6 | 0.005 | 0.910 | 0.001 | 0.012 | 0.023 | 0.034 | 708 | 11.2 |
| 2.8 | 0.004 | 0.847 | 0.001 | 0.013 | 0.027 | 0.035 | 697 | 11.4 |
| 3.0 | 0.004 | 0.836 | 0.001 | 0.013 | 0.030 | 0.038 | 681 | 11.4 |
| 3.2 | 0.003 | 0.773 | 0.002 | 0.012 | 0.030 | 0.036 | 644 | 11.1 |
| 3.4 | 0.004 | 0.710 | 0.003 | 0.012 | 0.029 | 0.028 | 591 | 10.6 |
| 3.6 | 0.005 | 0.637 | 0.003 | 0.014 | 0.026 | 0.021 | 549 | 10.5 |
| 3.8 | 0.005 | 0.650 | 0.003 | 0.018 | 0.029 | 0.018 | 533 | 10.8 |
| 4.0 | 0.006 | 0.711 | 0.004 | 0.022 | 0.034 | 0.016 | 518 | 11 |
| 4.2 | 0.006 | 0.606 | 0.004 | 0.019 | 0.031 | 0.011 | 465 | 10.1 |
| 4.4 | 0.004 | 0.483 | 0.004 | 0.013 | 0.026 | 0.006 | 399 | 8.77 |
| 4.6 | 0.005 | 0.491 | 0.006 | 0.010 | 0.030 | 0.004 | 353 | 7.78 |
| 4.8 | 0.005 | 0.457 | 0.011 | 0.007 | 0.025 | 0.003 | 306 | 6.77 |
| 5.0 | 0.005 | 0.345 | 0.013 | 0.003 | 0.013 | 0.003 | 229 | 5.07 |
| 5.2 | 0.002 | 0.151 | 0.007 | 0.001 | 0.005 | 0.002 | 130 | 2.89 |
| 5.4 | 0.000 | 0.025 | 0.001 | 0.000 | 0.001 | 0.000 | 51.3 | 1.14 |
| 5.6 | 0.000 | 0.001 | 0.000 | 0.000 | 0.000 | 0.000 | 12.9 | 0.287 |
| 14.2 | 0.001 | 0.000 | 0.000 | 0.000 | 0.000 | 0.000 | 41.7 | 1.87 |
| 14.4 | 0.024 | 0.000 | 0.000 | 0.007 | 0.000 | 0.000 | 197 | 8.63 |
| 14.6 | 0.208 | 0.000 | 0.000 | 0.056 | 0.000 | 0.000 | 607 | 25.8 |
| 14.8 | 0.707 | 0.001 | 0.000 | 0.129 | 0.002 | 0.001 | 1280 | 52.7 |
| 15.0 | 1.437 | 0.001 | 0.001 | 0.153 | 0.005 | 0.002 | 1870 | 75 |
| 15.2 | 1.530 | 0.002 | 0.001 | 0.106 | 0.007 | 0.002 | 1890 | 74.1 |
| 15.4 | 0.789 | 0.002 | 0.002 | 0.050 | 0.003 | 0.001 | 1320 | 51.2 |
| 15.6 | 0.265 | 0.001 | 0.001 | 0.025 | 0.001 | 0.000 | 680 | 26.6 |
| 15.8 | 0.145 | 0.001 | 0.001 | 0.015 | 0.000 | 0.000 | 313 | 12.4 |
| 16.0 | 0.079 | 0.000 | 0.001 | 0.006 | 0.000 | 0.000 | 148 | 5.86 |
| 16.2 | 0.027 | 0.000 | 0.000 | 0.001 | 0.000 | 0.000 | 63.8 | 2.5 |
| 16.4 | 0.004 | 0.000 | 0.000 | 0.000 | 0.000 | 0.000 | 20.9 | 0.807 |
| 17.2 | 0.000 | 0.000 | 0.000 | 0.002 | 0.000 | 0.000 | 85.4 | 6.49 |
| 17.4 | 0.002 | 0.001 | 0.000 | 0.078 | 0.000 | 0.000 | 325 | 24.6 |
| 17.6 | 0.014 | 0.003 | 0.000 | 0.518 | 0.000 | 0.000 | 721 | 54.5 |
| 17.8 | 0.036 | 0.006 | 0.000 | 0.840 | 0.000 | 0.000 | 993 | 74.4 |
| 18.0 | 0.056 | 0.004 | 0.000 | 0.587 | 0.000 | 0.000 | 950 | 70.2 |
| 18.2 | 0.065 | 0.003 | 0.000 | 0.418 | 0.000 | 0.000 | 737 | 53.5 |
| 18.4 | 0.051 | 0.002 | 0.000 | 0.297 | 0.000 | 0.000 | 498 | 35.7 |
| 18.6 | 0.022 | 0.001 | 0.000 | 0.123 | 0.000 | 0.000 | 285 | 20.4 |
| 18.8 | 0.003 | 0.000 | 0.000 | 0.019 | 0.000 | 0.000 | 222 | 16.5 |
| 19.0 | 0.001 | 0.001 | 0.000 | 0.117 | 0.000 | 0.000 | 486 | 37 |
| 19.2 | 0.010 | 0.003 | 0.000 | 0.761 | 0.000 | 0.000 | 1000 | 76.6 |
| 19.4 | 0.029 | 0.005 | 0.000 | 1.163 | 0.000 | 0.000 | 1300 | 98.8 |
| 19.6 | 0.038 | 0.003 | 0.000 | 0.742 | 0.000 | 0.000 | 1080 | 81.3 |
| 19.8 | 0.020 | 0.001 | 0.000 | 0.288 | 0.000 | 0.000 | 592 | 44.5 |
| 20.0 | 0.003 | 0.000 | 0.000 | 0.041 | 0.000 | 0.000 | 217 | 16.2 |
| 20.2 | 0.000 | 0.000 | 0.000 | 0.001 | 0.000 | 0.000 | 50.9 | 3.8 |

The peaks at 1.5 keV are below. A peak's place in LAK is the energy that has the same share of the electrons above it.

| Phase | Binding energy (eV) | In LAK (eV) | Height (b/eV per atom) | Made of |
| --- | --- | --- | --- | --- |
| NpCl3 | 0.3 ± <0.1 | 0.3 | 3820 | Np f 99% |
| NpCl3 | 2.4 ± <0.1 | 2.4 | 716 | Cl p 68%, Np f 23% |
| NpCl3 | 15.1 ± 0.1 | 15.2 | 1970 | Cl s 90% |
| NpCl3 | 17.9 ± 0.3 | 17.6 | 1010 | Np p 94% |
| NpCl3 | 19.4 ± 0.1 | 19.3 | 1300 | Np p 97% |

### NpP2, a competing phase

In r²SCAN, on a 7×7×5 mesh, the Fermi level is at 10.0607 eV. The settings and the last cycles are below, and then, as a sample of VASP's projections, those of the highest filled band of spin up at the first k-point. The atoms are 8 P, 4 Np, in that order.

```
ENCUT = 500
ISMEAR = 0
SIGMA = 0.1
ISPIN = 2
METAGGA = R2SCAN
LORBIT = 1
RWIGS = 1.1 1.45

       N       E                     dE             d eps       ncg     rms          rms(c)
DAV:  29    -0.416075729528E+03   -0.31923E-04   -0.26315E-04 33873   0.142E-01    0.443E-02
DAV:  30    -0.416075738631E+03   -0.91032E-05   -0.75187E-05 22794   0.445E-02
   1 F= -.41607574E+03 E0= -.41605989E+03  d E =-.316883E-01  mag=    11.6844

band    56 # energy   10.01854210 # occ.  0.72443828
ion      s     py     pz     px    dxy    dyz    dz2    dxz  x2-y2  fy3x2   fxyz   fyz2    fz3   fxz2   fzx2    fx3    tot
    1  0.000  0.013  0.000  0.013  0.000  0.000  0.000  0.000  0.000  0.000  0.000  0.000  0.000  0.000  0.000  0.000  0.026
    2  0.000  0.011  0.000  0.022  0.000  0.000  0.000  0.000  0.000  0.000  0.000  0.000  0.000  0.000  0.000  0.000  0.033
    3  0.000  0.000  0.000  0.000  0.000  0.000  0.000  0.000  0.000  0.000  0.000  0.000  0.000  0.000  0.000  0.000  0.001
    4  0.000  0.001  0.000  0.001  0.000  0.000  0.000  0.000  0.000  0.000  0.000  0.000  0.000  0.000  0.000  0.000  0.001
    5  0.000  0.001  0.000  0.001  0.000  0.000  0.000  0.000  0.000  0.000  0.000  0.000  0.000  0.000  0.000  0.000  0.001
    6  0.000  0.000  0.000  0.000  0.000  0.000  0.000  0.000  0.000  0.000  0.000  0.000  0.000  0.000  0.000  0.000  0.001
    7  0.000  0.025  0.000  0.025  0.000  0.000  0.000  0.000  0.000  0.000  0.000  0.000  0.000  0.000  0.000  0.000  0.050
    8  0.000  0.022  0.000  0.011  0.000  0.000  0.000  0.000  0.000  0.000  0.000  0.000  0.000  0.000  0.000  0.000  0.033
    9  0.000  0.002  0.000  0.002  0.000  0.000  0.000  0.000  0.000  0.089  0.000  0.023  0.000  0.023  0.000  0.089  0.229
   10  0.000  0.002  0.000  0.002  0.000  0.004  0.000  0.004  0.000  0.051  0.000  0.015  0.000  0.015  0.000  0.051  0.143
   11  0.000  0.004  0.000  0.002  0.000  0.000  0.000  0.002  0.000  0.081  0.000  0.000  0.000  0.000  0.000  0.062  0.153
   12  0.000  0.002  0.000  0.004  0.000  0.002  0.000  0.000  0.000  0.062  0.000  0.000  0.000  0.000  0.000  0.081  0.153
tot    0.000  0.083  0.000  0.083  0.000  0.007  0.000  0.007  0.000  0.284  0.000  0.039  0.000  0.039  0.000  0.284  0.825
```

In LAK, on a 7×7×5 mesh, the Fermi level is at 10.1765 eV. The settings and the last cycles are below, and then, as a sample of VASP's projections, those of the highest filled band of spin up at the first k-point. The atoms are 8 P, 4 Np, in that order.

```
ENCUT = 500
ISMEAR = 0
SIGMA = 0.1
ISPIN = 2
METAGGA = LAK
LORBIT = 1
RWIGS = 1.1 1.45

       N       E                     dE             d eps       ncg     rms          rms(c)
DAV:  27     0.147480851850E+03   -0.22247E-04   -0.50113E-05 22497   0.418E-02    0.138E-02
DAV:  28     0.147480845283E+03   -0.65668E-05   -0.26854E-05 19497   0.250E-02
   1 F= 0.14748085E+03 E0= 0.14749922E+03  d E =-.367406E-01  mag=    12.3885

band    56 # energy   10.13479053 # occ.  0.72226371
ion      s     py     pz     px    dxy    dyz    dz2    dxz  x2-y2  fy3x2   fxyz   fyz2    fz3   fxz2   fzx2    fx3    tot
    1  0.000  0.026  0.000  0.026  0.000  0.000  0.000  0.000  0.000  0.000  0.000  0.000  0.000  0.000  0.000  0.000  0.052
    2  0.000  0.014  0.000  0.015  0.000  0.000  0.000  0.000  0.000  0.000  0.000  0.000  0.000  0.000  0.000  0.000  0.029
    3  0.000  0.000  0.000  0.000  0.000  0.000  0.000  0.000  0.000  0.000  0.000  0.000  0.000  0.000  0.000  0.000  0.001
    4  0.000  0.001  0.000  0.001  0.000  0.000  0.000  0.000  0.000  0.000  0.000  0.000  0.000  0.000  0.000  0.000  0.001
    5  0.000  0.001  0.000  0.001  0.000  0.000  0.000  0.000  0.000  0.000  0.000  0.000  0.000  0.000  0.000  0.000  0.001
    6  0.000  0.000  0.000  0.000  0.000  0.000  0.000  0.000  0.000  0.000  0.000  0.000  0.000  0.000  0.000  0.000  0.001
    7  0.000  0.006  0.000  0.006  0.000  0.000  0.000  0.000  0.000  0.000  0.000  0.000  0.000  0.000  0.000  0.000  0.012
    8  0.000  0.015  0.000  0.014  0.000  0.000  0.000  0.000  0.000  0.000  0.000  0.000  0.000  0.000  0.000  0.000  0.029
    9  0.000  0.002  0.000  0.002  0.000  0.000  0.000  0.000  0.000  0.086  0.000  0.003  0.000  0.003  0.000  0.086  0.185
   10  0.000  0.001  0.000  0.001  0.000  0.004  0.000  0.004  0.000  0.062  0.000  0.002  0.000  0.002  0.000  0.062  0.137
   11  0.000  0.002  0.000  0.003  0.000  0.000  0.000  0.003  0.000  0.082  0.000  0.047  0.000  0.018  0.000  0.039  0.195
   12  0.000  0.003  0.000  0.002  0.000  0.003  0.000  0.000  0.000  0.039  0.000  0.018  0.000  0.047  0.000  0.082  0.195
tot    0.000  0.071  0.000  0.071  0.000  0.008  0.000  0.008  0.000  0.269  0.000  0.071  0.000  0.071  0.000  0.269  0.838
```

The filled states of r²SCAN, per eV and atom, summed from VASP's projections with a Gaussian of standard deviation 0.15 eV, and the two spectra in barns per eV and atom, are below. Rows with next to no filled states are left out.

| Binding energy (eV) | P s | P p | P d | Np s | Np p | Np d | Np f | At 1.5 keV | At 6 keV |
| --- | --- | --- | --- | --- | --- | --- | --- | --- | --- |
| -0.4 | 0.000 | 0.001 | 0.000 | 0.000 | 0.000 | 0.000 | 0.002 | 89.3 | 1.29 |
| -0.2 | 0.001 | 0.009 | 0.001 | 0.000 | 0.001 | 0.002 | 0.030 | 326 | 4.68 |
| 0.0 | 0.002 | 0.042 | 0.003 | 0.001 | 0.003 | 0.007 | 0.132 | 835 | 11.9 |
| 0.2 | 0.004 | 0.076 | 0.005 | 0.001 | 0.005 | 0.014 | 0.289 | 1670 | 23.7 |
| 0.4 | 0.005 | 0.122 | 0.006 | 0.001 | 0.008 | 0.024 | 0.545 | 2780 | 39.2 |
| 0.6 | 0.006 | 0.167 | 0.007 | 0.001 | 0.011 | 0.034 | 0.836 | 3850 | 54.2 |
| 0.8 | 0.006 | 0.189 | 0.008 | 0.002 | 0.013 | 0.039 | 0.999 | 4390 | 61.8 |
| 1.0 | 0.006 | 0.186 | 0.009 | 0.002 | 0.012 | 0.040 | 0.897 | 4120 | 58.3 |
| 1.2 | 0.007 | 0.191 | 0.009 | 0.002 | 0.011 | 0.044 | 0.643 | 3250 | 47.3 |
| 1.4 | 0.008 | 0.229 | 0.008 | 0.001 | 0.015 | 0.058 | 0.371 | 2330 | 36 |
| 1.6 | 0.009 | 0.269 | 0.009 | 0.002 | 0.018 | 0.074 | 0.296 | 1700 | 28.5 |
| 1.8 | 0.009 | 0.259 | 0.008 | 0.002 | 0.018 | 0.079 | 0.205 | 1290 | 23.7 |
| 2.0 | 0.007 | 0.243 | 0.006 | 0.002 | 0.018 | 0.078 | 0.142 | 1020 | 20.5 |
| 2.2 | 0.007 | 0.269 | 0.006 | 0.002 | 0.023 | 0.086 | 0.119 | 847 | 19 |
| 2.4 | 0.008 | 0.295 | 0.007 | 0.003 | 0.027 | 0.095 | 0.091 | 724 | 18 |
| 2.6 | 0.010 | 0.288 | 0.007 | 0.004 | 0.026 | 0.095 | 0.063 | 595 | 16.1 |
| 2.8 | 0.009 | 0.240 | 0.007 | 0.004 | 0.020 | 0.082 | 0.040 | 462 | 13.5 |
| 3.0 | 0.008 | 0.190 | 0.006 | 0.005 | 0.016 | 0.062 | 0.026 | 353 | 10.9 |
| 3.2 | 0.009 | 0.172 | 0.005 | 0.006 | 0.014 | 0.051 | 0.019 | 283 | 9.15 |
| 3.4 | 0.010 | 0.170 | 0.005 | 0.007 | 0.013 | 0.045 | 0.015 | 238 | 7.86 |
| 3.6 | 0.010 | 0.143 | 0.004 | 0.007 | 0.009 | 0.033 | 0.012 | 202 | 6.74 |
| 3.8 | 0.010 | 0.133 | 0.004 | 0.007 | 0.008 | 0.027 | 0.009 | 179 | 5.98 |
| 4.0 | 0.012 | 0.151 | 0.005 | 0.009 | 0.008 | 0.028 | 0.010 | 166 | 5.58 |
| 4.2 | 0.009 | 0.127 | 0.004 | 0.008 | 0.007 | 0.023 | 0.007 | 150 | 5.13 |
| 4.4 | 0.009 | 0.110 | 0.003 | 0.007 | 0.007 | 0.018 | 0.006 | 132 | 4.67 |
| 4.6 | 0.010 | 0.101 | 0.002 | 0.007 | 0.007 | 0.015 | 0.005 | 122 | 4.33 |
| 4.8 | 0.011 | 0.111 | 0.003 | 0.008 | 0.006 | 0.014 | 0.005 | 117 | 4.02 |
| 5.0 | 0.011 | 0.122 | 0.004 | 0.008 | 0.004 | 0.014 | 0.006 | 102 | 3.41 |
| 5.2 | 0.006 | 0.070 | 0.002 | 0.005 | 0.002 | 0.009 | 0.003 | 71.1 | 2.35 |
| 5.4 | 0.002 | 0.022 | 0.001 | 0.002 | 0.001 | 0.003 | 0.001 | 44.1 | 1.41 |
| 5.6 | 0.004 | 0.039 | 0.001 | 0.001 | 0.001 | 0.003 | 0.001 | 39.7 | 1.17 |
| 5.8 | 0.007 | 0.074 | 0.002 | 0.002 | 0.003 | 0.005 | 0.003 | 46.4 | 1.32 |
| 6.0 | 0.005 | 0.064 | 0.001 | 0.001 | 0.002 | 0.004 | 0.002 | 44.1 | 1.25 |
| 6.2 | 0.003 | 0.042 | 0.001 | 0.001 | 0.001 | 0.003 | 0.001 | 31.4 | 0.893 |
| 6.4 | 0.001 | 0.017 | 0.000 | 0.000 | 0.001 | 0.001 | 0.000 | 18.3 | 0.527 |
| 6.6 | 0.003 | 0.003 | 0.000 | 0.000 | 0.000 | 0.000 | 0.000 | 13.1 | 0.396 |
| 6.8 | 0.011 | 0.001 | 0.000 | 0.000 | 0.000 | 0.000 | 0.000 | 17.7 | 0.558 |
| 7.0 | 0.024 | 0.002 | 0.000 | 0.000 | 0.000 | 0.001 | 0.001 | 27 | 0.866 |
| 7.2 | 0.028 | 0.002 | 0.000 | 0.000 | 0.000 | 0.001 | 0.001 | 35.5 | 1.15 |
| 7.4 | 0.031 | 0.003 | 0.000 | 0.000 | 0.001 | 0.001 | 0.001 | 44.1 | 1.46 |
| 7.6 | 0.041 | 0.004 | 0.000 | 0.000 | 0.001 | 0.002 | 0.001 | 56.1 | 1.88 |
| 7.8 | 0.059 | 0.006 | 0.000 | 0.000 | 0.002 | 0.002 | 0.001 | 66.6 | 2.27 |
| 8.0 | 0.054 | 0.006 | 0.000 | 0.000 | 0.002 | 0.002 | 0.001 | 68 | 2.35 |
| 8.2 | 0.048 | 0.005 | 0.000 | 0.000 | 0.002 | 0.002 | 0.001 | 62 | 2.2 |
| 8.4 | 0.033 | 0.004 | 0.000 | 0.000 | 0.002 | 0.001 | 0.000 | 61 | 2.27 |
| 8.6 | 0.044 | 0.004 | 0.000 | 0.000 | 0.004 | 0.001 | 0.001 | 84 | 3.31 |
| 8.8 | 0.075 | 0.002 | 0.000 | 0.000 | 0.009 | 0.003 | 0.001 | 146 | 5.92 |
| 9.0 | 0.155 | 0.002 | 0.000 | 0.001 | 0.020 | 0.006 | 0.003 | 241 | 9.83 |
| 9.2 | 0.230 | 0.002 | 0.000 | 0.002 | 0.026 | 0.012 | 0.004 | 339 | 13.8 |
| 9.4 | 0.290 | 0.004 | 0.000 | 0.003 | 0.030 | 0.016 | 0.005 | 406 | 16.5 |
| 9.6 | 0.307 | 0.004 | 0.000 | 0.005 | 0.030 | 0.018 | 0.004 | 416 | 16.9 |
| 9.8 | 0.266 | 0.004 | 0.000 | 0.005 | 0.024 | 0.016 | 0.003 | 360 | 14.6 |
| 10.0 | 0.171 | 0.003 | 0.000 | 0.004 | 0.014 | 0.010 | 0.001 | 265 | 10.7 |
| 10.2 | 0.099 | 0.003 | 0.000 | 0.003 | 0.008 | 0.004 | 0.001 | 190 | 7.57 |
| 10.4 | 0.108 | 0.007 | 0.001 | 0.002 | 0.007 | 0.003 | 0.001 | 168 | 6.5 |
| 10.6 | 0.148 | 0.012 | 0.002 | 0.002 | 0.008 | 0.004 | 0.001 | 176 | 6.63 |
| 10.8 | 0.137 | 0.012 | 0.002 | 0.002 | 0.007 | 0.003 | 0.001 | 178 | 6.66 |
| 11.0 | 0.122 | 0.012 | 0.002 | 0.002 | 0.007 | 0.003 | 0.001 | 174 | 6.54 |
| 11.2 | 0.135 | 0.014 | 0.002 | 0.002 | 0.009 | 0.003 | 0.001 | 169 | 6.46 |
| 11.4 | 0.126 | 0.013 | 0.002 | 0.002 | 0.009 | 0.002 | 0.000 | 147 | 5.7 |
| 11.6 | 0.072 | 0.007 | 0.001 | 0.001 | 0.006 | 0.001 | 0.000 | 98.2 | 3.85 |
| 11.8 | 0.017 | 0.001 | 0.000 | 0.000 | 0.002 | 0.000 | 0.000 | 45.1 | 1.78 |
| 12.0 | 0.001 | 0.000 | 0.000 | 0.000 | 0.000 | 0.000 | 0.000 | 13.2 | 0.525 |
| 13.0 | 0.001 | 0.000 | 0.000 | 0.000 | 0.000 | 0.000 | 0.000 | 11.9 | 0.515 |
| 13.2 | 0.012 | 0.001 | 0.000 | 0.000 | 0.002 | 0.000 | 0.000 | 44.1 | 1.91 |
| 13.4 | 0.066 | 0.007 | 0.000 | 0.001 | 0.010 | 0.001 | 0.000 | 100 | 4.38 |
| 13.6 | 0.124 | 0.012 | 0.001 | 0.002 | 0.019 | 0.001 | 0.000 | 144 | 6.33 |
| 13.8 | 0.105 | 0.009 | 0.001 | 0.002 | 0.016 | 0.001 | 0.000 | 136 | 5.99 |
| 14.0 | 0.051 | 0.004 | 0.000 | 0.001 | 0.008 | 0.000 | 0.000 | 86.1 | 3.81 |
| 14.2 | 0.013 | 0.001 | 0.000 | 0.000 | 0.002 | 0.000 | 0.000 | 37.2 | 1.64 |
| 14.4 | 0.001 | 0.000 | 0.000 | 0.000 | 0.000 | 0.000 | 0.000 | 10.7 | 0.466 |
| 18.2 | 0.000 | 0.000 | 0.000 | 0.000 | 0.008 | 0.000 | 0.000 | 105 | 8.12 |
| 18.4 | 0.000 | 0.000 | 0.000 | 0.000 | 0.128 | 0.000 | 0.000 | 355 | 27.4 |
| 18.6 | 0.001 | 0.002 | 0.001 | 0.000 | 0.521 | 0.000 | 0.000 | 774 | 59.6 |
| 18.8 | 0.003 | 0.005 | 0.001 | 0.000 | 0.876 | 0.000 | 0.000 | 1180 | 90.7 |
| 19.0 | 0.007 | 0.006 | 0.001 | 0.000 | 1.042 | 0.000 | 0.000 | 1340 | 103 |
| 19.2 | 0.014 | 0.005 | 0.001 | 0.000 | 0.846 | 0.000 | 0.000 | 1200 | 91.7 |
| 19.4 | 0.016 | 0.003 | 0.000 | 0.000 | 0.546 | 0.000 | 0.000 | 885 | 67.7 |
| 19.6 | 0.008 | 0.001 | 0.000 | 0.000 | 0.260 | 0.000 | 0.000 | 708 | 54.2 |
| 19.8 | 0.002 | 0.001 | 0.001 | 0.000 | 0.452 | 0.000 | 0.000 | 899 | 69.1 |
| 20.0 | 0.003 | 0.004 | 0.001 | 0.000 | 0.990 | 0.000 | 0.000 | 1320 | 101 |
| 20.2 | 0.007 | 0.006 | 0.001 | 0.000 | 1.228 | 0.000 | 0.000 | 1530 | 117 |
| 20.4 | 0.012 | 0.005 | 0.001 | 0.000 | 0.968 | 0.000 | 0.000 | 1300 | 99.9 |
| 20.6 | 0.009 | 0.002 | 0.000 | 0.000 | 0.486 | 0.000 | 0.000 | 797 | 61.1 |
| 20.8 | 0.002 | 0.000 | 0.000 | 0.000 | 0.092 | 0.000 | 0.000 | 333 | 25.5 |
| 21.0 | 0.000 | 0.000 | 0.000 | 0.000 | 0.005 | 0.000 | 0.000 | 89.3 | 6.83 |

The peaks at 1.5 keV are below. A peak's place in LAK is the energy that has the same share of the electrons above it.

| Phase | Binding energy (eV) | In LAK (eV) | Height (b/eV per atom) | Made of |
| --- | --- | --- | --- | --- |
| NpP2 | 0.8 ± 0.2 | 0.6 | 4390 | Np f 97% |
| NpP2 | 9.5 ± 0.1 | 9.6 | 419 | P s 72%, Np p 17% |
| NpP2 | 13.7 ± 0.2 | 13.9 | 147 | P s 70%, Np p 25% |
| NpP2 | 19.0 ± 0.4 | 18.6 | 1340 | Np p 99% |
| NpP2 | 20.2 ± 0.1 | 20.1 | 1530 | Np p 99% |

### Np3P4, a competing phase

In r²SCAN+U, on a 5×5×5 mesh, the highest filled level is at 10.6891 eV. The settings and the last cycles are below, and then, as a sample of VASP's projections, those of the highest filled band of spin up at the first k-point. The atoms are 8 P, 6 Np, in that order.

```
ENCUT = 500
ISMEAR = 0
SIGMA = 0.03
ISPIN = 2
LDAU = True
LDAUL = -1 3
LDAUU = 0.0 2.2
METAGGA = R2SCAN
LORBIT = 1
RWIGS = 1.1 1.45

       N       E                     dE             d eps       ncg     rms          rms(c)
DAV:  40    -0.582019486284E+03   -0.96701E-05   -0.14751E-04  5116   0.125E-01    0.121E-02
DAV:  41    -0.582019499914E+03   -0.13630E-04   -0.23079E-05  3340   0.529E-02
   1 F= -.58201950E+03 E0= -.58201950E+03  d E =-.238359E-17  mag=    17.9999

band    74 # energy   10.06103083 # occ.  1.00000000
ion      s     py     pz     px    dxy    dyz    dz2    dxz  x2-y2  fy3x2   fxyz   fyz2    fz3   fxz2   fzx2    fx3    tot
    1  0.002  0.011  0.007  0.001  0.000  0.000  0.000  0.000  0.000  0.000  0.000  0.000  0.000  0.000  0.000  0.000  0.021
    2  0.002  0.001  0.008  0.009  0.000  0.000  0.000  0.000  0.000  0.000  0.000  0.000  0.000  0.000  0.000  0.000  0.021
    3  0.000  0.000  0.018  0.014  0.000  0.000  0.000  0.000  0.000  0.000  0.000  0.000  0.000  0.000  0.000  0.000  0.033
    4  0.000  0.000  0.018  0.014  0.000  0.000  0.000  0.000  0.000  0.000  0.000  0.000  0.000  0.000  0.000  0.000  0.033
    5  0.000  0.016  0.017  0.000  0.000  0.000  0.000  0.000  0.000  0.000  0.000  0.000  0.000  0.000  0.000  0.000  0.033
    6  0.000  0.016  0.017  0.000  0.000  0.000  0.000  0.000  0.000  0.000  0.000  0.000  0.000  0.000  0.000  0.000  0.033
    7  0.002  0.001  0.008  0.009  0.000  0.000  0.000  0.000  0.000  0.000  0.000  0.000  0.000  0.000  0.000  0.000  0.021
    8  0.002  0.011  0.007  0.001  0.000  0.000  0.000  0.000  0.000  0.000  0.000  0.000  0.000  0.000  0.000  0.000  0.021
    9  0.000  0.002  0.000  0.001  0.000  0.005  0.000  0.001  0.000  0.069  0.000  0.002  0.000  0.009  0.000  0.026  0.116
   10  0.001  0.000  0.001  0.000  0.000  0.000  0.001  0.003  0.002  0.001  0.005  0.003  0.039  0.000  0.006  0.000  0.062
   11  0.001  0.000  0.001  0.000  0.000  0.000  0.001  0.003  0.002  0.001  0.005  0.003  0.039  0.000  0.006  0.000  0.062
   12  0.001  0.000  0.002  0.000  0.000  0.003  0.001  0.000  0.002  0.000  0.005  0.000  0.044  0.003  0.006  0.001  0.067
   13  0.001  0.000  0.002  0.000  0.000  0.003  0.001  0.000  0.002  0.000  0.005  0.000  0.044  0.003  0.006  0.001  0.067
   14  0.000  0.001  0.000  0.002  0.000  0.002  0.000  0.005  0.000  0.031  0.000  0.009  0.000  0.002  0.000  0.064  0.116
tot    0.011  0.058  0.107  0.053  0.002  0.014  0.003  0.013  0.008  0.101  0.019  0.017  0.166  0.017  0.023  0.093  0.707
```

In LAK+U, on a 5×5×5 mesh, the highest filled level is at 10.8154 eV. The settings and the last cycles are below, and then, as a sample of VASP's projections, those of the highest filled band of spin up at the first k-point. The atoms are 8 P, 6 Np, in that order.

```
ENCUT = 500
ISMEAR = 0
SIGMA = 0.03
ISPIN = 2
LDAU = True
LDAUL = -1 3
LDAUU = 0.0 2.2
METAGGA = LAK
LORBIT = 1
RWIGS = 1.1 1.45

       N       E                     dE             d eps       ncg     rms          rms(c)
DAV:  50     0.241779507028E+03   -0.36889E-03   -0.31091E-03  4828   0.212E-01    0.774E-02
DAV:  51     0.241779497933E+03   -0.90949E-05   -0.81708E-05  4640   0.377E-02
   1 F= 0.24177950E+03 E0= 0.24177950E+03  d E =-.537050E-23  mag=    18.0000

band    74 # energy   10.25944672 # occ.  1.00000000
ion      s     py     pz     px    dxy    dyz    dz2    dxz  x2-y2  fy3x2   fxyz   fyz2    fz3   fxz2   fzx2    fx3    tot
    1  0.002  0.008  0.008  0.002  0.000  0.000  0.000  0.000  0.000  0.000  0.000  0.000  0.000  0.000  0.000  0.000  0.020
    2  0.002  0.002  0.008  0.008  0.000  0.000  0.000  0.000  0.000  0.000  0.000  0.000  0.000  0.000  0.000  0.000  0.020
    3  0.000  0.000  0.016  0.013  0.000  0.000  0.000  0.000  0.000  0.000  0.000  0.000  0.000  0.000  0.000  0.000  0.030
    4  0.000  0.000  0.016  0.013  0.000  0.000  0.000  0.000  0.000  0.000  0.000  0.000  0.000  0.000  0.000  0.000  0.030
    5  0.000  0.013  0.016  0.000  0.000  0.000  0.000  0.000  0.000  0.000  0.000  0.000  0.000  0.000  0.000  0.000  0.030
    6  0.000  0.013  0.016  0.000  0.000  0.000  0.000  0.000  0.000  0.000  0.000  0.000  0.000  0.000  0.000  0.000  0.030
    7  0.002  0.002  0.008  0.008  0.000  0.000  0.000  0.000  0.000  0.000  0.000  0.000  0.000  0.000  0.000  0.000  0.020
    8  0.002  0.008  0.008  0.002  0.000  0.000  0.000  0.000  0.000  0.000  0.000  0.000  0.000  0.000  0.000  0.000  0.020
    9  0.000  0.002  0.000  0.001  0.000  0.007  0.000  0.002  0.000  0.072  0.000  0.001  0.000  0.013  0.000  0.018  0.115
   10  0.001  0.000  0.001  0.000  0.000  0.000  0.001  0.003  0.002  0.001  0.005  0.005  0.049  0.000  0.006  0.000  0.074
   11  0.001  0.000  0.001  0.000  0.000  0.000  0.001  0.003  0.002  0.001  0.005  0.005  0.049  0.000  0.006  0.000  0.074
   12  0.001  0.000  0.001  0.000  0.000  0.003  0.001  0.000  0.002  0.000  0.005  0.000  0.049  0.005  0.006  0.001  0.074
   13  0.001  0.000  0.001  0.000  0.000  0.003  0.001  0.000  0.002  0.000  0.005  0.000  0.049  0.005  0.006  0.001  0.074
   14  0.000  0.001  0.000  0.002  0.000  0.002  0.000  0.007  0.000  0.018  0.000  0.013  0.000  0.001  0.000  0.072  0.115
tot    0.009  0.049  0.101  0.049  0.001  0.015  0.003  0.015  0.010  0.091  0.019  0.025  0.197  0.025  0.024  0.091  0.724
```

The filled states of r²SCAN+U, per eV and atom, summed from VASP's projections with a Gaussian of standard deviation 0.15 eV, and the two spectra in barns per eV and atom, are below. Rows with next to no filled states are left out.

| Binding energy (eV) | P s | P p | P d | Np s | Np p | Np d | Np f | At 1.5 keV | At 6 keV |
| --- | --- | --- | --- | --- | --- | --- | --- | --- | --- |
| -0.4 | 0.000 | 0.001 | 0.000 | 0.000 | 0.000 | 0.000 | 0.000 | 50 | 0.806 |
| -0.2 | 0.000 | 0.011 | 0.000 | 0.000 | 0.001 | 0.002 | 0.012 | 205 | 3.29 |
| 0.0 | 0.000 | 0.064 | 0.002 | 0.000 | 0.004 | 0.013 | 0.084 | 523 | 8.42 |
| 0.2 | 0.002 | 0.138 | 0.004 | 0.001 | 0.009 | 0.032 | 0.194 | 888 | 14.5 |
| 0.4 | 0.003 | 0.179 | 0.005 | 0.002 | 0.011 | 0.049 | 0.219 | 1110 | 18.6 |
| 0.6 | 0.005 | 0.184 | 0.005 | 0.003 | 0.012 | 0.060 | 0.202 | 1170 | 20.5 |
| 0.8 | 0.007 | 0.208 | 0.005 | 0.004 | 0.013 | 0.080 | 0.205 | 1180 | 21.9 |
| 1.0 | 0.008 | 0.249 | 0.007 | 0.004 | 0.017 | 0.097 | 0.190 | 1180 | 23.1 |
| 1.2 | 0.008 | 0.273 | 0.008 | 0.003 | 0.023 | 0.110 | 0.180 | 1160 | 24 |
| 1.4 | 0.009 | 0.285 | 0.009 | 0.002 | 0.028 | 0.117 | 0.168 | 1110 | 23.8 |
| 1.6 | 0.008 | 0.242 | 0.007 | 0.002 | 0.027 | 0.101 | 0.154 | 1040 | 22.2 |
| 1.8 | 0.006 | 0.170 | 0.005 | 0.002 | 0.019 | 0.073 | 0.132 | 1110 | 21.8 |
| 2.0 | 0.005 | 0.131 | 0.004 | 0.003 | 0.013 | 0.060 | 0.207 | 1680 | 28.1 |
| 2.2 | 0.005 | 0.139 | 0.005 | 0.003 | 0.014 | 0.069 | 0.513 | 2940 | 44.5 |
| 2.4 | 0.005 | 0.126 | 0.005 | 0.003 | 0.014 | 0.061 | 0.933 | 4600 | 66.5 |
| 2.6 | 0.005 | 0.151 | 0.005 | 0.003 | 0.019 | 0.056 | 1.423 | 5660 | 81 |
| 2.8 | 0.005 | 0.196 | 0.004 | 0.003 | 0.025 | 0.062 | 1.202 | 5120 | 74.8 |
| 3.0 | 0.006 | 0.220 | 0.003 | 0.004 | 0.028 | 0.070 | 0.535 | 3470 | 54.1 |
| 3.2 | 0.007 | 0.265 | 0.004 | 0.006 | 0.033 | 0.089 | 0.282 | 2040 | 36.1 |
| 3.4 | 0.009 | 0.258 | 0.004 | 0.008 | 0.029 | 0.092 | 0.174 | 1240 | 25.2 |
| 3.6 | 0.008 | 0.194 | 0.003 | 0.008 | 0.020 | 0.070 | 0.097 | 781 | 17.8 |
| 3.8 | 0.007 | 0.151 | 0.002 | 0.009 | 0.013 | 0.051 | 0.051 | 506 | 12.9 |
| 4.0 | 0.007 | 0.159 | 0.002 | 0.012 | 0.013 | 0.051 | 0.033 | 365 | 10.5 |
| 4.2 | 0.007 | 0.153 | 0.001 | 0.014 | 0.011 | 0.046 | 0.025 | 297 | 9.3 |
| 4.4 | 0.008 | 0.138 | 0.001 | 0.017 | 0.009 | 0.038 | 0.022 | 250 | 8.15 |
| 4.6 | 0.007 | 0.104 | 0.001 | 0.015 | 0.006 | 0.027 | 0.017 | 195 | 6.58 |
| 4.8 | 0.005 | 0.071 | 0.000 | 0.012 | 0.004 | 0.018 | 0.009 | 138 | 4.83 |
| 5.0 | 0.003 | 0.055 | 0.000 | 0.010 | 0.002 | 0.013 | 0.005 | 89.9 | 3.3 |
| 5.2 | 0.002 | 0.030 | 0.000 | 0.006 | 0.001 | 0.008 | 0.003 | 51.8 | 1.97 |
| 5.4 | 0.000 | 0.008 | 0.000 | 0.002 | 0.000 | 0.002 | 0.001 | 23.2 | 0.899 |
| 8.6 | 0.002 | 0.000 | 0.000 | 0.000 | 0.000 | 0.000 | 0.000 | 27.7 | 1.03 |
| 8.8 | 0.031 | 0.000 | 0.000 | 0.000 | 0.002 | 0.002 | 0.001 | 101 | 3.83 |
| 9.0 | 0.142 | 0.001 | 0.000 | 0.000 | 0.012 | 0.007 | 0.004 | 246 | 9.53 |
| 9.2 | 0.313 | 0.002 | 0.000 | 0.001 | 0.031 | 0.016 | 0.007 | 421 | 16.5 |
| 9.4 | 0.401 | 0.004 | 0.000 | 0.002 | 0.039 | 0.022 | 0.007 | 540 | 21.4 |
| 9.6 | 0.411 | 0.005 | 0.000 | 0.004 | 0.038 | 0.024 | 0.006 | 564 | 22.6 |
| 9.8 | 0.352 | 0.005 | 0.000 | 0.005 | 0.036 | 0.020 | 0.004 | 511 | 20.8 |
| 10.0 | 0.279 | 0.004 | 0.000 | 0.005 | 0.031 | 0.016 | 0.003 | 422 | 17.5 |
| 10.2 | 0.201 | 0.003 | 0.000 | 0.004 | 0.023 | 0.011 | 0.002 | 339 | 14.3 |
| 10.4 | 0.187 | 0.002 | 0.000 | 0.004 | 0.021 | 0.010 | 0.001 | 284 | 12.1 |
| 10.6 | 0.177 | 0.002 | 0.000 | 0.006 | 0.021 | 0.008 | 0.001 | 228 | 9.88 |
| 10.8 | 0.080 | 0.001 | 0.000 | 0.004 | 0.011 | 0.002 | 0.000 | 154 | 6.78 |
| 11.0 | 0.048 | 0.001 | 0.000 | 0.003 | 0.006 | 0.000 | 0.000 | 95.7 | 4.26 |
| 11.2 | 0.042 | 0.001 | 0.000 | 0.003 | 0.005 | 0.000 | 0.000 | 67.4 | 3.01 |
| 11.4 | 0.038 | 0.001 | 0.000 | 0.003 | 0.004 | 0.000 | 0.000 | 51.6 | 2.29 |
| 11.6 | 0.021 | 0.000 | 0.000 | 0.002 | 0.002 | 0.000 | 0.000 | 36.8 | 1.61 |
| 11.8 | 0.018 | 0.000 | 0.000 | 0.002 | 0.001 | 0.000 | 0.000 | 25 | 1.07 |
| 12.0 | 0.012 | 0.000 | 0.000 | 0.001 | 0.001 | 0.000 | 0.000 | 15.6 | 0.653 |
| 18.4 | 0.000 | 0.000 | 0.000 | 0.000 | 0.001 | 0.000 | 0.000 | 64.5 | 4.97 |
| 18.6 | 0.000 | 0.000 | 0.000 | 0.000 | 0.037 | 0.000 | 0.000 | 308 | 23.7 |
| 18.8 | 0.000 | 0.001 | 0.000 | 0.000 | 0.449 | 0.000 | 0.000 | 852 | 65.7 |
| 19.0 | 0.001 | 0.004 | 0.001 | 0.000 | 1.258 | 0.000 | 0.000 | 1440 | 111 |
| 19.2 | 0.003 | 0.005 | 0.001 | 0.000 | 1.212 | 0.000 | 0.000 | 1640 | 126 |
| 19.4 | 0.007 | 0.005 | 0.000 | 0.000 | 0.962 | 0.000 | 0.000 | 1470 | 113 |
| 19.6 | 0.013 | 0.004 | 0.000 | 0.000 | 0.783 | 0.000 | 0.000 | 1190 | 91.6 |
| 19.8 | 0.014 | 0.002 | 0.000 | 0.000 | 0.585 | 0.000 | 0.000 | 976 | 74.8 |
| 20.0 | 0.004 | 0.001 | 0.000 | 0.000 | 0.373 | 0.000 | 0.000 | 1040 | 79.9 |
| 20.2 | 0.001 | 0.002 | 0.001 | 0.000 | 1.053 | 0.000 | 0.000 | 1460 | 113 |
| 20.4 | 0.002 | 0.004 | 0.001 | 0.000 | 1.467 | 0.000 | 0.000 | 1810 | 139 |
| 20.6 | 0.005 | 0.005 | 0.000 | 0.000 | 1.190 | 0.000 | 0.000 | 1740 | 134 |
| 20.8 | 0.011 | 0.004 | 0.000 | 0.000 | 0.966 | 0.000 | 0.000 | 1350 | 104 |
| 21.0 | 0.009 | 0.002 | 0.000 | 0.000 | 0.545 | 0.000 | 0.000 | 834 | 64 |
| 21.2 | 0.002 | 0.000 | 0.000 | 0.000 | 0.102 | 0.000 | 0.000 | 360 | 27.6 |
| 21.4 | 0.000 | 0.000 | 0.000 | 0.000 | 0.004 | 0.000 | 0.000 | 97.5 | 7.47 |

The peaks at 1.5 keV are below. A peak's place in LAK is the energy that has the same share of the electrons above it.

| Phase | Binding energy (eV) | In LAK (eV) | Height (b/eV per atom) | Made of |
| --- | --- | --- | --- | --- |
| Np3P4 | 0.9 ± <0.1 | 0.9 | 1180 | Np f 80% |
| Np3P4 | 2.6 ± <0.1 | 2.6 | 5660 | Np f 97% |
| Np3P4 | 9.6 ± 0.2 | 9.8 | 564 | P s 72%, Np p 16% |
| Np3P4 | 19.2 ± 0.3 | 18.9 | 1640 | Np p 100% |
| Np3P4 | 20.5 ± 0.1 | 20.4 | 1820 | Np p 100% |

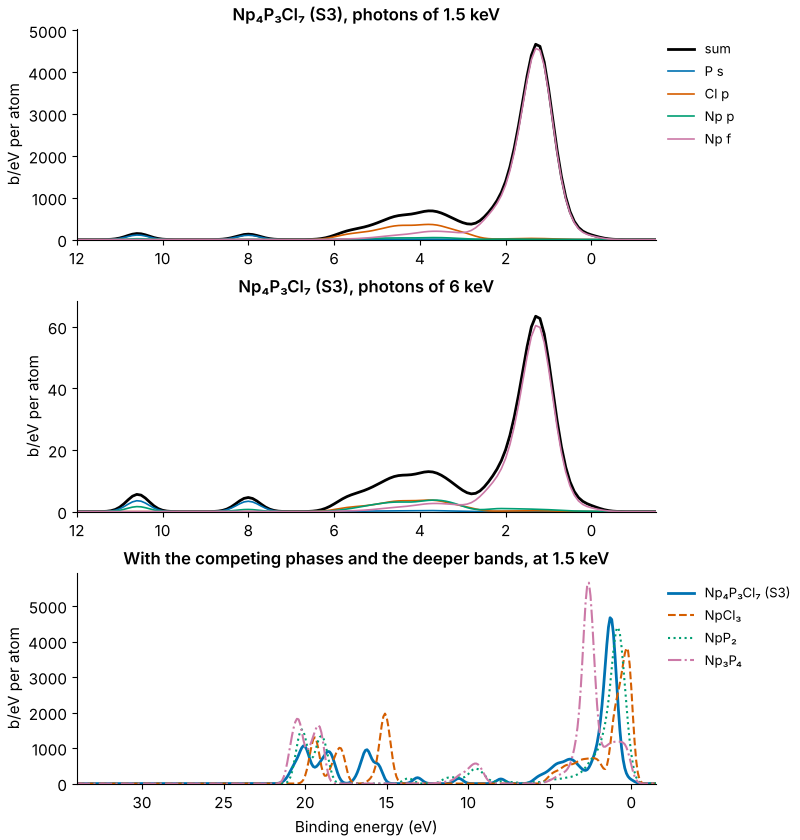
The valence photoemission of Np4P3Cl7 (S3) in r²SCAN+U (with no U in NpP2) without spin–orbit coupling, by orbital at two photon energies, and beside its competing phases. Each crystal's energies are counted from its own valence top, or Fermi level if it has no gap, and lines are drawn 0.6 eV wide. The first two panels are scaled to the upper band, so a deeper peak may run off them.


Each is the whole time from the start to the converged result. Like runs can differ several times over from one machine to another.

```
```

## Adsorption of small molecules on Np₄P₃Cl₇, polymorph S3

### Set-up

The slabs are cut from polymorph S3, as DFT relaxed it. Its indices are those of the surface energies.

The adsorption energy is E = E_both − E_slab − E_molecule, which is negative where the molecule binds. It bears on how the crystal takes to air, and on its use as a sensor or a catalyst.

The face is (0 0 −1), on its best cut. It is the upper side of the (001) slab, whose other side differs and isn't searched. It is in a slab of 56 atoms whose surface cell is 8.00 by 11.09 Å at 90.0°, with one molecule in it. The sites are searched in PET-MAD, an open machine-learned potential trained on r²SCAN, with the D3 dispersion correction added. In each try the molecule is turned at random, lowered at a random place until it touches, and relaxed together with 0 of the slab's atoms. Those over 4 Å under the top are held. So are the magnetic atoms and their nearest neighbours, out to 1.15 times each one's shortest distance, where PET-OMat had relaxed them, since PET-MAD has no spin. Any binding to them is therefore unsure, in either direction. Water is also started split, as OH and H. A molecule counts as split if its own bonds have changed. After each try the molecule is taken away and the face relaxed again. If that lies over 0.05 eV under the clean face, the molecule has also set off a change of the face, and E_slab is the changed face's energy. A try doesn't count if it gains over 6 eV, if it only swaps an H with the slab, or if the molecule or a piece of it ends over 4.5 Å from the slab.

### The search

PET-MAD returned −350.8691 eV for the clean slab, and the following for the molecules alone.

| Molecule | Energy (eV) | Bonds (Å) |
| --- | --- | --- |
| H₂O | −15.3019 | O–H 0.96, O–H 0.96 |
| CO₂ | −24.7570 | C–O 1.16, C–O 1.16 |
| CO | −16.0395 | O–C 1.13 |
| NH₃ | −20.7768 | N–H 1.01, N–H 1.01, N–H 1.01 |

#### H₂O

The contacts are the shortest distance from each of the molecule's elements to the slab, and name the molecule's atom first. The height is its mean above the face's outermost atom.

| Started | Ended | Energy (eV) | E_slab (eV) | Adsorption energy (eV) | Its bonds (Å) | Closest contacts (Å) | Height (Å) | Face's largest move (Å) | Counts |
| --- | --- | --- | --- | --- | --- | --- | --- | --- | --- |
| whole | whole | −366.5894 | −350.8691 | −0.418 | O–H 0.96, O–H 0.96 | H–Cl 2.74, O–Cl 3.05 | 1.93 | 0.00 | yes |
| whole | whole | −366.5893 | −350.8691 | −0.418 | O–H 0.96, O–H 0.96 | H–Cl 2.76, O–Cl 3.07 | 1.93 | 0.00 | yes |
| split | whole | −366.5892 | −350.8691 | −0.418 | O–H 0.96, O–H 0.96 | H–Cl 2.71, O–Cl 3.07 | 1.93 | 0.00 | yes |
| split | whole | −366.5853 | −350.8691 | −0.414 | O–H 0.96, O–H 0.96 | H–Cl 2.71, O–Cl 3.24 | 1.19 | 0.00 | yes |
| whole | whole | −366.5836 | −350.8691 | −0.413 | O–H 0.96, O–H 0.96 | H–Cl 2.61, O–Cl 3.25 | 1.17 | 0.00 | yes |
| whole | whole | −366.5836 | −350.8691 | −0.413 | O–H 0.96, O–H 0.96 | H–Cl 2.71, O–Cl 3.15 | 1.20 | 0.00 | yes |
| whole | whole | −366.5815 | −350.8691 | −0.411 | O–H 0.96, O–H 0.96 | H–Cl 2.72, O–Cl 3.21 | 1.19 | 0.00 | yes |
| whole | whole | −366.5805 | −350.8691 | −0.410 | O–H 0.96, O–H 0.96 | H–Cl 2.53, O–Cl 3.27 | 1.17 | 0.00 | yes |
| whole | whole | −366.5743 | −350.8691 | −0.403 | O–H 0.96, O–H 0.96 | H–Cl 2.63, O–Cl 3.15 | 1.32 | 0.00 | yes |
| whole | whole | −366.5456 | −350.8691 | −0.375 | O–H 0.96, O–H 0.96 | H–Cl 2.69, O–Cl 3.12 | 2.13 | 0.00 | yes |
| whole | whole | −366.5422 | −350.8691 | −0.371 | O–H 0.96, O–H 0.96 | H–Cl 2.64, O–Cl 3.12 | 2.13 | 0.00 | yes |
| split | whole | −366.4824 | −350.8691 | −0.311 | O–H 0.96, O–H 0.96 | H–Cl 2.88, O–Cl 3.37 | 2.41 | 0.00 | yes |
| whole | whole | −366.4755 | −350.8691 | −0.305 | O–H 0.96, O–H 0.96 | H–Cl 2.57, O–Cl 3.09 | 0.71 | 0.00 | yes |
| whole | whole | −366.4586 | −350.8691 | −0.288 | O–H 0.96, O–H 0.96 | H–Cl 3.02, O–Cl 3.10 | 2.63 | 0.00 | yes |
| whole | whole | −366.4457 | −350.8691 | −0.275 | O–H 0.96, O–H 0.96 | H–Cl 2.92, O–Cl 3.33 | 2.85 | 0.00 | yes |
| whole | whole | −366.3986 | −350.8691 | −0.228 | O–H 0.96, O–H 0.96 | H–Cl 2.71, O–Cl 3.23 | 1.58 | 0.00 | yes |
| whole | whole | −366.3778 | −350.8691 | −0.207 | O–H 0.96, O–H 0.96 | H–Cl 2.73, O–Cl 3.11 | 2.00 | 0.00 | yes |
| split | split | −364.3162 | −350.8691 | 1.855 | O–H 0.96 | H–P 1.69, O–Np 2.24 | −1.16 | 0.00 | yes |
| split | split | −363.8551 | −350.8691 | 2.316 | O–H 0.96 | H–P 1.71, O–Cl 2.39 | −0.10 | 0.00 | yes |
| split | split | −363.8468 | −350.8691 | 2.324 | O–H 0.96 | H–P 1.71, O–Np 2.26 | −0.86 | 0.00 | yes |
| split | split | −363.5394 | −350.8691 | 2.632 | O–H 0.96 | H–P 1.69, O–Cl 2.33 | 0.02 | 0.00 | yes |
| split | split | −363.2388 | −350.8691 | 2.932 | O–H 0.96 | H–Np 1.88, O–Np 2.25 | −0.81 | 0.00 | yes |
| split | split | −362.9177 | −350.8691 | 3.253 | O–H 0.96 | H–Cl 1.30, O–Np 2.36 | −0.35 | 0.00 | yes |
| split | split | −362.6236 | −350.8691 | 3.547 | O–H 0.96 | H–Np 1.87, O–Cl 2.38 | 0.46 | 0.00 | yes |
| split | split | −362.3814 | −350.8691 | 3.790 | O–H 0.96 | H–Np 1.86, O–Cl 2.35 | 0.03 | 0.00 | yes |
| split | split | −362.2403 | −350.8691 | 3.931 | O–H 0.96 | H–Cl 1.31, O–Cl 2.35 | 0.66 | 0.00 | yes |
| split | split | −361.3082 | −350.8691 | 4.863 | O–H 0.96 | H–Cl 1.33, O–Cl 2.38 | −0.42 | 0.00 | yes |
| split | split | −359.6805 | −350.8691 | 6.491 | O–H 0.99 | H–Cl 1.73, O–Cl 2.11 | 0.67 | 0.00 | yes, though still falling |

#### CO₂

| Started | Ended | Energy (eV) | E_slab (eV) | Adsorption energy (eV) | Its bonds (Å) | Closest contacts (Å) | Height (Å) | Face's largest move (Å) | Counts |
| --- | --- | --- | --- | --- | --- | --- | --- | --- | --- |
| whole | whole | −376.3306 | −350.8691 | −0.705 | C–O 1.16, C–O 1.16 | C–Cl 3.10, O–Cl 3.22 | 1.80 | 0.00 | yes |
| whole | whole | −376.3289 | −350.8691 | −0.703 | C–O 1.16, C–O 1.16 | C–Cl 3.08, O–Cl 3.21 | 1.76 | 0.00 | yes |
| whole | whole | −376.3003 | −350.8691 | −0.674 | C–O 1.16, C–O 1.16 | C–Cl 3.11, O–Cl 3.24 | 0.97 | 0.00 | yes |
| whole | whole | −376.2484 | −350.8691 | −0.622 | C–O 1.16, C–O 1.16 | C–Cl 3.27, O–Cl 3.40 | 2.48 | 0.00 | yes |
| whole | whole | −376.2476 | −350.8691 | −0.621 | C–O 1.16, C–O 1.16 | C–Cl 3.31, O–Cl 3.46 | 2.50 | 0.00 | yes |
| whole | whole | −376.2436 | −350.8691 | −0.618 | C–O 1.16, C–O 1.16 | O–Cl 3.01, C–Cl 3.56 | 1.23 | 0.00 | yes |
| whole | whole | −376.2355 | −350.8691 | −0.609 | C–O 1.16, C–O 1.16 | C–Cl 3.31, O–Cl 3.47 | 2.54 | 0.00 | yes |
| whole | whole | −376.2343 | −350.8691 | −0.608 | C–O 1.16, C–O 1.16 | C–Cl 3.35, O–Cl 3.43 | 2.55 | 0.00 | yes |
| whole | whole | −376.2051 | −350.8691 | −0.579 | C–O 1.16, C–O 1.16 | C–Cl 3.28, O–Cl 3.43 | 1.13 | 0.00 | yes |
| whole | whole | −376.2020 | −350.8691 | −0.576 | C–O 1.16, C–O 1.16 | C–Cl 3.09, O–Cl 3.20 | 2.81 | 0.00 | yes |
| whole | whole | −376.1967 | −350.8691 | −0.571 | C–O 1.16, C–O 1.16 | C–Cl 3.31, O–Cl 3.41 | 1.18 | 0.00 | yes |
| whole | whole | −376.1691 | −350.8691 | −0.543 | C–O 1.16, C–O 1.16 | C–Cl 3.15, O–Cl 3.34 | 2.99 | 0.00 | yes |
| whole | whole | −376.0973 | −350.8691 | −0.471 | C–O 1.16, C–O 1.16 | C–Cl 3.13, O–Cl 3.31 | 2.57 | 0.00 | yes |
| whole | whole | −376.0851 | −350.8691 | −0.459 | C–O 1.16, C–O 1.16 | O–Cl 3.11, C–Cl 3.50 | 2.46 | 0.00 | yes |

#### CO

| Started | Ended | Energy (eV) | E_slab (eV) | Adsorption energy (eV) | Its bonds (Å) | Closest contacts (Å) | Height (Å) | Face's largest move (Å) | Counts |
| --- | --- | --- | --- | --- | --- | --- | --- | --- | --- |
| whole | whole | −367.2586 | −350.8691 | −0.350 | O–C 1.12 | O–Cl 3.10, C–Cl 3.55 | 1.67 | 0.00 | yes |
| whole | whole | −367.2586 | −350.8691 | −0.350 | O–C 1.12 | O–Cl 3.09, C–Cl 3.52 | 1.68 | 0.00 | yes |
| whole | whole | −367.2287 | −350.8691 | −0.320 | O–C 1.12 | C–Cl 3.40, O–Cl 3.46 | 2.66 | 0.00 | yes |
| whole | whole | −367.2225 | −350.8691 | −0.314 | O–C 1.12 | O–Cl 3.34, C–Cl 3.47 | 2.73 | 0.00 | yes |
| whole | whole | −367.2133 | −350.8691 | −0.305 | O–C 1.12 | O–Cl 3.35, C–Cl 3.47 | 1.51 | 0.00 | yes |
| whole | whole | −367.1998 | −350.8691 | −0.291 | O–C 1.12 | C–Cl 3.34, O–Cl 3.41 | 3.15 | 0.00 | yes |
| whole | whole | −367.1990 | −350.8691 | −0.290 | O–C 1.12 | O–Cl 3.39, C–Cl 3.40 | 1.36 | 0.00 | yes |
| whole | whole | −367.1871 | −350.8691 | −0.279 | O–C 1.12 | O–Cl 3.39, C–Cl 3.47 | 1.35 | 0.00 | yes |
| whole | whole | −367.1819 | −350.8691 | −0.273 | O–C 1.13 | C–Cl 3.25, O–Cl 3.36 | 2.57 | 0.00 | yes |
| whole | whole | −367.1818 | −350.8691 | −0.273 | O–C 1.13 | O–Cl 3.29, C–Cl 3.31 | 2.54 | 0.00 | yes |
| whole | whole | −367.1175 | −350.8691 | −0.209 | O–C 1.12 | O–Cl 3.59, C–Cl 3.67 | 3.03 | 0.00 | yes |
| whole | whole | −367.1000 | −350.8691 | −0.191 | O–C 1.13 | C–Cl 3.53, O–Cl 3.77 | 2.30 | 0.00 | yes |
| whole | whole | −367.0717 | −350.8691 | −0.163 | O–C 1.12 | O–Cl 3.17, C–Cl 3.59 | 2.11 | 0.00 | yes |
| whole | whole | −367.0601 | −350.8691 | −0.152 | O–C 1.13 | C–Cl 3.24, O–Cl 3.41 | 2.35 | 0.00 | yes |

#### NH₃

| Started | Ended | Energy (eV) | E_slab (eV) | Adsorption energy (eV) | Its bonds (Å) | Closest contacts (Å) | Height (Å) | Face's largest move (Å) | Counts |
| --- | --- | --- | --- | --- | --- | --- | --- | --- | --- |
| whole | whole | −372.0006 | −350.8691 | −0.355 | N–H 1.01, N–H 1.01, N–H 1.01 | H–Cl 2.63, N–Cl 3.02 | 0.57 | 0.00 | yes |
| whole | whole | −371.9813 | −350.8691 | −0.335 | N–H 1.01, N–H 1.01, N–H 1.01 | H–Cl 2.82, N–Cl 3.26 | 1.60 | 0.00 | yes |
| whole | whole | −371.9807 | −350.8691 | −0.335 | N–H 1.01, N–H 1.01, N–H 1.02 | H–Cl 2.76, N–Cl 3.28 | 1.51 | 0.00 | yes |
| whole | whole | −371.9803 | −350.8691 | −0.334 | N–H 1.01, N–H 1.01, N–H 1.01 | H–Cl 2.78, N–Cl 3.04 | 2.34 | 0.00 | yes |
| whole | whole | −371.9692 | −350.8691 | −0.323 | N–H 1.01, N–H 1.01, N–H 1.01 | H–Cl 2.70, N–Cl 3.10 | 2.45 | 0.00 | yes |
| whole | whole | −371.9594 | −350.8691 | −0.314 | N–H 1.01, N–H 1.01, N–H 1.01 | H–Cl 3.10, N–Cl 3.38 | 2.85 | 0.00 | yes |
| whole | whole | −371.9556 | −350.8691 | −0.310 | N–H 1.01, N–H 1.01, N–H 1.01 | H–Cl 3.06, N–Cl 3.38 | 2.94 | 0.00 | yes, though still falling |
| whole | whole | −371.9540 | −350.8691 | −0.308 | N–H 1.01, N–H 1.01, N–H 1.01 | H–Cl 2.71, N–Cl 3.09 | 1.96 | 0.00 | yes |
| whole | whole | −371.9378 | −350.8691 | −0.292 | N–H 1.01, N–H 1.01, N–H 1.01 | H–Cl 2.87, N–Cl 3.39 | 2.97 | 0.00 | yes |
| whole | whole | −371.9287 | −350.8691 | −0.283 | N–H 1.01, N–H 1.01, N–H 1.01 | H–Cl 2.85, N–Cl 3.37 | 1.31 | 0.00 | yes |
| whole | whole | −371.9241 | −350.8691 | −0.278 | N–H 1.01, N–H 1.01, N–H 1.01 | H–Cl 2.85, N–Cl 3.28 | 3.13 | 0.00 | yes |
| whole | whole | −371.9006 | −350.8691 | −0.255 | N–H 1.01, N–H 1.01, N–H 1.02 | H–Cl 2.64, N–Cl 3.46 | 1.20 | 0.00 | yes |
| whole | whole | −371.8383 | −350.8691 | −0.192 | N–H 1.01, N–H 1.01, N–H 1.01 | H–Cl 2.83, N–Cl 3.20 | 2.23 | 0.00 | yes |
| whole | whole | −371.8039 | −350.8691 | −0.158 | N–H 1.01, N–H 1.01, N–H 1.01 | H–Cl 2.86, N–Cl 3.22 | 2.36 | 0.00 | yes |

For the most strongly bound try, CO₂, E = −376.3306 − (−350.8691) − (−24.7570) = −0.705 eV.

### The check in DFT

These lowest tries are run as they are in r²SCAN+rVV10+U, with a dipole correction, a 600 eV cutoff and a 3×2×1 mesh. Forces remain, since DFT relaxes nothing here and the held atoms never moved. Some spins start up and the others down, as in the lowest order that fits the crystal's cell. No other order or filling of the orbitals was tried in the slabs. U is 2.2 eV on Np, as calculated for this crystal. The crystal's cell and atoms were relaxed without U, and are kept. For the clean slab VASP printed:

```
       N       E                     dE             d eps       ncg     rms          rms(c)
DAV:   1     0.440160692488E+04    0.44016E+04   -0.20940E+05  5865   0.133E+03
DAV:   2    -0.526894738496E+03   -0.49285E+04   -0.44497E+04  7215   0.335E+02
DAV:   3    -0.165431227117E+04   -0.11274E+04   -0.10566E+04  6855   0.159E+02
DAV:   4    -0.174047861260E+04   -0.86166E+02   -0.84751E+02  7560   0.444E+01
DAV:   5    -0.174793310604E+04   -0.74545E+01   -0.74226E+01 10725   0.120E+01
DAV:   6    -0.174836027775E+04   -0.42717E+00   -0.42696E+00 10410   0.248E+00    0.499E+01
DAV:   7    -0.164532527553E+04    0.10304E+03   -0.79542E+01  8370   0.139E+01    0.694E+01
DAV:   8    -0.164211125870E+04    0.32140E+01   -0.25274E+01  8895   0.705E+00    0.691E+01
DAV:   9    -0.163964602162E+04    0.24652E+01   -0.67309E+00  8760   0.298E+00    0.585E+01
DAV:  10    -0.164051096898E+04   -0.86495E+00   -0.59806E+00  9120   0.314E+00    0.447E+01
DAV:  11    -0.166477437167E+04   -0.24263E+02   -0.48922E+01  8985   0.106E+01    0.752E+01
DAV:  12    -0.167425655962E+04   -0.94822E+01   -0.10980E+01  8925   0.784E+00    0.709E+01
DAV:  13    -0.166539316676E+04    0.88634E+01   -0.22992E+01  9750   0.623E+00    0.379E+01
DAV:  14    -0.166513342324E+04    0.25974E+00   -0.74510E+00  8385   0.301E+00    0.241E+01
DAV:  15    -0.166715522007E+04   -0.20218E+01   -0.63339E+00  9690   0.278E+00    0.263E+01
DAV:  16    -0.166830565739E+04   -0.11504E+01   -0.59780E-01  9390   0.125E+00    0.247E+01
DAV:  17    -0.167066560126E+04   -0.23599E+01   -0.47635E-01 10140   0.155E+00    0.240E+01
DAV:  18    -0.168036947693E+04   -0.97039E+01   -0.53745E+00 10110   0.787E+00    0.214E+01
DAV:  19    -0.168585346929E+04   -0.54840E+01   -0.82491E+00 10485   0.105E+01    0.295E+01
DAV:  20    -0.168541181491E+04    0.44165E+00   -0.31838E+00  8340   0.372E+00    0.271E+01
DAV:  21    -0.168572138475E+04   -0.30957E+00   -0.24530E-01 11070   0.967E-01    0.266E+01
DAV:  22    -0.168713659484E+04   -0.14152E+01   -0.13538E+00 10170   0.284E+00    0.266E+01
DAV:  23    -0.168693219430E+04    0.20440E+00   -0.71685E-01  9510   0.166E+00    0.234E+01
DAV:  24    -0.168649400012E+04    0.43819E+00   -0.12368E+00  9615   0.339E+00    0.205E+01
DAV:  25    -0.168433792471E+04    0.21561E+01   -0.51038E+00  9660   0.771E+00    0.149E+01
DAV:  26    -0.168514977037E+04   -0.81185E+00   -0.14859E+00  9840   0.266E+00    0.150E+01
DAV:  27    -0.168599606676E+04   -0.84630E+00   -0.32437E-01 10455   0.134E+00    0.146E+01
DAV:  28    -0.168760820537E+04   -0.16121E+01   -0.37428E+00 10575   0.599E+00    0.119E+01
DAV:  29    -0.168786757027E+04   -0.25936E+00   -0.15319E+00 10230   0.347E+00    0.111E+01
DAV:  30    -0.168800526578E+04   -0.13770E+00   -0.43735E-01  9690   0.174E+00    0.105E+01
DAV:  31    -0.168800002813E+04    0.52376E-02   -0.16631E+00  9900   0.425E+00    0.840E+00
DAV:  32    -0.168843200421E+04   -0.43198E+00   -0.63694E-01  9600   0.169E+00    0.910E+00
DAV:  33    -0.168877103986E+04   -0.33904E+00   -0.11967E-01 10770   0.114E+00    0.885E+00
DAV:  34    -0.168998798076E+04   -0.12169E+01   -0.45932E-01 10245   0.272E+00    0.787E+00
DAV:  35    -0.169132016532E+04   -0.13322E+01   -0.74559E-01 10740   0.372E+00    0.669E+00
DAV:  36    -0.169166983517E+04   -0.34967E+00   -0.36611E-01  9660   0.191E+00    0.636E+00
DAV:  37    -0.169217958710E+04   -0.50975E+00   -0.33491E-01 10470   0.281E+00    0.561E+00
DAV:  38    -0.169256360083E+04   -0.38401E+00   -0.42530E-01  9900   0.181E+00    0.504E+00
DAV:  39    -0.169275206291E+04   -0.18846E+00   -0.93153E-02  9525   0.826E-01    0.482E+00
DAV:  40    -0.169301837818E+04   -0.26632E+00   -0.87838E-02 10830   0.134E+00    0.420E+00
DAV:  41    -0.169325384406E+04   -0.23547E+00   -0.20266E-01 10335   0.179E+00    0.361E+00
DAV:  42    -0.169328206589E+04   -0.28222E-01   -0.11710E-01 10470   0.112E+00    0.310E+00
DAV:  43    -0.169332815947E+04   -0.46094E-01   -0.10577E-01 10545   0.144E+00    0.258E+00
DAV:  44    -0.169333453490E+04   -0.63754E-02   -0.10147E-01 10650   0.995E-01    0.234E+00
DAV:  45    -0.169335621340E+04   -0.21679E-01   -0.28270E-02  9690   0.624E-01    0.219E+00
DAV:  46    -0.169335726159E+04   -0.10482E-02   -0.36134E-02 10365   0.957E-01    0.182E+00
DAV:  47    -0.169332981526E+04    0.27446E-01   -0.54402E-02  9975   0.986E-01    0.142E+00
DAV:  48    -0.169332205175E+04    0.77635E-02   -0.45941E-02 10245   0.859E-01    0.110E+00
DAV:  49    -0.169333027746E+04   -0.82257E-02   -0.28778E-02 10530   0.607E-01    0.907E-01
DAV:  50    -0.169333570736E+04   -0.54299E-02   -0.10711E-02 10290   0.306E-01    0.817E-01
DAV:  51    -0.169334557770E+04   -0.98703E-02   -0.51274E-03 10095   0.346E-01    0.703E-01
DAV:  52    -0.169338003933E+04   -0.34462E-01   -0.38459E-02  9870   0.103E+00    0.482E-01
DAV:  53    -0.169339708767E+04   -0.17048E-01   -0.26462E-02  9675   0.357E-01    0.431E-01
DAV:  54    -0.169341193035E+04   -0.14843E-01   -0.39602E-03 10350   0.246E-01    0.384E-01
DAV:  55    -0.169343370527E+04   -0.21775E-01   -0.71195E-03 10245   0.383E-01    0.353E-01
DAV:  56    -0.169344977280E+04   -0.16068E-01   -0.77578E-03  9915   0.286E-01    0.341E-01
DAV:  57    -0.169345857492E+04   -0.88021E-02   -0.29272E-03  9570   0.226E-01    0.325E-01
DAV:  58    -0.169346590611E+04   -0.73312E-02   -0.21728E-03  9375   0.134E-01    0.318E-01
DAV:  59    -0.169348399979E+04   -0.18094E-01   -0.38937E-03 10140   0.299E-01    0.309E-01
DAV:  60    -0.169350495971E+04   -0.20960E-01   -0.93460E-03 10305   0.412E-01    0.302E-01
DAV:  61    -0.169351685003E+04   -0.11890E-01   -0.60175E-03 10065   0.284E-01    0.268E-01
DAV:  62    -0.169353152246E+04   -0.14672E-01   -0.43534E-03 10110   0.318E-01    0.247E-01
DAV:  63    -0.169354419449E+04   -0.12672E-01   -0.81501E-03 10020   0.390E-01    0.239E-01
DAV:  64    -0.169355529028E+04   -0.11096E-01   -0.78415E-03 10185   0.376E-01    0.216E-01
DAV:  65    -0.169355938617E+04   -0.40959E-02   -0.40882E-03  9000   0.175E-01    0.192E-01
DAV:  66    -0.169356298893E+04   -0.36028E-02   -0.11452E-03  9585   0.164E-01    0.173E-01
DAV:  67    -0.169356535045E+04   -0.23615E-02   -0.13718E-03  9120   0.147E-01    0.142E-01
DAV:  68    -0.169356850545E+04   -0.31550E-02   -0.11673E-03  9495   0.152E-01    0.132E-01
DAV:  69    -0.169356917248E+04   -0.66703E-03   -0.48230E-04  6960   0.671E-02    0.127E-01
DAV:  70    -0.169357226979E+04   -0.30973E-02   -0.65263E-04  7920   0.150E-01    0.116E-01
DAV:  71    -0.169357391546E+04   -0.16457E-02   -0.77115E-04  8280   0.817E-02    0.115E-01
DAV:  72    -0.169357318857E+04    0.72689E-03   -0.17163E-04  6630   0.546E-02    0.115E-01
DAV:  73    -0.169357430913E+04   -0.11206E-02   -0.69226E-05  5445   0.552E-02    0.113E-01
DAV:  74    -0.169357590934E+04   -0.16002E-02   -0.25707E-04  6660   0.721E-02    0.115E-01
DAV:  75    -0.169357362870E+04    0.22806E-02   -0.27509E-04  6690   0.104E-01    0.113E-01
DAV:  76    -0.169357263346E+04    0.99524E-03   -0.15726E-04  5910   0.468E-02    0.112E-01
DAV:  77    -0.169357217200E+04    0.46147E-03   -0.17118E-04  6525   0.711E-02    0.108E-01
DAV:  78    -0.169356843127E+04    0.37407E-02   -0.13018E-03  8370   0.177E-01    0.104E-01
DAV:  79    -0.169356642434E+04    0.20069E-02   -0.16996E-03  8250   0.119E-01    0.995E-02
DAV:  80    -0.169356780227E+04   -0.13779E-02   -0.41240E-04  6990   0.855E-02    0.943E-02
DAV:  81    -0.169356701606E+04    0.78621E-03   -0.59787E-04  7440   0.118E-01    0.895E-02
DAV:  82    -0.169356706522E+04   -0.49162E-04   -0.42985E-04  7005   0.461E-02
   1 F= -.16935671E+04 E0= -.16935663E+04  d E =-.147984E-02  mag=    -0.0002

  FREE ENERGIE OF THE ION-ELECTRON SYSTEM (eV)
  ---------------------------------------------------
  free  energy   TOTEN  =     -1693.56706522 eV

  energy  without entropy=    -1693.56558538  energy(sigma->0) =    -1693.56632530

 dipolmoment           0.000000      0.000000      0.569062 electrons x Angstroem
```

With NH₃:

```
       N       E                     dE             d eps       ncg     rms          rms(c)
DAV:   1     0.449436786546E+04    0.44944E+04   -0.21342E+05  5835   0.136E+03
DAV:   2    -0.506927448606E+03   -0.50013E+04   -0.45123E+04  7260   0.343E+02
DAV:   3    -0.167082833818E+04   -0.11639E+04   -0.10845E+04  7125   0.172E+02
DAV:   4    -0.176665901905E+04   -0.95831E+02   -0.94047E+02  8205   0.544E+01
DAV:   5    -0.177327638389E+04   -0.66174E+01   -0.65859E+01 10785   0.121E+01
DAV:   6    -0.177370863890E+04   -0.43226E+00   -0.43202E+00 10290   0.277E+00    0.506E+01
DAV:   7    -0.166761853385E+04    0.10609E+03   -0.58985E+01  8250   0.141E+01    0.698E+01
DAV:   8    -0.166429545618E+04    0.33231E+01   -0.18168E+01  9045   0.716E+00    0.696E+01
DAV:   9    -0.166176650937E+04    0.25289E+01   -0.65590E+00  9060   0.312E+00    0.588E+01
DAV:  10    -0.166273806667E+04   -0.97156E+00   -0.65019E+00  9540   0.338E+00    0.445E+01
DAV:  11    -0.168865477827E+04   -0.25917E+02   -0.40853E+01  9300   0.113E+01    0.776E+01
DAV:  12    -0.169520028471E+04   -0.65455E+01   -0.11193E+01  9345   0.818E+00    0.714E+01
DAV:  13    -0.168560532277E+04    0.95950E+01   -0.13209E+01  9600   0.641E+00    0.359E+01
DAV:  14    -0.168559182007E+04    0.13503E-01   -0.61098E+00  8430   0.317E+00    0.237E+01
DAV:  15    -0.168757854956E+04   -0.19867E+01   -0.36013E+00  9705   0.255E+00    0.258E+01
DAV:  16    -0.168889897570E+04   -0.13204E+01   -0.42845E-01  9390   0.125E+00    0.247E+01
DAV:  17    -0.169181244614E+04   -0.29135E+01   -0.46731E-01 10335   0.176E+00    0.236E+01
DAV:  18    -0.170032721439E+04   -0.85148E+01   -0.35832E+00 10245   0.685E+00    0.213E+01
DAV:  19    -0.170400493831E+04   -0.36777E+01   -0.90122E+00 10095   0.112E+01    0.228E+01
DAV:  20    -0.170373875260E+04    0.26619E+00   -0.31769E+00  8205   0.391E+00    0.228E+01
DAV:  21    -0.170368154479E+04    0.57208E-01   -0.28476E-01 10950   0.124E+00    0.225E+01
DAV:  22    -0.170343499169E+04    0.24655E+00   -0.75885E-01  9465   0.442E+00    0.203E+01
DAV:  23    -0.170336275096E+04    0.72241E-01   -0.11045E+01  9705   0.171E+01    0.159E+01
DAV:  24    -0.170423374320E+04   -0.87099E+00   -0.46430E+00  9015   0.365E+00    0.168E+01
DAV:  25    -0.170427193885E+04   -0.38196E-01   -0.28968E-01 10785   0.987E-01    0.169E+01
DAV:  26    -0.170422971335E+04    0.42225E-01   -0.39714E-02  9420   0.553E-01    0.164E+01
DAV:  27    -0.170469240002E+04   -0.46269E+00   -0.81452E-01 10155   0.262E+00    0.141E+01
DAV:  28    -0.170584412710E+04   -0.11517E+01   -0.18728E+00 10215   0.261E+00    0.130E+01
DAV:  29    -0.170631477031E+04   -0.47064E+00   -0.23608E-01  9090   0.931E-01    0.128E+01
DAV:  30    -0.170831205147E+04   -0.19973E+01   -0.59866E-01 10425   0.258E+00    0.112E+01
DAV:  31    -0.171070946070E+04   -0.23974E+01   -0.19261E+00 10335   0.508E+00    0.843E+00
DAV:  32    -0.171185529693E+04   -0.11458E+01   -0.12863E+00 10335   0.317E+00    0.673E+00
DAV:  33    -0.171226177367E+04   -0.40648E+00   -0.31768E-01  9795   0.159E+00    0.601E+00
DAV:  34    -0.171270386085E+04   -0.44209E+00   -0.25471E-01 10335   0.199E+00    0.496E+00
DAV:  35    -0.171298496221E+04   -0.28110E+00   -0.28562E-01 10425   0.195E+00    0.439E+00
DAV:  36    -0.171299335492E+04   -0.83927E-02   -0.18409E-01 10410   0.152E+00    0.405E+00
DAV:  37    -0.171315898600E+04   -0.16563E+00   -0.14947E-01 10575   0.142E+00    0.352E+00
DAV:  38    -0.171321378923E+04   -0.54803E-01   -0.67348E-02  9945   0.696E-01    0.331E+00
DAV:  39    -0.171329638849E+04   -0.82599E-01   -0.47553E-02 10305   0.946E-01    0.289E+00
DAV:  40    -0.171338308696E+04   -0.86698E-01   -0.86739E-02  9870   0.122E+00    0.241E+00
DAV:  41    -0.171346676140E+04   -0.83674E-01   -0.12965E-01 10245   0.153E+00    0.177E+00
DAV:  42    -0.171352075556E+04   -0.53994E-01   -0.79560E-02 10320   0.787E-01    0.151E+00
DAV:  43    -0.171354485240E+04   -0.24097E-01   -0.18355E-02  9540   0.482E-01    0.137E+00
DAV:  44    -0.171360778374E+04   -0.62931E-01   -0.33538E-02 10290   0.885E-01    0.970E-01
DAV:  45    -0.171363824092E+04   -0.30457E-01   -0.29993E-02  9810   0.500E-01    0.854E-01
DAV:  46    -0.171365761528E+04   -0.19374E-01   -0.79945E-03 10635   0.274E-01    0.810E-01
DAV:  47    -0.171367981932E+04   -0.22204E-01   -0.61768E-03 10470   0.338E-01    0.710E-01
DAV:  48    -0.171371786748E+04   -0.38048E-01   -0.20161E-02 10590   0.559E-01    0.608E-01
DAV:  49    -0.171372921089E+04   -0.11343E-01   -0.11431E-02  9705   0.302E-01    0.566E-01
DAV:  50    -0.171373868091E+04   -0.94700E-02   -0.23469E-03  9990   0.143E-01    0.537E-01
DAV:  51    -0.171377683877E+04   -0.38158E-01   -0.84990E-03 10635   0.456E-01    0.481E-01
DAV:  52    -0.171380382827E+04   -0.26990E-01   -0.11147E-02 10200   0.371E-01    0.443E-01
DAV:  53    -0.171381119075E+04   -0.73625E-02   -0.30258E-03  9375   0.138E-01    0.435E-01
DAV:  54    -0.171382496570E+04   -0.13775E-01   -0.12574E-03  9855   0.185E-01    0.420E-01
DAV:  55    -0.171386346380E+04   -0.38498E-01   -0.99322E-03 10305   0.508E-01    0.427E-01
DAV:  56    -0.171387103956E+04   -0.75758E-02   -0.54246E-03  9060   0.153E-01    0.430E-01
DAV:  57    -0.171385336740E+04    0.17672E-01   -0.26989E-03 10455   0.301E-01    0.413E-01
DAV:  58    -0.171385258419E+04    0.78321E-03   -0.86453E-04  8340   0.113E-01    0.419E-01
DAV:  59    -0.171385495050E+04   -0.23663E-02   -0.42635E-04  7575   0.659E-02    0.421E-01
DAV:  60    -0.171385811580E+04   -0.31653E-02   -0.45255E-04  8130   0.650E-02    0.421E-01
DAV:  61    -0.171386339069E+04   -0.52749E-02   -0.31642E-04  7725   0.700E-02    0.423E-01
DAV:  62    -0.171388669852E+04   -0.23308E-01   -0.24623E-03  9930   0.282E-01    0.419E-01
DAV:  63    -0.171391343729E+04   -0.26739E-01   -0.57001E-03 10095   0.324E-01    0.429E-01
DAV:  64    -0.171391507868E+04   -0.16414E-02   -0.17793E-03  7065   0.789E-02    0.431E-01
DAV:  65    -0.171391430502E+04    0.77366E-03   -0.11470E-04  5310   0.319E-02    0.432E-01
DAV:  66    -0.171391950062E+04   -0.51956E-02   -0.20428E-04  6795   0.816E-02    0.434E-01
DAV:  67    -0.171391161068E+04    0.78899E-02   -0.43331E-03  9135   0.294E-01    0.400E-01
DAV:  68    -0.171391083457E+04    0.77612E-03   -0.13303E-03  8655   0.760E-02    0.396E-01
DAV:  69    -0.171393358038E+04   -0.22746E-01   -0.24355E-03  9945   0.290E-01    0.399E-01
DAV:  70    -0.171395380637E+04   -0.20226E-01   -0.52168E-03 10035   0.287E-01    0.436E-01
DAV:  71    -0.171393031032E+04    0.23496E-01   -0.36240E-03 10365   0.317E-01    0.418E-01
DAV:  72    -0.171393120259E+04   -0.89226E-03   -0.34446E-03  9570   0.173E-01    0.418E-01
DAV:  73    -0.171392755695E+04    0.36456E-02   -0.51080E-04  8310   0.679E-02    0.415E-01
DAV:  74    -0.171392958979E+04   -0.20328E-02   -0.51420E-05  5160   0.385E-02    0.415E-01
DAV:  75    -0.171393413489E+04   -0.45451E-02   -0.87786E-05  5400   0.567E-02    0.418E-01
DAV:  76    -0.171389948078E+04    0.34654E-01   -0.49389E-03 10140   0.432E-01    0.400E-01
DAV:  77    -0.171391057067E+04   -0.11090E-01   -0.15778E-03  9390   0.154E-01    0.395E-01
DAV:  78    -0.171391998213E+04   -0.94115E-02   -0.44776E-04  7080   0.115E-01    0.394E-01
DAV:  79    -0.171392040130E+04   -0.41917E-03   -0.32012E-04  5325   0.345E-02    0.395E-01
DAV:  80    -0.171391149042E+04    0.89109E-02   -0.47084E-04  6705   0.120E-01    0.393E-01
DAV:  81    -0.171386820113E+04    0.43289E-01   -0.16781E-02  9825   0.589E-01    0.429E-01
DAV:  82    -0.171387180967E+04   -0.36085E-02   -0.67919E-03  8520   0.156E-01    0.445E-01
DAV:  83    -0.171387493006E+04   -0.31204E-02   -0.99238E-04  9480   0.872E-02    0.471E-01
DAV:  84    -0.171387024349E+04    0.46866E-02   -0.66839E-03  9735   0.403E-01    0.589E-01
DAV:  85    -0.171388244161E+04   -0.12198E-01   -0.11433E-02  9720   0.379E-01    0.738E-01
DAV:  86    -0.171387046390E+04    0.11978E-01   -0.12646E-02 10200   0.511E-01    0.881E-01
DAV:  87    -0.171385516451E+04    0.15299E-01   -0.10280E-02  9750   0.295E-01    0.924E-01
DAV:  88    -0.171385458279E+04    0.58171E-03   -0.13995E-03  7050   0.817E-02    0.942E-01
DAV:  89    -0.171385388780E+04    0.69500E-03   -0.15998E-04  5940   0.363E-02    0.939E-01
DAV:  90    -0.171385676460E+04   -0.28768E-02   -0.14178E-04  5775   0.593E-02    0.945E-01
DAV:  91    -0.171386018261E+04   -0.34180E-02   -0.42966E-04  6840   0.822E-02    0.964E-01
DAV:  92    -0.171386486418E+04   -0.46816E-02   -0.57225E-04  7920   0.131E-01    0.941E-01
DAV:  93    -0.171386374501E+04    0.11192E-02   -0.19863E-03  9345   0.213E-01    0.878E-01
DAV:  94    -0.171386572376E+04   -0.19788E-02   -0.35440E-03  9975   0.238E-01    0.798E-01
DAV:  95    -0.171386914194E+04   -0.34182E-02   -0.26616E-03 10200   0.196E-01    0.726E-01
DAV:  96    -0.171386361115E+04    0.55308E-02   -0.19816E-03  9240   0.196E-01    0.724E-01
DAV:  97    -0.171385633133E+04    0.72798E-02   -0.28185E-03  9285   0.183E-01    0.767E-01
DAV:  98    -0.171385632770E+04    0.36380E-05   -0.71731E-04  5850   0.489E-02    0.769E-01
DAV:  99    -0.171385717979E+04   -0.85209E-03   -0.40340E-05  5085   0.312E-02    0.759E-01
DAV: 100    -0.171386342484E+04   -0.62451E-02   -0.13898E-03  9540   0.191E-01    0.673E-01
DAV: 101    -0.171386695729E+04   -0.35324E-02   -0.17923E-03  9555   0.137E-01    0.613E-01
DAV: 102    -0.171386878095E+04   -0.18237E-02   -0.36624E-04  7515   0.566E-02    0.595E-01
DAV: 103    -0.171387128929E+04   -0.25083E-02   -0.24410E-04  6465   0.763E-02    0.583E-01
DAV: 104    -0.171387666636E+04   -0.53771E-02   -0.13879E-03  8715   0.167E-01    0.604E-01
DAV: 105    -0.171387826105E+04   -0.15947E-02   -0.10460E-03  7800   0.780E-02    0.629E-01
DAV: 106    -0.171387585536E+04    0.24057E-02   -0.60067E-04  8205   0.110E-01    0.624E-01
DAV: 107    -0.171388408310E+04   -0.82277E-02   -0.16005E-03 10245   0.204E-01    0.586E-01
DAV: 108    -0.171388417542E+04   -0.92317E-04   -0.55391E-04  6420   0.417E-02    0.585E-01
DAV: 109    -0.171388408459E+04    0.90827E-04   -0.22228E-05  4800   0.250E-02    0.579E-01
DAV: 110    -0.171388477848E+04   -0.69389E-03   -0.58003E-05  5415   0.453E-02    0.562E-01
DAV: 111    -0.171388690500E+04   -0.21265E-02   -0.36104E-04  7455   0.787E-02    0.529E-01
DAV: 112    -0.171389075434E+04   -0.38493E-02   -0.66764E-04  8775   0.987E-02    0.490E-01
DAV: 113    -0.171389116070E+04   -0.40636E-03   -0.20323E-04  5625   0.331E-02    0.487E-01
DAV: 114    -0.171389102828E+04    0.13242E-03   -0.18178E-05  4050   0.148E-02    0.488E-01
DAV: 115    -0.171389116187E+04   -0.13360E-03   -0.62018E-06  3540   0.107E-02    0.487E-01
DAV: 116    -0.171389139165E+04   -0.22978E-03   -0.46420E-06  3540   0.103E-02    0.486E-01
DAV: 117    -0.171389633659E+04   -0.49449E-02   -0.41221E-04  7425   0.123E-01    0.457E-01
DAV: 118    -0.171389647067E+04   -0.13408E-03   -0.26482E-04  5370   0.313E-02    0.460E-01
DAV: 119    -0.171389637295E+04    0.97714E-04   -0.16448E-05  3945   0.203E-02    0.458E-01
DAV: 120    -0.171389489653E+04    0.14764E-02   -0.84563E-05  5955   0.540E-02    0.471E-01
DAV: 121    -0.171389413153E+04    0.76500E-03   -0.55591E-04  8700   0.558E-02    0.492E-01
DAV: 122    -0.171389866358E+04   -0.45320E-02   -0.25363E-02  9630   0.820E-01    0.291E-01
DAV: 123    -0.171390081958E+04   -0.21560E-02   -0.10478E-02  7335   0.159E-01    0.318E-01
DAV: 124    -0.171390074716E+04    0.72418E-04   -0.51555E-04  7950   0.526E-02    0.326E-01
DAV: 125    -0.171390085327E+04   -0.10611E-03   -0.46164E-05  5250   0.205E-02    0.326E-01
DAV: 126    -0.171390088588E+04   -0.32611E-04   -0.14037E-05  4155   0.142E-02
   1 F= -.17139009E+04 E0= -.17139002E+04  d E =-.140678E-02  mag=    -0.0044

  FREE ENERGIE OF THE ION-ELECTRON SYSTEM (eV)
  ---------------------------------------------------
  free  energy   TOTEN  =     -1713.90088588 eV

  energy  without entropy=    -1713.89947910  energy(sigma->0) =    -1713.90018249

 dipolmoment           0.000000      0.000000      0.492564 electrons x Angstroem

 POSITION                                       TOTAL-FORCE (eV/Angst)
 -----------------------------------------------------------------------------------
      0.65524      6.44701     23.84158         0.019614     -0.015718      0.094554
      0.50342      7.73544     22.88832         0.026774      0.075635      0.003999
      0.02345      7.82684     24.42834        -0.004330      0.043849      0.189939
      0.03512      7.21870     23.62089        -0.051346     -0.020917      0.029011
      0.03639      7.31825     10.46362         0.046653     -0.031518     -0.083211
      0.03463     10.70834     11.53450         0.001693     -0.088665      0.010523
      0.21106      8.64181     12.16542         0.009133      0.154190     -0.253330
      2.14372      0.34497     18.33515        -0.072350     -0.126938     -0.329507
      2.15771      3.74747     19.32929         0.008371     -0.085009     -0.028957
      1.95701      1.70093     19.99584        -0.036821      0.139190     -0.154869
      4.03610      7.31825     10.46362         0.046466     -0.031368     -0.083745
      4.03434     10.70834     11.53450         0.001318     -0.088567      0.010812
      4.21077      8.64181     12.16542         0.008527      0.154859     -0.253259
      6.14343      0.34497     18.33515        -0.073864     -0.120356     -0.334039
      6.15742      3.74747     19.32929         0.000801     -0.082403     -0.026899
      5.95672      1.70093     19.99584        -0.025630      0.135704     -0.155197
      0.05954      9.81942      7.90086         0.035459     -0.021141     -0.118914
      2.06477      1.38379      9.20462         0.022441      0.012435     -0.101436
      2.07709      4.42404     10.36904        -0.011381     -0.155057     -0.050178
      2.06454      2.03144     12.83291         0.026116      0.028868      0.258570
      0.11187      4.75226     13.27617         0.012402     -0.110758     -0.006110
      2.13348      7.80428     14.96076        -0.013020     -0.022023      0.011195
      0.11630      0.06047     15.34701        -0.016532     -0.028846     -0.053841
      2.12489      3.05798     15.84547        -0.052085      0.051442     -0.298446
      0.11459      5.52762     17.09870        -0.018101      0.084214     -0.042088
      0.10177      8.58350     18.22174         0.016299     -0.176998     -0.086755
      0.10880      6.18368     20.78361         0.016885     -0.035278     -0.306255
      2.07305      8.87737     21.11300        -0.010252     -0.108741      0.011694
      0.04165      0.80680     22.73120         0.017257     -0.084883      0.108418
      2.05235      4.04464     23.12128         0.009343      0.125220      0.252585
      4.05925      9.81942      7.90086         0.035097     -0.022117     -0.119650
      6.06448      1.38379      9.20462         0.023597      0.012665     -0.101788
      6.07680      4.42404     10.36904        -0.011097     -0.155049     -0.049986
      6.06425      2.03144     12.83291         0.026695      0.028583      0.258845
      4.11158      4.75226     13.27617         0.012449     -0.110679     -0.005146
      6.13319      7.80428     14.96076        -0.013295     -0.022809      0.012917
      4.11601      0.06047     15.34701        -0.016819     -0.029217     -0.053747
      6.12460      3.05798     15.84547        -0.052103      0.051583     -0.300087
      4.11430      5.52762     17.09870        -0.033999      0.082910     -0.035365
      4.10148      8.58350     18.22174         0.013884     -0.177156     -0.084632
      4.10851      6.18368     20.78361        -0.032933      0.084209      0.018686
      6.07276      8.87737     21.11300        -0.027434     -0.073385     -0.000753
      4.04136      0.80680     22.73120         0.001319     -0.063244      0.092356
      6.05206      4.04464     23.12128         0.001292      0.039820      0.132171
      2.07216      9.45291      9.79464        -0.116528     -0.085305     -0.411679
      0.07035      2.42305     10.94958         0.023757      0.423775     -0.017098
      2.13563      6.52863     12.45351        -0.018237     -0.208513      0.157483
      2.12418     10.26166     13.60816        -0.022663      0.072211      0.528666
      0.11459      2.41313     17.60945         0.127568      0.143906     -0.221833
      2.10548      6.59079     18.79978        -0.041427      0.131991      0.198524
      0.05012     10.65011     20.27916        -0.023123     -0.234044      0.234976
      0.04217      3.28655     21.43164        -0.057537      0.175234      0.492224
      6.07187      9.45291      9.79464        -0.117551     -0.086387     -0.411720
      4.07006      2.42305     10.94958         0.024171      0.425193     -0.016854
      6.13534      6.52863     12.45351        -0.018056     -0.209163      0.157082
      6.12389     10.26166     13.60816        -0.023441      0.073043      0.529064
      4.11430      2.41313     17.60945         0.133008      0.143408     -0.221644
      6.10519      6.59079     18.79978         0.022370      0.125684      0.263201
      4.04983     10.65011     20.27916         0.113394     -0.248280      0.268999
      4.04188      3.28655     21.43164         0.127801      0.140710      0.492524
 -----------------------------------------------------------------------------------
    total drift:                                0.015310      0.018699      0.028606
```

For NH₃ alone:

```
  FREE ENERGIE OF THE ION-ELECTRON SYSTEM (eV)
  ---------------------------------------------------
  free  energy   TOTEN  =       -20.19720939 eV

  energy  without entropy=      -20.19720939  energy(sigma->0) =      -20.19720939
```

So E = −1713.9002 − (−1693.5663) − (−20.1972) = −0.137 eV, against PET-MAD's −0.355. The largest force on the molecule's atoms is 0.19 eV/Å.

### Result

| Molecule | PET-MAD (eV) | DFT at that geometry, where checked (eV) | Closest contacts (Å) |
| --- | --- | --- | --- |
| CO₂ | −0.70 |  | C–Cl 3.10, O–Cl 3.22 |
| H₂O | −0.42 |  | H–Cl 2.74, O–Cl 3.05 |
| NH₃ | −0.35 | −0.14 | H–Cl 2.63, N–Cl 3.02 |
| CO | −0.35 |  | O–Cl 3.10, C–Cl 3.55 |
| H₂O, split | 1.85 |  | H–P 1.69, O–Np 2.24 |

DFT differs from PET-MAD by +0.22 eV. The largest in size, 0.22 eV, is taken as PET-MAD's error bar for the molecules that were checked.

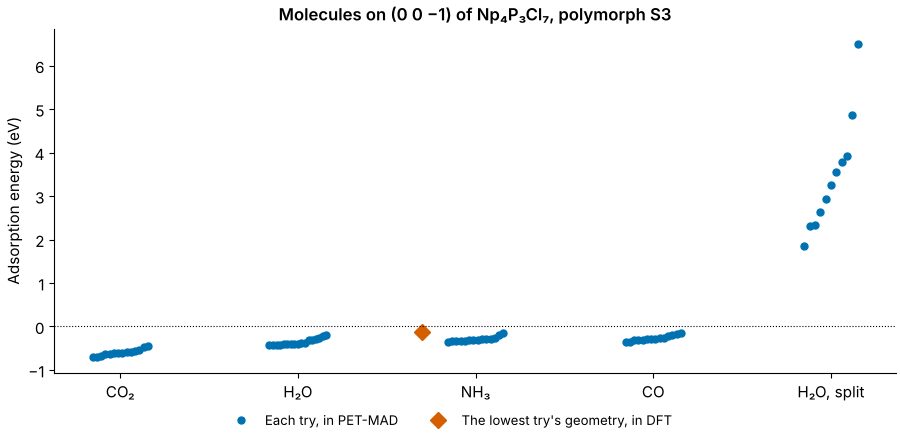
The adsorption energy at the end of each try that counts. Below zero the molecule is bound.

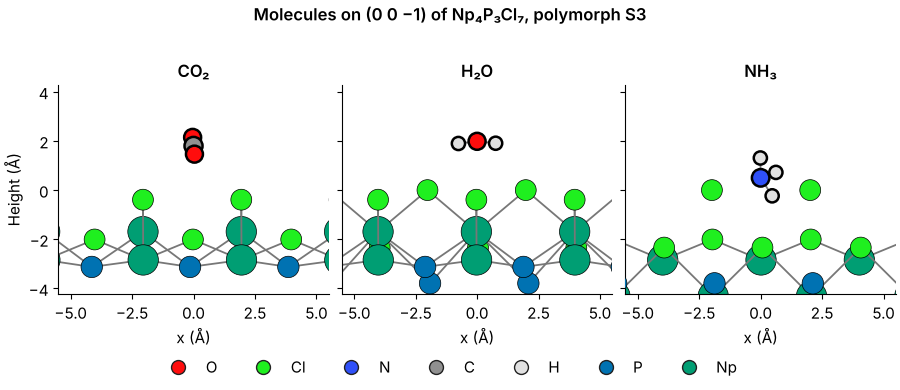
The geometries of the most strongly bound molecules in PET-MAD, seen along y, with a slice of the slab 7.2 Å deep. The molecule's atoms have heavy outlines and are drawn in front, and heights are from the face's outermost atom, which can lie outside the slice.

### Limits

These are static energies at 0 K for one molecule in each cell, with no zero-point energy or entropy. No barrier to splitting was calculated, and a search from random starts can miss the lowest site. Molecules with a spin, such as O₂, were left out, as PET-MAD has none. CO₂ was only started straight, and its lowest try stayed nearly so. Bent and bonded to the face, it might bind far more strongly. Spin–orbit coupling is left out, though it is strong in Np.

